# Simulated properties of Sm4Au3Br11, polymorph S18

The nominal charges in Sm4Au3Br11 are Sm +2, Au +1 and Br -1. A structure search gave the polymorphs and their orderings their names. “The learned potential” is the interatomic potential of that search. Our DFT code, like VASP, is a plane-wave DFT code. These logs supplement a report on the compound, whose other calculations supply the inputs that aren't derived here.

S18, an ordered state, as partly relaxed in r²SCAN+rVV10 with no U, in fractional coordinates:
P-1; a 7.579, b 8.166, c 17.091, α 90.3, β 94.4, γ 91.4
Sm 2i 0.646 0.126 0.886
Sm 2i 0.347 0.375 0.107
Sm 2i 0.653 0.139 0.356
Sm 2i 0.608 0.640 0.380
Au 2i 0.968 0.911 0.437
Au 2i 0.084 0.247 0.426
Au 2i 0.343 0.060 0.486
Br 2i 0.702 0.882 0.018
Br 2i 0.696 0.376 0.018
Br 2i 0.692 0.375 0.505
Br 2i 0.634 0.633 0.676
Br 2i 0.365 0.890 0.318
Br 2i 0.870 0.861 0.297
Br 2i 0.104 0.583 0.675
Br 2i 0.898 0.380 0.843
Br 2i 0.589 0.619 0.189
Br 2i 0.109 0.122 0.163
Br 2i 0.391 0.861 0.819
Sm has 6 to 8 Br at 2.92–3.49 Å; Au has 1 to 4 Br at 2.47–3.76 Å (uncounted ones from 3.54).
By those neighbours, the Sm polyhedra share corners, edges and faces with one another and form sheets; the Au polyhedra share corners and edges with one another and form isolated groups. All the bonds between cations and anions together form a three-dimensional network.

A calculation below may use another cell or other axes, or relax the structure again.

## Magnetism of Sm4Au3Br11, polymorph S18

These runs look for the magnetic ground state. They fix a Hubbard U, try several fillings of the open shells, and go on to compare spin orders where there are any to compare.

Starting structure, polymorph S18, from a relaxation in r²SCAN+rVV10 that didn't meet its tolerances
atoms  volume (Å³ an atom)
36     29.287

Our DFT code, linear response in r²SCAN+U, polymorph S18, in a first state, with U in = Sm 4.0 eV, cell repeated 1×1×1
Crystal: 36 atoms, lattice volume = 1054.330 Å³
The response gave no U.

Mean energy of the shell's filled levels (eV), polymorph S18, and the U at which r²SCAN+U meets HSE06: U in + (HSE06 − at U in) / (at U in + 1 − at U in)
element  measured from                       HSE06   at U in  at U in + 1  U (eV)
Sm       the mean of the filled Br p levels  -0.281  -0.543   -1.01        3.44

Our DFT code, linear response in r²SCAN+U, polymorph S18, in the lowest state of the search below, with U in = Sm 3.44 eV, cell repeated 1×1×1
Crystal: 36 atoms, lattice volume = 1054.330 Å³
The response gave no U.

Mean energy of the shell's filled levels (eV), polymorph S18, and the U at which r²SCAN+U meets HSE06: U in + (HSE06 − at U in) / (at U in + 1 − at U in)
element  measured from                       HSE06   at U in  at U in + 1  U (eV)
Sm       the mean of the filled Br p levels  -0.281  -0.287   -0.75        3.43

U by element, polymorph S18. The U used comes from the state before the last search, as the mean over that element's sites, and the last column is how far it moves when recalculated in that search's lowest state
element  U used (eV)  from              change (eV)
Sm       3.44         matched to HSE06  -0.01

Occupation-matrix control in r²SCAN+U, polymorph S18, Sm with 5 electrons: 36 of 38 starts converged (its two orbital bases give 37 distinct high-spin fillings), and the lowest 10 are listed. Heights are counted from the state that the search began with, which lies below them all.

start                                        above lowest (eV an ion)  gap (eV)  moments (μB)
↑ x3 y3 z3 z(x2-y2) xyz, ↓ none              0.0016                    0.00      Sm |m| 5.25 to 5.51
↑ z3 xz2 z(x2-y2) xyz y(3x2-y2), ↓ none      0.0030                    0.00      Sm |m| 5.25 to 5.51
↑ x3 y3 z3 y(z2-x2) xyz, ↓ none              0.0030                    0.00      Sm |m| 5.25 to 5.51
↑ z3 yz2 z(x2-y2) xyz x(x2-3y2), ↓ none      0.0031                    0.00      Sm |m| 5.25 to 5.51
↑ z3 yz2 xyz x(x2-3y2) y(3x2-y2), ↓ none     0.0035                    0.00      Sm |m| 5.24 to 5.51
↑ y3 z3 x(y2-z2) z(x2-y2) xyz, ↓ none        0.0035                    0.00      Sm |m| 5.25 to 5.50
↑ z3 xz2 yz2 xyz y(3x2-y2), ↓ none           0.0035                    0.00      Sm |m| 5.24 to 5.51
↑ z3 x(y2-z2) y(z2-x2) z(x2-y2) xyz, ↓ none  0.0045                    0.00      Sm |m| 5.25 to 5.51
↑ x3 y3 x(y2-z2) y(z2-x2) z(x2-y2), ↓ none   0.0047                    0.00      Sm |m| 5.25 to 5.51
↑ x3 z3 x(y2-z2) y(z2-x2) xyz, ↓ none        0.0048                    0.00      Sm |m| 5.24 to 5.51

The routes to the ground state at that U, polymorph S18. Each is named for its start, which the run is free to leave. The fillings tried have the nominal charge's count of electrons, or one within an electron of it. Where none of them beat the state that the search began with, an element's lowest filling is that state's
route                          E (eV)         gap (eV)  moments (μB)
lowest of all                  -206544.2025   0.0       Sm +5.30,+5.30,+5.25,+5.25,+5.42,+5.42,+5.51,+5.51
each element's lowest filling  -206544.17321  0.0       Sm +5.30,+5.30,+5.25,+5.25,+5.42,+5.42,+5.50,+5.50
Our code's search              -206535.18405  0.0       Sm +5.34,+5.38,-0.99,-5.29,-3.28,+0.64,+5.56,+0.49
U-ramping                      not converged            none

Unlike fillings after relaxation of the cell and atoms in r²SCAN+U+D4, polymorph S18. The spin orders are calculated on filling 2
state      atoms  volume (Å³ an atom)  space group  E (eV)         gap (eV)  moments (μB)
filling 1  36     29.97                P-1          -206548.17398  0.0       Sm +5.30,+5.30,+5.24,+5.24,-5.43,-5.43,+5.54,+5.54
filling 2  36     29.965               P-1          -206548.18311  0.0       Sm +5.29,+5.30,+5.24,+5.24,+5.43,+5.43,+5.54,+5.54

The same in HSE06+D4, polymorph S18
state      E (eV)         gap (eV)  moments (μB)
filling 2  -206221.92362  0.0       Sm +5.27,+5.28,+5.18,+5.18,+5.40,+5.40,+5.56,+5.56

The primitive cell to which the supercells and wavevectors below refer, and its spins, polymorph S18
a =   7.6672   0.0528  -0.0432  (Å; length 7.668)
b =  -0.0789   8.1810   0.0181  (Å; length 8.181)
c =  -1.2919  -0.0482  17.2037  (Å; length 17.252)
element  fractional position   moment (μB)
Sm       0.6461 0.1267 0.8879  +5.29
Sm       0.3554 0.8730 0.1109  +5.30
Sm       0.3458 0.3747 0.1057  +5.24
Sm       0.6540 0.6255 0.8934  +5.24
Sm       0.6431 0.1333 0.3542  +5.43
Sm       0.3567 0.8673 0.6458  +5.43
Sm       0.6015 0.6341 0.3817  +5.54
Sm       0.3988 0.3666 0.6184  +5.54

The lowest order after its own relaxation in r²SCAN+U+D4, polymorph S18. A supercell has its own k-mesh, so this energy doesn't compare with the primitive cell's
state         atoms  volume (Å³ an atom)  space group  E (eV)         gap (eV)  moments (μB)
lowest order  72     29.965               P-1          -413096.34681  0.0       Sm |m| 5.24 to 5.55

The calculations on polymorph S18 stopped here
The hybrid's relaxation didn't end.

### Limits

An order is the lowest only among the collinear ones that were tried, and on the one state of the open shells that they started from. Any temperature is for classical spins with fitted couplings. For an open f shell that isn't half filled, those leave out the shell's large anisotropy, and the temperature is no prediction.

## Vibrations at the zone centre, in DFT: polymorph S18 of Sm4Au3Br11

### The relaxed cell

A calculation with spin can converge on a state that isn't the lowest. No Hubbard U was used, and no other start of the spins was tried here. The relaxed cell has a net moment of 0.00 μB, with no atomic moment as large as 0.3 μB. An atom's moment is a sum in a sphere about it, so the atoms' needn't add up to the cell's.

Frequencies are curvatures of the energy at its minimum, and a low one moves a lot with a small error in the structure. So the cell and the atoms were relaxed again with the settings that give the forces: r²SCAN+rVV10 in our DFT code, with projector-augmented waves up to 500 eV and a mesh of 5×5×2 k-points through Γ. All the runs here are without spin–orbit coupling. Our DFT code's steps follow, between which the energy can also shift slightly as the basis follows the cell. The aim was forces under 0.004 eV/Å and stresses under 0.01 GPa.

| Step | Energy above the lowest (meV/atom) | Largest force component (eV/Å) | Pressure (GPa) |
| --- | --- | --- | --- |
| 1 | 69.603 | 0.9705 | -1.592 |
| 2 | 57.751 | 3.3572 | 2.548 |
| 3 | 35.379 | 0.2380 | 0.250 |
| 4 | 31.064 | 0.5302 | 0.072 |
| 5 | 26.206 | 0.3426 | -0.032 |
| 6 | 24.561 | 0.2132 | 0.364 |
| 7 | 16.899 | 0.4522 | 0.056 |
| 8 | 5.700 | 0.6222 | -0.043 |
| 9 | 0.452 | 0.0736 | 0.018 |
| 10 | 0.096 | 0.0517 | 0.038 |
| 11 | 0.020 | 0.0134 | 0.009 |
| 12 | 0.006 | 0.0068 | -0.001 |
| 13 | 0.003 | 0.0031 | 0.000 |
| 14 | 0.001 | 0.0029 | 0.001 |
| 15 | 0.000 | 0.0021 | 0.003 |

The volume went from 29.287 to 29.335 Å³ per atom. The total energy at rest is -5498.5413 eV per atom, which compares only with runs of the same build and settings. The space group is P-1 and the point group -1. The gap on this mesh is 0.29 eV. The primitive cell that it returned, averaged over that symmetry, has these vectors, as rows in Å. They fix the Cartesian axes x, y and z of every tensor below:

```
 7.7972   0.8053  -0.0515
 0.6650   8.1411   0.0504
-1.4737  -0.1667  16.7880
```

| Atom | Fractional coordinates in the primitive cell | Moment (μB) |
| --- | --- | --- |
| Br1 | 0.68757 0.84413 0.01410 | 0.00 |
| Br2 | 0.68608 0.34221 0.01503 | 0.00 |
| Br3 | 0.66334 0.33026 0.50708 | 0.00 |
| Br4 | 0.33666 0.66974 0.49292 | 0.00 |
| Br5 | 0.62582 0.59098 0.68482 | 0.00 |
| Br6 | 0.37418 0.40902 0.31518 | 0.00 |
| Br7 | 0.37593 0.90100 0.31207 | 0.00 |
| Br8 | 0.62407 0.09900 0.68793 | 0.00 |
| Br9 | 0.86030 0.80164 0.30876 | 0.00 |
| Br10 | 0.13970 0.19836 0.69124 | 0.00 |
| Br11 | 0.13240 0.66894 0.67251 | 0.00 |
| Br12 | 0.86760 0.33106 0.32749 | 0.00 |
| Br13 | 0.87794 0.30834 0.84429 | 0.00 |
| Br14 | 0.61010 0.60620 0.18022 | 0.00 |
| Br15 | 0.12624 0.19012 0.16036 | 0.00 |
| Br16 | 0.38353 0.88873 0.81858 | 0.00 |
| Br17 | 0.31392 0.65779 0.98497 | 0.00 |
| Br18 | 0.31243 0.15587 0.98590 | 0.00 |
| Br19 | 0.87376 0.80988 0.83964 | 0.00 |
| Br20 | 0.61647 0.11127 0.18142 | 0.00 |
| Br21 | 0.12206 0.69166 0.15571 | 0.00 |
| Br22 | 0.38990 0.39380 0.81978 | 0.00 |
| Sm1 | 0.63099 0.10230 0.88337 | 0.00 |
| Sm2 | 0.36901 0.89770 0.11663 | 0.00 |
| Sm3 | 0.36639 0.40051 0.11611 | 0.00 |
| Sm4 | 0.63361 0.59949 0.88389 | 0.00 |
| Sm5 | 0.63084 0.11431 0.36548 | 0.00 |
| Sm6 | 0.36916 0.88569 0.63452 | 0.00 |
| Sm7 | 0.63530 0.61310 0.38939 | 0.00 |
| Sm8 | 0.36470 0.38690 0.61061 | 0.00 |
| Au1 | 0.97235 0.92000 0.43824 | 0.00 |
| Au2 | 0.09687 0.36202 0.48132 | 0.00 |
| Au3 | 0.02765 0.08000 0.56176 | 0.00 |
| Au4 | 0.90313 0.63798 0.51868 | 0.00 |
| Au5 | 0.34188 0.09328 0.48528 | 0.00 |
| Au6 | 0.65812 0.90672 0.51472 | 0.00 |

The PAW data set of Sm is a trivalent one, with the 4f shell in the core. That fixes the shell's number of electrons, and leaves it with no bands and no magnetic moment in this calculation. So transitions from or to 4f levels are in none of the results, and nor is any coupling of those transitions to the vibrations.

The spins are collinear and all under 0.5 μB, with 0.0 μB in the cell: no atomic moment as large as 0.3 μB; the lowest order of the magnetic calculations needs a larger cell.

On the 5×5×2 k-mesh, r²SCAN+rVV10 gives this structure a gap of only 0.29 eV, and the bands may come closer or overlap between the mesh's points. The levels are filled with a Gaussian smearing of 0.1 eV, which can leave those at the gap's edges partly filled, so the frequencies can depend on that width. The response to an electric field wasn't calculated, as that is done here only for gaps above 0.3 eV.

### Displaced cells and force constants

Each atom that symmetry doesn't relate to an earlier one was moved by 0.015 Å, in as many directions as its site's symmetry needs, and in both senses unless symmetry turns one into the other. That takes 108 cells, where there would be 216 without symmetry. Our DFT code returned these energies in eV (at zero smearing) and forces along x, y and z in eV/Å, with the shifts in Å:

```
at rest; energy -197947.487283
Br1 0.00000 0.00017 -0.00003
Br2 0.00013 -0.00053 -0.00034
Br3 -0.00033 0.00028 0.00027
Br4 0.00033 -0.00028 -0.00027
Br5 0.00056 0.00019 0.00085
Br6 -0.00056 -0.00019 -0.00085
Br7 0.00019 -0.00056 -0.00086
Br8 -0.00019 0.00056 0.00086
Br9 -0.00065 -0.00031 -0.00124
Br10 0.00065 0.00031 0.00124
Br11 0.00065 -0.00010 0.00030
Br12 -0.00065 0.00010 -0.00030
Br13 -0.00052 0.00038 -0.00023
Br14 0.00059 0.00022 0.00042
Br15 0.00104 -0.00083 0.00022
Br16 -0.00053 0.00105 -0.00101
Br17 -0.00013 0.00053 0.00034
Br18 0.00000 -0.00017 0.00003
Br19 -0.00104 0.00083 -0.00022
Br20 0.00053 -0.00105 0.00101
Br21 0.00052 -0.00038 0.00023
Br22 -0.00059 -0.00022 -0.00042
Sm1 0.00070 0.00005 0.00043
Sm2 -0.00070 -0.00005 -0.00043
Sm3 -0.00197 0.00160 -0.00072
Sm4 0.00197 -0.00160 0.00072
Sm5 0.00066 0.00120 0.00070
Sm6 -0.00066 -0.00120 -0.00070
Sm7 0.00029 -0.00003 -0.00215
Sm8 -0.00029 0.00003 0.00215
Au1 0.00083 -0.00012 -0.00004
Au2 -0.00134 0.00049 -0.00098
Au3 -0.00083 0.00012 0.00004
Au4 0.00134 -0.00049 0.00098
Au5 0.00051 -0.00034 0.00021
Au6 -0.00051 0.00034 -0.00021

Br1 moved by 0.01492 0.00154 -0.00010; energy -197947.486899
Br1 -0.05079 -0.00460 0.00847
Br2 -0.00063 0.00099 0.00008
Br3 -0.00028 0.00029 0.00006
Br4 0.00040 -0.00024 -0.00051
Br5 0.00037 0.00020 0.00079
Br6 -0.00066 -0.00010 -0.00112
Br7 -0.00012 -0.00058 -0.00176
Br8 -0.00043 0.00056 0.00034
Br9 -0.00070 -0.00036 -0.00153
Br10 0.00058 0.00013 0.00112
Br11 0.00089 -0.00008 0.00000
Br12 -0.00069 0.00012 -0.00052
Br13 -0.00091 0.00105 -0.00033
Br14 0.00027 0.00222 -0.00214
Br15 0.00133 -0.00224 0.00031
Br16 0.00024 0.00070 0.00224
Br17 0.01110 0.01028 0.00169
Br18 0.00700 -0.00930 0.00110
Br19 0.00393 -0.00017 -0.01581
Br20 -0.00074 -0.00135 0.00054
Br21 0.00285 0.00008 0.00162
Br22 -0.00166 0.00060 -0.00074
Sm1 0.00697 -0.00402 0.00236
Sm2 0.01173 -0.00015 -0.00486
Sm3 -0.00018 0.00119 0.00105
Sm4 0.00947 0.00466 0.00587
Sm5 0.00080 0.00120 0.00115
Sm6 -0.00043 -0.00142 -0.00072
Sm7 0.00044 -0.00005 -0.00147
Sm8 -0.00015 0.00020 0.00274
Au1 0.00084 -0.00004 0.00007
Au2 -0.00134 0.00044 -0.00100
Au3 -0.00083 0.00018 0.00013
Au4 0.00137 -0.00051 0.00101
Au5 0.00047 -0.00029 0.00010
Au6 -0.00054 0.00039 -0.00033

Br1 moved by -0.01492 -0.00154 0.00010; energy -197947.486892
Br1 0.05197 0.00509 -0.00898
Br2 0.00088 -0.00203 -0.00077
Br3 -0.00037 0.00028 0.00049
Br4 0.00025 -0.00033 -0.00003
Br5 0.00075 0.00018 0.00092
Br6 -0.00046 -0.00028 -0.00058
Br7 0.00051 -0.00055 0.00005
Br8 0.00005 0.00057 0.00140
Br9 -0.00059 -0.00025 -0.00096
Br10 0.00072 0.00048 0.00138
Br11 0.00040 -0.00012 0.00060
Br12 -0.00060 0.00008 -0.00007
Br13 -0.00015 -0.00030 -0.00013
Br14 0.00093 -0.00178 0.00299
Br15 0.00076 0.00060 0.00012
Br16 -0.00131 0.00140 -0.00430
Br17 -0.01172 -0.00951 -0.00107
Br18 -0.00714 0.00916 -0.00106
Br19 -0.00604 0.00180 0.01513
Br20 0.00180 -0.00077 0.00147
Br21 -0.00176 -0.00087 -0.00113
Br22 0.00050 -0.00104 -0.00009
Sm1 -0.00550 0.00407 -0.00138
Sm2 -0.01398 0.00010 0.00462
Sm3 -0.00379 0.00201 -0.00248
Sm4 -0.00547 -0.00790 -0.00440
Sm5 0.00051 0.00120 0.00024
Sm6 -0.00088 -0.00097 -0.00071
Sm7 0.00012 -0.00001 -0.00285
Sm8 -0.00043 -0.00015 0.00154
Au1 0.00082 -0.00020 -0.00015
Au2 -0.00135 0.00053 -0.00096
Au3 -0.00084 0.00005 -0.00006
Au4 0.00132 -0.00046 0.00095
Au5 0.00056 -0.00039 0.00033
Au6 -0.00048 0.00028 -0.00009

Br1 moved by 0.00122 0.01495 0.00009; energy -197947.486893
Br1 -0.00327 -0.05214 0.00001
Br2 0.00074 0.00720 -0.00038
Br3 -0.00034 0.00037 0.00031
Br4 0.00035 -0.00030 -0.00020
Br5 0.00075 0.00010 0.00188
Br6 -0.00053 0.00033 -0.00087
Br7 0.00015 -0.00072 -0.00093
Br8 -0.00033 0.00045 -0.00027
Br9 -0.00061 -0.00035 -0.00124
Br10 0.00066 0.00029 0.00140
Br11 0.00066 -0.00009 0.00022
Br12 -0.00063 0.00028 -0.00029
Br13 -0.00054 0.00371 -0.00023
Br14 0.00303 0.00417 -0.00532
Br15 0.00117 -0.00132 0.00036
Br16 -0.00061 -0.00086 -0.00091
Br17 0.00994 0.00660 0.00048
Br18 -0.00954 0.00751 -0.00003
Br19 -0.00128 -0.00371 -0.00034
Br20 -0.00119 0.00282 0.00711
Br21 -0.00014 -0.00088 -0.00022
Br22 -0.00024 0.00410 -0.00040
Sm1 -0.00006 0.01026 -0.00860
Sm2 -0.00027 0.00677 -0.00039
Sm3 -0.00219 -0.00214 -0.00077
Sm4 0.00435 0.00738 0.00995
Sm5 0.00065 0.00134 -0.00009
Sm6 -0.00064 -0.00085 -0.00080
Sm7 0.00035 0.00006 -0.00157
Sm8 -0.00030 -0.00030 0.00212
Au1 0.00087 -0.00013 -0.00002
Au2 -0.00134 0.00049 -0.00097
Au3 -0.00085 0.00011 0.00002
Au4 0.00132 -0.00049 0.00097
Au5 0.00050 -0.00036 0.00021
Au6 -0.00057 0.00030 -0.00018

Br1 moved by -0.00122 -0.01495 -0.00009; energy -197947.486887
Br1 0.00396 0.05241 0.00123
Br2 -0.00052 -0.00824 -0.00029
Br3 -0.00031 0.00020 0.00022
Br4 0.00030 -0.00027 -0.00035
Br5 0.00036 0.00029 -0.00021
Br6 -0.00059 -0.00070 -0.00084
Br7 0.00022 -0.00041 -0.00082
Br8 -0.00006 0.00067 0.00197
Br9 -0.00068 -0.00026 -0.00125
Br10 0.00063 0.00032 0.00108
Br11 0.00063 -0.00012 0.00038
Br12 -0.00066 -0.00008 -0.00032
Br13 -0.00048 -0.00296 -0.00022
Br14 -0.00188 -0.00374 0.00629
Br15 0.00093 -0.00037 0.00007
Br16 -0.00045 0.00297 -0.00107
Br17 -0.01038 -0.00557 0.00018
Br18 0.00936 -0.00779 0.00007
Br19 -0.00083 0.00537 -0.00005
Br20 0.00222 -0.00490 -0.00497
Br21 0.00118 0.00016 0.00068
Br22 -0.00097 -0.00455 -0.00044
Sm1 0.00144 -0.00955 0.00871
Sm2 -0.00120 -0.00687 -0.00044
Sm3 -0.00173 0.00533 -0.00070
Sm4 -0.00054 -0.01117 -0.00929
Sm5 0.00066 0.00105 0.00152
Sm6 -0.00065 -0.00155 -0.00060
Sm7 0.00022 -0.00011 -0.00271
Sm8 -0.00026 0.00035 0.00220
Au1 0.00080 -0.00011 -0.00005
Au2 -0.00135 0.00048 -0.00099
Au3 -0.00082 0.00013 0.00006
Au4 0.00137 -0.00049 0.00099
Au5 0.00052 -0.00031 0.00022
Au6 -0.00046 0.00038 -0.00025

Br1 moved by -0.00131 -0.00015 0.01494; energy -197947.486671
Br1 0.01293 -0.00017 -0.08043
Br2 0.00061 -0.00055 -0.00355
Br3 -0.00050 0.00030 0.00117
Br4 0.00011 -0.00027 0.00069
Br5 0.00089 0.00007 0.00213
Br6 -0.00069 -0.00030 0.00076
Br7 0.00047 -0.00050 0.00069
Br8 0.00008 0.00067 0.00237
Br9 -0.00044 -0.00010 -0.00059
Br10 0.00090 0.00043 0.00224
Br11 0.00060 0.00018 0.00133
Br12 -0.00031 0.00016 0.00057
Br13 -0.00236 0.00062 -0.00061
Br14 -0.00247 -0.00679 0.00798
Br15 0.00059 0.00093 0.00002
Br16 0.00235 0.00084 0.00455
Br17 0.00031 -0.00026 -0.00268
Br18 0.00050 0.00048 -0.00311
Br19 -0.01200 0.00137 0.01838
Br20 -0.00142 0.00580 0.00926
Br21 0.00141 -0.00258 0.00053
Br22 0.00231 -0.00044 -0.00009
Sm1 -0.00060 -0.00802 0.02205
Sm2 -0.00189 -0.00010 0.00326
Sm3 -0.00193 0.00206 0.00225
Sm4 0.00208 0.00669 0.02292
Sm5 0.00017 0.00204 -0.00290
Sm6 -0.00077 -0.00060 -0.00403
Sm7 -0.00027 -0.00044 -0.00518
Sm8 -0.00060 -0.00034 -0.00023
Au1 0.00081 -0.00053 -0.00049
Au2 -0.00139 0.00064 -0.00098
Au3 -0.00087 -0.00029 -0.00043
Au4 0.00131 -0.00034 0.00096
Au5 0.00055 -0.00066 0.00081
Au6 -0.00049 0.00001 0.00037

Br1 moved by 0.00131 0.00015 -0.01494; energy -197947.486664
Br1 -0.01266 0.00047 0.08208
Br2 -0.00034 -0.00051 0.00289
Br3 -0.00015 0.00027 -0.00063
Br4 0.00054 -0.00030 -0.00123
Br5 0.00023 0.00031 -0.00041
Br6 -0.00044 -0.00007 -0.00246
Br7 -0.00009 -0.00063 -0.00242
Br8 -0.00045 0.00045 -0.00062
Br9 -0.00085 -0.00051 -0.00190
Br10 0.00040 0.00019 0.00025
Br11 0.00069 -0.00039 -0.00073
Br12 -0.00098 0.00004 -0.00117
Br13 0.00134 0.00014 0.00016
Br14 0.00355 0.00703 -0.00693
Br15 0.00149 -0.00256 0.00041
Br16 -0.00347 0.00127 -0.00668
Br17 -0.00048 0.00137 0.00333
Br18 -0.00041 -0.00089 0.00314
Br19 0.01030 0.00026 -0.01940
Br20 0.00241 -0.00769 -0.00702
Br21 -0.00036 0.00179 -0.00007
Br22 -0.00353 0.00000 -0.00075
Sm1 0.00196 0.00906 -0.02209
Sm2 0.00011 0.00003 -0.00383
Sm3 -0.00199 0.00113 -0.00360
Sm4 0.00166 -0.01079 -0.02237
Sm5 0.00114 0.00037 0.00428
Sm6 -0.00055 -0.00179 0.00261
Sm7 0.00084 0.00038 0.00086
Sm8 0.00002 0.00039 0.00452
Au1 0.00086 0.00030 0.00042
Au2 -0.00130 0.00033 -0.00098
Au3 -0.00079 0.00052 0.00051
Au4 0.00138 -0.00063 0.00100
Au5 0.00047 -0.00002 -0.00038
Au6 -0.00053 0.00067 -0.00080

Br2 moved by 0.01492 0.00154 -0.00010; energy -197947.486889
Br1 -0.00075 0.00166 0.00040
Br2 -0.05200 -0.00566 0.00974
Br3 -0.00030 0.00028 0.00001
Br4 0.00034 -0.00028 -0.00054
Br5 0.00029 0.00023 0.00040
Br6 -0.00090 -0.00014 -0.00165
Br7 0.00013 -0.00051 -0.00119
Br8 -0.00029 0.00052 0.00081
Br9 -0.00073 -0.00034 -0.00155
Br10 0.00084 0.00026 0.00076
Br11 0.00061 -0.00025 0.00025
Br12 -0.00069 0.00008 -0.00050
Br13 0.00546 -0.00067 -0.01743
Br14 -0.00092 -0.00021 -0.00017
Br15 0.00301 -0.00020 0.00132
Br16 -0.00150 0.00180 -0.00136
Br17 0.00647 -0.00831 0.00150
Br18 0.01124 0.00952 0.00143
Br19 -0.00143 0.00153 -0.00031
Br20 0.00025 0.00092 -0.00192
Br21 0.00082 -0.00191 0.00039
Br22 0.00033 -0.00078 0.00334
Sm1 0.00855 0.00637 0.00588
Sm2 0.00110 -0.00059 0.00133
Sm3 0.01110 0.00183 -0.00548
Sm4 0.00834 -0.00534 0.00258
Sm5 0.00081 0.00101 0.00151
Sm6 -0.00051 -0.00119 -0.00010
Sm7 0.00043 0.00011 -0.00165
Sm8 -0.00018 -0.00007 0.00226
Au1 0.00083 -0.00001 0.00009
Au2 -0.00131 0.00045 -0.00099
Au3 -0.00076 0.00026 0.00019
Au4 0.00134 -0.00053 0.00095
Au5 0.00051 -0.00025 0.00005
Au6 -0.00052 0.00043 -0.00035

Br2 moved by -0.01492 -0.00154 0.00010; energy -197947.486881
Br1 0.00075 -0.00131 -0.00048
Br2 0.05345 0.00475 -0.01082
Br3 -0.00035 0.00029 0.00054
Br4 0.00031 -0.00028 0.00001
Br5 0.00083 0.00014 0.00132
Br6 -0.00021 -0.00023 -0.00004
Br7 0.00025 -0.00061 -0.00053
Br8 -0.00008 0.00060 0.00093
Br9 -0.00056 -0.00027 -0.00093
Br10 0.00045 0.00035 0.00173
Br11 0.00068 0.00005 0.00035
Br12 -0.00060 0.00012 -0.00009
Br13 -0.00651 0.00140 0.01669
Br14 0.00212 0.00064 0.00098
Br15 -0.00087 -0.00149 -0.00086
Br16 0.00046 0.00032 -0.00065
Br17 -0.00685 0.00956 -0.00085
Br18 -0.01160 -0.01014 -0.00143
Br19 -0.00068 0.00012 -0.00012
Br20 0.00082 -0.00303 0.00396
Br21 0.00021 0.00118 0.00005
Br22 -0.00152 0.00034 -0.00422
Sm1 -0.00707 -0.00633 -0.00500
Sm2 -0.00254 0.00050 -0.00218
Sm3 -0.01590 0.00143 0.00468
Sm4 -0.00434 0.00211 -0.00102
Sm5 0.00050 0.00139 -0.00012
Sm6 -0.00080 -0.00120 -0.00133
Sm7 0.00013 -0.00017 -0.00266
Sm8 -0.00039 0.00012 0.00202
Au1 0.00084 -0.00023 -0.00017
Au2 -0.00138 0.00052 -0.00097
Au3 -0.00090 -0.00002 -0.00012
Au4 0.00135 -0.00044 0.00101
Au5 0.00051 -0.00043 0.00038
Au6 -0.00050 0.00025 -0.00007

Br2 moved by 0.00122 0.01495 0.00009; energy -197947.486881
Br1 0.00064 0.00787 0.00010
Br2 -0.00359 -0.05293 -0.00085
Br3 -0.00031 0.00018 0.00021
Br4 0.00030 -0.00025 -0.00035
Br5 0.00036 0.00012 -0.00019
Br6 -0.00056 -0.00036 -0.00087
Br7 0.00024 -0.00001 -0.00079
Br8 -0.00009 0.00044 0.00208
Br9 -0.00068 -0.00015 -0.00125
Br10 0.00064 0.00036 0.00108
Br11 0.00065 -0.00008 0.00038
Br12 -0.00066 0.00000 -0.00031
Br13 -0.00067 -0.00449 -0.00050
Br14 -0.00147 0.00494 0.00733
Br15 0.00053 -0.00131 -0.00017
Br16 -0.00042 0.00452 -0.00097
Br17 -0.00942 0.00825 0.00028
Br18 0.01013 0.00590 0.00018
Br19 -0.00096 0.00417 -0.00021
Br20 0.00292 0.00277 -0.00559
Br21 0.00067 -0.00090 0.00036
Br22 -0.00081 -0.00263 -0.00047
Sm1 0.00390 0.01004 0.00962
Sm2 -0.00084 -0.00377 -0.00040
Sm3 -0.00164 0.00850 -0.00075
Sm4 0.00109 0.00864 -0.00820
Sm5 0.00071 0.00135 0.00155
Sm6 -0.00067 -0.00160 -0.00064
Sm7 0.00023 0.00001 -0.00280
Sm8 -0.00028 0.00033 0.00218
Au1 0.00079 -0.00010 -0.00008
Au2 -0.00135 0.00049 -0.00099
Au3 -0.00082 0.00013 0.00006
Au4 0.00138 -0.00048 0.00099
Au5 0.00052 -0.00031 0.00021
Au6 -0.00046 0.00036 -0.00024

Br2 moved by -0.00122 -0.01495 -0.00009; energy -197947.486897
Br1 -0.00068 -0.00755 -0.00016
Br2 0.00454 0.05182 0.00144
Br3 -0.00034 0.00039 0.00032
Br4 0.00035 -0.00032 -0.00020
Br5 0.00075 0.00026 0.00187
Br6 -0.00056 -0.00002 -0.00085
Br7 0.00014 -0.00111 -0.00095
Br8 -0.00030 0.00068 -0.00039
Br9 -0.00061 -0.00047 -0.00125
Br10 0.00065 0.00025 0.00140
Br11 0.00064 -0.00013 0.00021
Br12 -0.00063 0.00020 -0.00030
Br13 -0.00039 0.00525 0.00010
Br14 0.00261 -0.00446 -0.00634
Br15 0.00156 -0.00031 0.00061
Br16 -0.00065 -0.00242 -0.00106
Br17 0.00897 -0.00713 0.00038
Br18 -0.01032 -0.00626 -0.00013
Br19 -0.00112 -0.00251 -0.00022
Br20 -0.00191 -0.00489 0.00775
Br21 0.00037 0.00011 0.00010
Br22 -0.00037 0.00218 -0.00032
Sm1 -0.00261 -0.01052 -0.00955
Sm2 -0.00055 0.00367 -0.00049
Sm3 -0.00237 -0.00529 -0.00067
Sm4 0.00284 -0.01123 0.00889
Sm5 0.00060 0.00103 -0.00012
Sm6 -0.00063 -0.00080 -0.00074
Sm7 0.00035 -0.00005 -0.00148
Sm8 -0.00028 -0.00028 0.00212
Au1 0.00087 -0.00013 0.00001
Au2 -0.00134 0.00048 -0.00097
Au3 -0.00085 0.00011 0.00002
Au4 0.00131 -0.00049 0.00097
Au5 0.00050 -0.00036 0.00022
Au6 -0.00056 0.00032 -0.00019

Br2 moved by -0.00131 -0.00015 0.01494; energy -197947.486631
Br1 0.00048 -0.00003 -0.00325
Br2 0.01477 -0.00146 -0.08542
Br3 -0.00050 0.00032 0.00120
Br4 0.00016 -0.00032 0.00064
Br5 0.00092 0.00011 0.00210
Br6 -0.00020 -0.00026 0.00044
Br7 -0.00003 -0.00042 0.00098
Br8 0.00001 0.00059 0.00237
Br9 -0.00028 -0.00006 -0.00010
Br10 0.00068 0.00081 0.00263
Br11 0.00087 -0.00022 0.00113
Br12 -0.00043 0.00016 0.00028
Br13 -0.01281 0.00093 0.01953
Br14 -0.00166 0.00848 0.00928
Br15 0.00175 -0.00284 0.00047
Br16 0.00189 0.00085 -0.00048
Br17 0.00051 0.00115 -0.00258
Br18 0.00039 -0.00095 -0.00299
Br19 -0.00289 0.00099 -0.00057
Br20 -0.00258 -0.00807 0.01011
Br21 0.00002 0.00155 -0.00001
Br22 0.00288 -0.00047 0.00575
Sm1 0.00144 0.00870 0.02308
Sm2 -0.00071 0.00009 0.00242
Sm3 -0.00372 0.00099 0.00324
Sm4 0.00082 -0.00961 0.02213
Sm5 0.00007 0.00121 -0.00297
Sm6 -0.00097 -0.00092 -0.00334
Sm7 -0.00026 0.00000 -0.00522
Sm8 -0.00054 -0.00004 -0.00083
Au1 0.00085 -0.00060 -0.00058
Au2 -0.00136 0.00064 -0.00093
Au3 -0.00098 -0.00033 -0.00056
Au4 0.00133 -0.00033 0.00101
Au5 0.00056 -0.00067 0.00073
Au6 -0.00047 0.00002 0.00032

Br2 moved by 0.00131 0.00015 -0.01494; energy -197947.486632
Br1 -0.00047 0.00036 0.00320
Br2 -0.01424 0.00038 0.08649
Br3 -0.00015 0.00025 -0.00065
Br4 0.00049 -0.00025 -0.00118
Br5 0.00020 0.00026 -0.00038
Br6 -0.00092 -0.00012 -0.00214
Br7 0.00040 -0.00070 -0.00270
Br8 -0.00038 0.00054 -0.00062
Br9 -0.00101 -0.00055 -0.00238
Br10 0.00062 -0.00020 -0.00014
Br11 0.00042 0.00002 -0.00053
Br12 -0.00086 0.00004 -0.00088
Br13 0.01221 -0.00020 -0.02061
Br14 0.00276 -0.00777 -0.00819
Br15 0.00035 0.00115 -0.00004
Br16 -0.00298 0.00126 -0.00154
Br17 -0.00068 -0.00016 0.00324
Br18 -0.00030 0.00068 0.00302
Br19 0.00082 0.00066 0.00015
Br20 0.00352 0.00574 -0.00783
Br21 0.00101 -0.00228 0.00046
Br22 -0.00414 0.00003 -0.00672
Sm1 -0.00024 -0.00952 -0.02317
Sm2 -0.00068 -0.00020 -0.00319
Sm3 -0.00060 0.00223 -0.00439
Sm4 0.00307 0.00735 -0.02159
Sm5 0.00124 0.00118 0.00436
Sm6 -0.00035 -0.00147 0.00193
Sm7 0.00083 -0.00004 0.00090
Sm8 -0.00004 0.00009 0.00512
Au1 0.00082 0.00036 0.00050
Au2 -0.00132 0.00033 -0.00103
Au3 -0.00069 0.00056 0.00064
Au4 0.00136 -0.00064 0.00095
Au5 0.00046 -0.00001 -0.00030
Au6 -0.00055 0.00066 -0.00075

Br3 moved by 0.01492 0.00154 -0.00010; energy -197947.486781
Br1 0.00004 0.00016 -0.00020
Br2 0.00015 -0.00052 -0.00051
Br3 -0.06503 -0.00928 0.01559
Br4 0.00963 -0.01050 -0.00031
Br5 -0.00014 -0.00040 0.00105
Br6 0.00069 -0.00085 0.00345
Br7 -0.00053 -0.00033 -0.00043
Br8 -0.00022 0.00188 -0.00034
Br9 -0.00103 0.00033 -0.00094
Br10 0.00170 0.00202 0.00179
Br11 0.00117 -0.00216 0.00064
Br12 0.00397 0.00145 -0.00901
Br13 -0.00048 0.00036 -0.00028
Br14 0.00046 0.00024 0.00033
Br15 0.00132 -0.00080 0.00009
Br16 -0.00057 0.00110 -0.00115
Br17 -0.00011 0.00050 0.00017
Br18 0.00008 -0.00015 -0.00017
Br19 -0.00101 0.00085 -0.00033
Br20 0.00044 -0.00098 0.00070
Br21 0.00055 -0.00051 0.00028
Br22 -0.00071 -0.00025 -0.00067
Sm1 0.00069 0.00006 0.00085
Sm2 -0.00067 0.00014 -0.00016
Sm3 -0.00184 0.00139 -0.00090
Sm4 0.00196 -0.00159 0.00100
Sm5 0.00445 0.00632 0.00533
Sm6 -0.00110 0.00025 -0.00078
Sm7 0.00325 -0.00035 -0.00449
Sm8 0.01885 -0.00132 -0.01090
Au1 0.00259 -0.00243 -0.00127
Au2 0.00703 0.00369 -0.00199
Au3 0.00385 -0.00346 0.00065
Au4 0.00421 0.00793 0.00192
Au5 0.00727 0.00582 0.00125
Au6 -0.00091 0.00138 -0.00025

Br3 moved by -0.01492 -0.00154 0.00010; energy -197947.486798
Br1 -0.00005 0.00018 0.00015
Br2 0.00011 -0.00053 -0.00015
Br3 0.06506 0.00961 -0.01586
Br4 -0.00905 0.01012 -0.00022
Br5 0.00127 0.00077 0.00065
Br6 -0.00179 0.00048 -0.00518
Br7 0.00093 -0.00079 -0.00130
Br8 -0.00015 -0.00076 0.00209
Br9 -0.00031 -0.00095 -0.00156
Br10 -0.00041 -0.00142 0.00071
Br11 0.00011 0.00197 -0.00006
Br12 -0.00524 -0.00123 0.00823
Br13 -0.00056 0.00040 -0.00017
Br14 0.00073 0.00021 0.00053
Br15 0.00077 -0.00086 0.00035
Br16 -0.00049 0.00101 -0.00087
Br17 -0.00015 0.00055 0.00051
Br18 -0.00008 -0.00019 0.00024
Br19 -0.00108 0.00081 -0.00010
Br20 0.00062 -0.00112 0.00135
Br21 0.00048 -0.00025 0.00019
Br22 -0.00047 -0.00020 -0.00017
Sm1 0.00071 0.00004 -0.00001
Sm2 -0.00073 -0.00025 -0.00072
Sm3 -0.00209 0.00180 -0.00057
Sm4 0.00197 -0.00161 0.00043
Sm5 -0.00304 -0.00398 -0.00389
Sm6 -0.00023 -0.00264 -0.00062
Sm7 -0.00266 0.00036 0.00019
Sm8 -0.02045 0.00150 0.01614
Au1 -0.00091 0.00218 0.00120
Au2 -0.00949 -0.00272 -0.00001
Au3 -0.00538 0.00357 -0.00052
Au4 -0.00149 -0.00871 0.00007
Au5 -0.00637 -0.00666 -0.00082
Au6 -0.00009 -0.00068 -0.00021

Br3 moved by 0.00122 0.01495 0.00009; energy -197947.486750
Br1 0.00000 0.00025 -0.00002
Br2 0.00014 -0.00063 -0.00031
Br3 -0.00761 -0.07041 -0.00029
Br4 -0.01087 0.01398 -0.00047
Br5 -0.00066 0.00328 0.00546
Br6 -0.00116 -0.00165 -0.00194
Br7 0.00006 0.00109 -0.00052
Br8 0.00152 0.00261 -0.00272
Br9 0.00045 0.00193 -0.00133
Br10 0.00037 -0.00041 0.00160
Br11 0.00053 0.00011 0.00043
Br12 -0.00027 -0.00115 -0.00193
Br13 -0.00050 0.00035 -0.00025
Br14 0.00052 0.00033 0.00022
Br15 0.00112 -0.00090 0.00008
Br16 -0.00057 0.00138 -0.00112
Br17 -0.00013 0.00056 0.00029
Br18 0.00005 -0.00019 0.00003
Br19 -0.00103 0.00097 -0.00020
Br20 0.00075 -0.00126 0.00220
Br21 0.00059 -0.00034 0.00020
Br22 -0.00060 -0.00029 -0.00036
Sm1 0.00074 0.00014 0.00081
Sm2 -0.00092 -0.00030 -0.00049
Sm3 -0.00221 0.00186 -0.00044
Sm4 0.00197 -0.00155 0.00029
Sm5 0.00435 0.01402 0.01522
Sm6 0.00070 -0.00364 -0.00084
Sm7 -0.00109 0.01166 -0.01384
Sm8 0.00207 0.00317 0.00002
Au1 -0.00087 0.00112 -0.00003
Au2 0.00065 0.00148 -0.00200
Au3 -0.00299 0.00317 -0.00192
Au4 0.00701 0.00849 0.00238
Au5 0.00738 0.00362 0.00181
Au6 0.00049 0.00717 -0.00003

Br3 moved by -0.00122 -0.01495 -0.00009; energy -197947.486753
Br1 0.00000 0.00009 -0.00004
Br2 0.00012 -0.00042 -0.00037
Br3 0.00722 0.07063 0.00237
Br4 0.01121 -0.01437 -0.00010
Br5 0.00176 -0.00288 -0.00366
Br6 0.00005 0.00127 0.00028
Br7 0.00031 -0.00220 -0.00121
Br8 -0.00191 -0.00148 0.00452
Br9 -0.00173 -0.00252 -0.00117
Br10 0.00093 0.00104 0.00089
Br11 0.00077 -0.00034 0.00017
Br12 -0.00104 0.00133 0.00135
Br13 -0.00054 0.00041 -0.00021
Br14 0.00066 0.00012 0.00062
Br15 0.00096 -0.00075 0.00035
Br16 -0.00049 0.00073 -0.00091
Br17 -0.00012 0.00049 0.00038
Br18 -0.00005 -0.00015 0.00002
Br19 -0.00106 0.00069 -0.00024
Br20 0.00030 -0.00084 -0.00019
Br21 0.00045 -0.00042 0.00026
Br22 -0.00059 -0.00016 -0.00049
Sm1 0.00066 -0.00004 0.00007
Sm2 -0.00048 0.00020 -0.00036
Sm3 -0.00171 0.00133 -0.00101
Sm4 0.00196 -0.00164 0.00116
Sm5 -0.00307 -0.01210 -0.01465
Sm6 -0.00202 0.00122 -0.00058
Sm7 0.00168 -0.01084 0.00868
Sm8 -0.00270 -0.00307 0.00425
Au1 0.00258 -0.00141 -0.00004
Au2 -0.00330 -0.00052 0.00006
Au3 0.00140 -0.00296 0.00202
Au4 -0.00417 -0.00932 -0.00041
Au5 -0.00655 -0.00435 -0.00143
Au6 -0.00148 -0.00675 -0.00038

Br3 moved by -0.00131 -0.00015 0.01494; energy -197947.486767
Br1 -0.00022 0.00023 0.00087
Br2 -0.00013 -0.00057 0.00058
Br3 0.02124 -0.00090 -0.06889
Br4 -0.00049 0.00039 -0.00344
Br5 -0.00061 0.00563 0.00758
Br6 0.00349 -0.00102 0.00648
Br7 0.00219 -0.00061 -0.00153
Br8 -0.00244 -0.00456 0.00705
Br9 -0.00331 -0.00033 -0.00194
Br10 -0.00027 -0.00198 0.00122
Br11 -0.00064 0.00221 0.00007
Br12 -0.00896 -0.00112 0.00997
Br13 -0.00061 0.00035 0.00006
Br14 0.00066 0.00009 0.00079
Br15 0.00073 -0.00049 0.00083
Br16 -0.00076 0.00100 -0.00006
Br17 -0.00039 0.00047 0.00124
Br18 -0.00025 -0.00008 0.00099
Br19 -0.00104 0.00082 0.00037
Br20 0.00076 -0.00123 0.00263
Br21 0.00040 -0.00067 0.00074
Br22 -0.00048 -0.00025 0.00012
Sm1 0.00084 -0.00037 -0.00222
Sm2 -0.00044 -0.00046 -0.00203
Sm3 -0.00148 0.00192 -0.00351
Sm4 0.00214 -0.00119 -0.00194
Sm5 0.00211 0.00985 0.02412
Sm6 0.00012 -0.00210 0.00189
Sm7 -0.00005 -0.00761 0.01340
Sm8 -0.00863 0.00079 0.01163
Au1 0.00006 0.00120 0.00046
Au2 -0.00210 -0.00020 -0.00210
Au3 -0.00150 0.00159 0.00082
Au4 0.00092 -0.00268 -0.00068
Au5 -0.00023 0.00030 -0.00308
Au6 -0.00063 0.00156 -0.00249

Br3 moved by 0.00131 0.00015 -0.01494; energy -197947.486727
Br1 0.00022 0.00011 -0.00092
Br2 0.00039 -0.00049 -0.00125
Br3 -0.02121 0.00167 0.07091
Br4 0.00124 -0.00108 0.00287
Br5 0.00167 -0.00506 -0.00567
Br6 -0.00472 0.00067 -0.00835
Br7 -0.00185 -0.00053 -0.00019
Br8 0.00197 0.00552 -0.00510
Br9 0.00205 -0.00030 -0.00053
Br10 0.00156 0.00256 0.00129
Br11 0.00193 -0.00237 0.00053
Br12 0.00792 0.00136 -0.01093
Br13 -0.00043 0.00041 -0.00052
Br14 0.00053 0.00036 0.00007
Br15 0.00136 -0.00117 -0.00040
Br16 -0.00031 0.00110 -0.00197
Br17 0.00014 0.00058 -0.00057
Br18 0.00025 -0.00026 -0.00093
Br19 -0.00105 0.00084 -0.00080
Br20 0.00030 -0.00087 -0.00059
Br21 0.00064 -0.00008 -0.00029
Br22 -0.00071 -0.00020 -0.00098
Sm1 0.00056 0.00046 0.00307
Sm2 -0.00097 0.00036 0.00117
Sm3 -0.00246 0.00127 0.00207
Sm4 0.00179 -0.00199 0.00337
Sm5 -0.00093 -0.00847 -0.02403
Sm6 -0.00138 -0.00031 -0.00319
Sm7 0.00068 0.00833 -0.01832
Sm8 0.00739 -0.00071 -0.00687
Au1 0.00161 -0.00143 -0.00055
Au2 -0.00064 0.00115 0.00012
Au3 -0.00018 -0.00135 -0.00074
Au4 0.00170 0.00164 0.00267
Au5 0.00131 -0.00092 0.00350
Au6 -0.00039 -0.00081 0.00206

Br5 moved by 0.01492 0.00154 -0.00010; energy -197947.486847
Br1 -0.00021 0.00035 0.00026
Br2 -0.00011 -0.00070 -0.00002
Br3 -0.00100 -0.00056 -0.00042
Br4 0.00158 -0.00116 0.00378
Br5 -0.05888 0.00574 -0.00963
Br6 -0.00053 -0.00006 -0.00064
Br7 0.00004 -0.00057 -0.00040
Br8 -0.00151 0.00150 -0.00018
Br9 -0.00061 -0.00024 -0.00138
Br10 0.00145 0.00039 0.00062
Br11 0.01194 -0.00061 0.00146
Br12 -0.00014 0.00033 0.00022
Br13 -0.00004 -0.00277 0.00269
Br14 0.00065 0.00025 0.00070
Br15 0.00105 -0.00083 0.00029
Br16 0.00012 -0.00174 -0.00437
Br17 -0.00046 0.00054 0.00065
Br18 -0.00010 -0.00007 -0.00013
Br19 0.00064 0.00485 0.00386
Br20 0.00057 -0.00103 0.00128
Br21 0.00052 -0.00037 0.00036
Br22 0.00223 0.00411 -0.00616
Sm1 0.00379 -0.00077 0.00044
Sm2 -0.00058 -0.00019 -0.00115
Sm3 -0.00182 0.00171 -0.00136
Sm4 0.00620 -0.00131 -0.00507
Sm5 0.00069 0.00094 0.00083
Sm6 0.01692 -0.01726 0.00706
Sm7 0.00064 0.00010 -0.00301
Sm8 0.01580 0.00991 0.00786
Au1 0.00052 -0.00064 0.00015
Au2 -0.00007 0.00012 0.00006
Au3 -0.00057 -0.00015 0.00059
Au4 0.00152 -0.00095 0.00015
Au5 0.00026 0.00020 0.00138
Au6 -0.00050 0.00094 -0.00077

Br5 moved by -0.01492 -0.00154 0.00010; energy -197947.486833
Br1 0.00020 -0.00003 -0.00033
Br2 0.00037 -0.00035 -0.00066
Br3 0.00036 0.00115 0.00098
Br4 -0.00093 0.00059 -0.00434
Br5 0.06110 -0.00531 0.01187
Br6 -0.00059 -0.00031 -0.00107
Br7 0.00034 -0.00056 -0.00133
Br8 0.00114 -0.00036 0.00193
Br9 -0.00068 -0.00037 -0.00111
Br10 -0.00016 0.00021 0.00187
Br11 -0.01089 0.00045 -0.00090
Br12 -0.00115 -0.00013 -0.00082
Br13 -0.00102 0.00352 -0.00313
Br14 0.00053 0.00020 0.00014
Br15 0.00104 -0.00082 0.00014
Br16 -0.00117 0.00384 0.00235
Br17 0.00020 0.00052 0.00001
Br18 0.00010 -0.00026 0.00018
Br19 -0.00272 -0.00313 -0.00421
Br20 0.00049 -0.00107 0.00074
Br21 0.00052 -0.00039 0.00009
Br22 -0.00347 -0.00463 0.00542
Sm1 -0.00235 0.00086 0.00043
Sm2 -0.00083 0.00009 0.00030
Sm3 -0.00211 0.00148 -0.00007
Sm4 -0.00218 -0.00188 0.00661
Sm5 0.00062 0.00145 0.00058
Sm6 -0.01851 0.01554 -0.00877
Sm7 -0.00006 -0.00015 -0.00128
Sm8 -0.01705 -0.01059 -0.00410
Au1 0.00114 0.00039 -0.00022
Au2 -0.00262 0.00086 -0.00203
Au3 -0.00108 0.00037 -0.00050
Au4 0.00117 -0.00003 0.00183
Au5 0.00076 -0.00089 -0.00096
Au6 -0.00053 -0.00026 0.00035

Br5 moved by 0.00122 0.01495 0.00009; energy -197947.486867
Br1 0.00000 0.00009 -0.00012
Br2 0.00016 -0.00062 -0.00038
Br3 -0.00125 0.00332 0.00547
Br4 -0.00006 -0.00177 -0.00077
Br5 0.00777 -0.05637 0.00229
Br6 -0.00044 -0.00009 -0.00095
Br7 0.00017 -0.00058 -0.00097
Br8 0.00050 0.00696 0.00106
Br9 -0.00084 -0.00050 -0.00167
Br10 0.00054 0.00243 0.00115
Br11 0.00119 -0.00208 0.00028
Br12 -0.00001 0.00046 0.00056
Br13 -0.00188 0.00316 -0.00359
Br14 0.00057 0.00022 0.00034
Br15 0.00103 -0.00083 0.00018
Br16 -0.00356 0.00542 0.00422
Br17 -0.00009 0.00036 0.00030
Br18 0.00003 0.00035 -0.00008
Br19 0.00085 0.00339 0.00317
Br20 0.00055 -0.00103 0.00100
Br21 0.00057 -0.00038 0.00019
Br22 0.00349 0.00433 -0.00649
Sm1 0.00055 -0.00336 0.00035
Sm2 -0.00067 -0.00020 -0.00026
Sm3 -0.00204 0.00171 -0.00053
Sm4 0.00206 0.00280 0.00176
Sm5 0.00030 -0.00049 0.00146
Sm6 -0.01553 0.02027 -0.00523
Sm7 0.00010 0.00097 -0.00264
Sm8 0.00509 0.00923 0.00204
Au1 0.00082 0.00010 0.00025
Au2 0.00092 -0.00013 0.00139
Au3 -0.00335 0.00057 -0.00131
Au4 0.00213 -0.00021 0.00012
Au5 0.00097 0.00085 -0.00005
Au6 -0.00063 0.00164 -0.00255

Br5 moved by -0.00122 -0.01495 -0.00009; energy -197947.486864
Br1 0.00000 0.00023 0.00005
Br2 0.00010 -0.00043 -0.00031
Br3 0.00060 -0.00278 -0.00501
Br4 0.00071 0.00119 0.00025
Br5 -0.00501 0.05632 -0.00005
Br6 -0.00068 -0.00028 -0.00076
Br7 0.00020 -0.00055 -0.00077
Br8 -0.00091 -0.00587 0.00068
Br9 -0.00045 -0.00012 -0.00082
Br10 0.00074 -0.00181 0.00135
Br11 0.00016 0.00187 0.00035
Br12 -0.00129 -0.00026 -0.00117
Br13 0.00088 -0.00240 0.00318
Br14 0.00061 0.00023 0.00050
Br15 0.00106 -0.00083 0.00025
Br16 0.00245 -0.00330 -0.00616
Br17 -0.00015 0.00070 0.00036
Br18 -0.00002 -0.00068 0.00013
Br19 -0.00290 -0.00173 -0.00355
Br20 0.00050 -0.00107 0.00102
Br21 0.00047 -0.00038 0.00026
Br22 -0.00474 -0.00479 0.00575
Sm1 0.00083 0.00347 0.00050
Sm2 -0.00073 0.00010 -0.00058
Sm3 -0.00189 0.00148 -0.00089
Sm4 0.00185 -0.00600 -0.00017
Sm5 0.00101 0.00288 -0.00003
Sm6 0.01328 -0.02172 0.00337
Sm7 0.00047 -0.00102 -0.00165
Sm8 -0.00623 -0.00966 0.00188
Au1 0.00084 -0.00033 -0.00032
Au2 -0.00363 0.00109 -0.00337
Au3 0.00165 -0.00031 0.00137
Au4 0.00057 -0.00078 0.00182
Au5 0.00005 -0.00152 0.00047
Au6 -0.00039 -0.00095 0.00210

Br5 moved by -0.00131 -0.00015 0.01494; energy -197947.487000
Br1 -0.00015 0.00122 0.00121
Br2 -0.00020 -0.00154 0.00084
Br3 -0.00048 0.00481 0.00689
Br4 0.00467 -0.00172 0.00708
Br5 -0.00529 0.00220 -0.03924
Br6 -0.00033 -0.00032 0.00043
Br7 0.00041 -0.00060 0.00034
Br8 -0.00104 0.00059 -0.00137
Br9 -0.00071 -0.00035 -0.00049
Br10 0.00181 -0.00032 -0.00072
Br11 0.00033 -0.00054 -0.00152
Br12 -0.00073 0.00003 0.00027
Br13 0.00174 -0.00421 0.00296
Br14 0.00095 0.00021 0.00152
Br15 0.00087 -0.00082 0.00083
Br16 -0.00477 0.00765 0.00183
Br17 -0.00091 0.00058 0.00153
Br18 -0.00025 -0.00018 0.00163
Br19 0.00159 0.00485 0.00279
Br20 0.00084 -0.00110 0.00250
Br21 0.00030 -0.00037 0.00085
Br22 -0.00640 -0.00686 0.00374
Sm1 0.00065 0.00007 0.00062
Sm2 -0.00047 0.00003 -0.00370
Sm3 -0.00173 0.00150 -0.00394
Sm4 0.00135 -0.00123 -0.00370
Sm5 0.00016 0.00133 -0.00281
Sm6 0.00540 -0.00586 0.00877
Sm7 0.00087 0.00022 -0.00404
Sm8 0.00267 0.00147 0.01025
Au1 0.00061 0.00057 -0.00074
Au2 -0.00150 0.00051 -0.00075
Au3 -0.00047 0.00024 0.00100
Au4 -0.00006 -0.00017 0.00295
Au5 0.00063 -0.00062 -0.00001
Au6 -0.00036 -0.00126 0.00218

Br5 moved by 0.00131 0.00015 -0.01494; energy -197947.486978
Br1 0.00015 -0.00085 -0.00126
Br2 0.00045 0.00045 -0.00150
Br3 -0.00016 -0.00440 -0.00651
Br4 -0.00416 0.00117 -0.00779
Br5 0.00672 -0.00161 0.04049
Br6 -0.00079 -0.00005 -0.00212
Br7 -0.00003 -0.00053 -0.00206
Br8 0.00066 0.00054 0.00307
Br9 -0.00058 -0.00027 -0.00200
Br10 -0.00051 0.00093 0.00321
Br11 0.00103 0.00034 0.00212
Br12 -0.00055 0.00018 -0.00086
Br13 -0.00272 0.00487 -0.00336
Br14 0.00024 0.00024 -0.00067
Br15 0.00122 -0.00084 -0.00039
Br16 0.00363 -0.00543 -0.00382
Br17 0.00064 0.00048 -0.00085
Br18 0.00025 -0.00015 -0.00157
Br19 -0.00362 -0.00311 -0.00317
Br20 0.00022 -0.00100 -0.00046
Br21 0.00073 -0.00039 -0.00038
Br22 0.00508 0.00628 -0.00452
Sm1 0.00076 0.00003 0.00027
Sm2 -0.00093 -0.00013 0.00281
Sm3 -0.00220 0.00169 0.00247
Sm4 0.00253 -0.00195 0.00569
Sm5 0.00115 0.00106 0.00420
Sm6 -0.00677 0.00352 -0.01007
Sm7 -0.00031 -0.00027 -0.00031
Sm8 -0.00339 -0.00156 -0.00600
Au1 0.00106 -0.00082 0.00066
Au2 -0.00117 0.00046 -0.00120
Au3 -0.00118 -0.00001 -0.00091
Au4 0.00280 -0.00079 -0.00103
Au5 0.00039 -0.00005 0.00045
Au6 -0.00066 0.00198 -0.00264

Br7 moved by 0.01492 0.00154 -0.00010; energy -197947.486811
Br1 -0.00031 0.00014 0.00022
Br2 0.00006 -0.00042 -0.00055
Br3 -0.00103 0.00037 0.00224
Br4 0.00022 0.00169 -0.00302
Br5 0.00041 0.00018 0.00105
Br6 -0.00194 0.00129 -0.00180
Br7 -0.06241 -0.01277 -0.01246
Br8 -0.00043 0.00072 0.00120
Br9 0.01138 -0.00080 -0.00058
Br10 0.00084 0.00042 0.00125
Br11 0.00090 -0.00014 0.00035
Br12 0.00108 0.00172 -0.00164
Br13 -0.00050 0.00038 -0.00020
Br14 0.00164 -0.00267 -0.00289
Br15 0.00174 -0.00459 0.00373
Br16 -0.00050 0.00106 -0.00079
Br17 -0.00024 0.00063 0.00052
Br18 -0.00022 -0.00030 0.00028
Br19 -0.00104 0.00083 -0.00012
Br20 0.00319 0.00327 -0.00426
Br21 0.00226 0.00324 0.00396
Br22 -0.00057 -0.00021 -0.00020
Sm1 0.00081 0.00018 -0.00011
Sm2 0.00330 0.00028 -0.00608
Sm3 0.00094 0.00091 -0.00060
Sm4 0.00203 -0.00174 0.00021
Sm5 0.02446 0.01842 0.01094
Sm6 -0.00062 -0.00118 -0.00089
Sm7 0.01415 -0.01003 0.00465
Sm8 -0.00008 0.00012 0.00208
Au1 0.00131 -0.00092 -0.00034
Au2 -0.00154 0.00056 -0.00117
Au3 -0.00071 -0.00031 -0.00022
Au4 0.00124 -0.00016 0.00125
Au5 0.00004 -0.00005 0.00191
Au6 0.00013 -0.00011 0.00207

Br7 moved by -0.01492 -0.00154 0.00010; energy -197947.486814
Br1 0.00030 0.00020 -0.00027
Br2 0.00020 -0.00064 -0.00012
Br3 0.00037 0.00020 -0.00167
Br4 0.00045 -0.00226 0.00249
Br5 0.00071 0.00019 0.00066
Br6 0.00082 -0.00167 0.00008
Br7 0.06140 0.01094 0.01018
Br8 0.00005 0.00040 0.00053
Br9 -0.01239 0.00012 -0.00191
Br10 0.00046 0.00020 0.00125
Br11 0.00038 -0.00006 0.00025
Br12 -0.00236 -0.00150 0.00103
Br13 -0.00054 0.00038 -0.00026
Br14 -0.00046 0.00312 0.00373
Br15 0.00037 0.00296 -0.00333
Br16 -0.00056 0.00105 -0.00123
Br17 -0.00001 0.00044 0.00016
Br18 0.00022 -0.00005 -0.00021
Br19 -0.00105 0.00083 -0.00031
Br20 -0.00208 -0.00531 0.00621
Br21 -0.00122 -0.00405 -0.00359
Br22 -0.00062 -0.00024 -0.00064
Sm1 0.00059 -0.00008 0.00096
Sm2 -0.00479 -0.00039 0.00515
Sm3 -0.00491 0.00229 -0.00084
Sm4 0.00190 -0.00146 0.00122
Sm5 -0.02218 -0.01488 -0.00894
Sm6 -0.00069 -0.00122 -0.00053
Sm7 -0.01340 0.00958 -0.00867
Sm8 -0.00048 -0.00007 0.00220
Au1 0.00036 0.00069 0.00027
Au2 -0.00114 0.00040 -0.00079
Au3 -0.00096 0.00055 0.00030
Au4 0.00145 -0.00082 0.00069
Au5 0.00097 -0.00064 -0.00153
Au6 -0.00116 0.00079 -0.00250

Br7 moved by 0.00122 0.01495 0.00009; energy -197947.486867
Br1 -0.00003 0.00001 0.00007
Br2 0.00011 0.00003 -0.00020
Br3 -0.00032 0.00192 0.00041
Br4 0.00138 0.00182 -0.00531
Br5 0.00055 0.00017 0.00085
Br6 -0.00040 0.00626 -0.00084
Br7 -0.01207 -0.05414 -0.00205
Br8 -0.00005 0.00061 0.00117
Br9 -0.00079 -0.00181 -0.00115
Br10 0.00058 0.00040 0.00156
Br11 0.00027 -0.00025 -0.00031
Br12 0.00047 0.00398 -0.00072
Br13 -0.00058 0.00040 -0.00016
Br14 -0.00273 0.00557 0.00663
Br15 -0.00079 0.00248 -0.00390
Br16 -0.00052 0.00104 -0.00092
Br17 -0.00017 0.00044 0.00039
Br18 -0.00001 -0.00030 0.00017
Br19 -0.00103 0.00081 -0.00017
Br20 0.00437 0.00290 -0.00433
Br21 0.00226 0.00223 0.00355
Br22 -0.00057 -0.00021 -0.00035
Sm1 0.00068 0.00011 0.00015
Sm2 -0.00035 0.00438 -0.00185
Sm3 -0.00229 -0.00182 -0.00082
Sm4 0.00203 -0.00170 0.00050
Sm5 0.01676 0.01703 0.00747
Sm6 -0.00050 0.00082 -0.00084
Sm7 -0.00488 0.01029 -0.00493
Sm8 -0.00027 -0.00205 0.00235
Au1 0.00118 -0.00066 0.00047
Au2 -0.00135 0.00039 -0.00079
Au3 -0.00100 0.00003 -0.00003
Au4 0.00005 -0.00138 -0.00038
Au5 0.00053 0.00043 0.00373
Au6 -0.00052 -0.00022 0.00055

Br7 moved by -0.00122 -0.01495 -0.00009; energy -197947.486885
Br1 0.00002 0.00032 -0.00012
Br2 0.00014 -0.00109 -0.00047
Br3 -0.00034 -0.00135 0.00014
Br4 -0.00074 -0.00240 0.00484
Br5 0.00058 0.00020 0.00087
Br6 -0.00070 -0.00667 -0.00088
Br7 0.01090 0.05290 -0.00024
Br8 -0.00033 0.00052 0.00057
Br9 -0.00056 0.00120 -0.00136
Br10 0.00072 0.00021 0.00093
Br11 0.00102 0.00004 0.00091
Br12 -0.00175 -0.00376 0.00011
Br13 -0.00046 0.00036 -0.00029
Br14 0.00399 -0.00515 -0.00590
Br15 0.00284 -0.00413 0.00426
Br16 -0.00053 0.00106 -0.00110
Br17 -0.00009 0.00064 0.00030
Br18 0.00001 -0.00005 -0.00010
Br19 -0.00106 0.00085 -0.00026
Br20 -0.00325 -0.00499 0.00627
Br21 -0.00126 -0.00298 -0.00315
Br22 -0.00061 -0.00024 -0.00049
Sm1 0.00073 -0.00001 0.00069
Sm2 -0.00104 -0.00449 0.00086
Sm3 -0.00162 0.00502 -0.00062
Sm4 0.00190 -0.00150 0.00092
Sm5 -0.01447 -0.01390 -0.00560
Sm6 -0.00081 -0.00321 -0.00058
Sm7 0.00595 -0.01091 0.00103
Sm8 -0.00031 0.00210 0.00194
Au1 0.00051 0.00042 -0.00053
Au2 -0.00135 0.00059 -0.00116
Au3 -0.00066 0.00021 0.00010
Au4 0.00264 0.00043 0.00235
Au5 0.00049 -0.00113 -0.00326
Au6 -0.00051 0.00088 -0.00098

Br7 moved by -0.00131 -0.00015 0.01494; energy -197947.486927
Br1 -0.00087 0.00018 0.00142
Br2 -0.00019 -0.00044 0.00149
Br3 0.00014 0.00059 -0.00055
Br4 -0.00049 -0.00412 0.00603
Br5 0.00106 0.00004 0.00207
Br6 -0.00154 -0.00003 -0.00307
Br7 -0.00620 0.00094 -0.04776
Br8 0.00016 0.00081 0.00382
Br9 -0.00166 -0.00029 -0.00356
Br10 0.00011 0.00018 0.00194
Br11 0.00006 0.00003 0.00090
Br12 0.00064 -0.00019 -0.00280
Br13 -0.00077 0.00051 0.00052
Br14 -0.00380 0.00734 0.00441
Br15 0.00351 -0.00617 0.00402
Br16 -0.00015 0.00098 0.00045
Br17 -0.00030 0.00174 0.00181
Br18 -0.00039 -0.00123 0.00145
Br19 -0.00126 0.00076 0.00053
Br20 -0.00500 -0.00727 0.00415
Br21 0.00322 0.00352 0.00316
Br22 -0.00029 -0.00010 0.00097
Sm1 0.00110 0.00000 -0.00365
Sm2 -0.00161 -0.00047 -0.00361
Sm3 -0.00193 0.00169 -0.00083
Sm4 0.00230 -0.00155 -0.00286
Sm5 0.00760 0.00538 0.01266
Sm6 -0.00038 0.00008 -0.00281
Sm7 0.00615 -0.00525 0.00864
Sm8 -0.00044 -0.00212 -0.00095
Au1 0.00007 0.00001 0.00109
Au2 -0.00170 0.00148 -0.00014
Au3 -0.00118 0.00022 -0.00009
Au4 0.00103 -0.00053 0.00051
Au5 0.00138 0.00256 0.00640
Au6 0.00160 0.00074 0.00425

Br7 moved by 0.00131 0.00015 -0.01494; energy -197947.486942
Br1 0.00088 0.00015 -0.00149
Br2 0.00045 -0.00062 -0.00217
Br3 -0.00078 -0.00002 0.00106
Br4 0.00111 0.00339 -0.00640
Br5 0.00006 0.00033 -0.00038
Br6 0.00042 -0.00035 0.00139
Br7 0.00626 -0.00193 0.04654
Br8 -0.00054 0.00032 -0.00208
Br9 0.00030 -0.00032 0.00107
Br10 0.00117 0.00042 0.00055
Br11 0.00122 -0.00023 -0.00031
Br12 -0.00195 0.00037 0.00220
Br13 -0.00027 0.00025 -0.00098
Br14 0.00508 -0.00703 -0.00361
Br15 -0.00148 0.00462 -0.00366
Br16 -0.00092 0.00113 -0.00249
Br17 0.00004 -0.00072 -0.00114
Br18 0.00039 0.00093 -0.00140
Br19 -0.00083 0.00090 -0.00097
Br20 0.00617 0.00528 -0.00216
Br21 -0.00225 -0.00435 -0.00275
Br22 -0.00090 -0.00035 -0.00183
Sm1 0.00030 0.00011 0.00453
Sm2 0.00028 0.00038 0.00200
Sm3 -0.00201 0.00150 -0.00067
Sm4 0.00163 -0.00164 0.00433
Sm5 -0.00618 -0.00288 -0.01134
Sm6 -0.00093 -0.00247 0.00147
Sm7 -0.00539 0.00495 -0.01287
Sm8 -0.00013 0.00214 0.00528
Au1 0.00156 -0.00024 -0.00116
Au2 -0.00100 -0.00049 -0.00181
Au3 -0.00049 0.00002 0.00017
Au4 0.00166 -0.00046 0.00143
Au5 -0.00038 -0.00307 -0.00578
Au6 -0.00255 -0.00006 -0.00458

Br9 moved by 0.01492 0.00154 -0.00010; energy -197947.486828
Br1 -0.00006 0.00020 0.00019
Br2 0.00005 -0.00054 0.00004
Br3 -0.00078 0.00164 -0.00241
Br4 0.00159 -0.00074 -0.00130
Br5 0.00063 -0.00002 0.00078
Br6 0.00026 -0.00015 0.00033
Br7 0.01200 -0.00178 -0.00079
Br8 0.00002 0.00049 0.00034
Br9 -0.05799 -0.01794 -0.00828
Br10 0.00299 0.00255 0.00372
Br11 0.00076 -0.00054 0.00003
Br12 -0.00205 0.00107 0.00032
Br13 -0.00061 0.00035 -0.00015
Br14 0.00595 0.00542 0.00756
Br15 0.00094 -0.00086 0.00054
Br16 -0.00043 0.00103 -0.00088
Br17 0.00007 0.00052 0.00043
Br18 -0.00009 -0.00015 0.00028
Br19 -0.00105 0.00086 -0.00018
Br20 0.00172 -0.00424 0.00394
Br21 0.00550 -0.00251 -0.00610
Br22 -0.00021 -0.00009 -0.00005
Sm1 0.00066 0.00014 0.00004
Sm2 -0.00034 -0.00019 -0.00141
Sm3 -0.00223 0.00180 -0.00142
Sm4 0.00187 -0.00168 0.00031
Sm5 0.00919 -0.00411 -0.00249
Sm6 -0.00281 -0.00040 -0.00050
Sm7 0.02080 0.01202 -0.01173
Sm8 -0.00148 -0.00027 0.00333
Au1 0.00879 0.01212 0.01787
Au2 -0.00169 0.00034 -0.00061
Au3 -0.00290 -0.00305 0.00015
Au4 0.00009 -0.00127 0.00059
Au5 0.00025 -0.00030 -0.00013
Au6 0.00059 0.00030 -0.00235

Br9 moved by -0.01492 -0.00154 0.00010; energy -197947.486845
Br1 0.00006 0.00013 -0.00025
Br2 0.00021 -0.00052 -0.00072
Br3 0.00013 -0.00110 0.00298
Br4 -0.00094 0.00017 0.00078
Br5 0.00049 0.00040 0.00092
Br6 -0.00138 -0.00024 -0.00204
Br7 -0.01192 0.00071 -0.00094
Br8 -0.00040 0.00064 0.00139
Br9 0.05812 0.01781 0.00493
Br10 -0.00170 -0.00195 -0.00125
Br11 0.00052 0.00034 0.00057
Br12 0.00077 -0.00085 -0.00092
Br13 -0.00043 0.00041 -0.00031
Br14 -0.00487 -0.00512 -0.00692
Br15 0.00116 -0.00080 -0.00010
Br16 -0.00063 0.00107 -0.00115
Br17 -0.00032 0.00054 0.00024
Br18 0.00009 -0.00018 -0.00022
Br19 -0.00104 0.00080 -0.00025
Br20 -0.00061 0.00214 -0.00190
Br21 -0.00440 0.00169 0.00639
Br22 -0.00098 -0.00036 -0.00080
Sm1 0.00074 -0.00004 0.00082
Sm2 -0.00109 0.00008 0.00054
Sm3 -0.00171 0.00141 -0.00003
Sm4 0.00207 -0.00151 0.00114
Sm5 -0.00802 0.00686 0.00408
Sm6 0.00152 -0.00201 -0.00091
Sm7 -0.02107 -0.01292 0.00814
Sm8 0.00092 0.00032 0.00096
Au1 -0.00725 -0.01226 -0.01765
Au2 -0.00099 0.00063 -0.00135
Au3 0.00117 0.00337 -0.00001
Au4 0.00263 0.00032 0.00133
Au5 0.00077 -0.00037 0.00056
Au6 -0.00161 0.00040 0.00193

Br9 moved by 0.00122 0.01495 0.00009; energy -197947.486823
Br1 -0.00006 0.00013 0.00019
Br2 0.00007 -0.00037 -0.00006
Br3 0.00005 0.00256 0.00010
Br4 0.00220 -0.00117 -0.00245
Br5 0.00065 -0.00003 0.00082
Br6 -0.00063 0.00193 -0.00139
Br7 0.00090 -0.00213 -0.00091
Br8 -0.00007 0.00065 0.00071
Br9 -0.01690 -0.05913 -0.03662
Br10 0.00283 0.00317 0.00408
Br11 0.00034 -0.00096 -0.00016
Br12 0.00064 0.00794 -0.00075
Br13 -0.00063 0.00039 -0.00014
Br14 0.00739 0.00495 0.00786
Br15 0.00092 -0.00089 0.00035
Br16 -0.00048 0.00099 -0.00087
Br17 -0.00016 0.00058 0.00085
Br18 -0.00018 -0.00016 0.00016
Br19 -0.00104 0.00083 -0.00016
Br20 -0.00506 0.00463 -0.00537
Br21 -0.00124 -0.00084 0.00185
Br22 -0.00019 -0.00002 0.00000
Sm1 0.00064 0.00027 -0.00007
Sm2 -0.00061 0.00165 -0.00094
Sm3 -0.00195 -0.00036 -0.00105
Sm4 0.00201 -0.00183 0.00024
Sm5 -0.01005 0.01383 0.00423
Sm6 -0.00265 0.00053 -0.00101
Sm7 0.00943 0.01010 -0.00751
Sm8 -0.00077 -0.00077 0.00344
Au1 0.01552 0.01927 0.03529
Au2 -0.00130 -0.00011 -0.00096
Au3 -0.00004 -0.00492 0.00145
Au4 0.00121 -0.00017 -0.00205
Au5 0.00028 -0.00075 0.00074
Au6 -0.00107 0.00022 0.00012

Br9 moved by -0.00122 -0.01495 -0.00009; energy -197947.486841
Br1 0.00006 0.00020 -0.00025
Br2 0.00019 -0.00069 -0.00062
Br3 -0.00070 -0.00200 0.00046
Br4 -0.00159 0.00061 0.00193
Br5 0.00047 0.00041 0.00089
Br6 -0.00050 -0.00230 -0.00034
Br7 -0.00044 0.00100 -0.00083
Br8 -0.00030 0.00047 0.00101
Br9 0.01682 0.05841 0.03261
Br10 -0.00154 -0.00256 -0.00160
Br11 0.00095 0.00076 0.00076
Br12 -0.00198 -0.00793 0.00019
Br13 -0.00040 0.00037 -0.00032
Br14 -0.00636 -0.00458 -0.00720
Br15 0.00116 -0.00077 0.00009
Br16 -0.00058 0.00112 -0.00116
Br17 -0.00010 0.00047 -0.00018
Br18 0.00018 -0.00017 -0.00010
Br19 -0.00105 0.00083 -0.00028
Br20 0.00603 -0.00669 0.00728
Br21 0.00224 0.00011 -0.00136
Br22 -0.00100 -0.00043 -0.00085
Sm1 0.00076 -0.00017 0.00094
Sm2 -0.00079 -0.00177 0.00007
Sm3 -0.00198 0.00357 -0.00039
Sm4 0.00192 -0.00136 0.00121
Sm5 0.01076 -0.01064 -0.00249
Sm6 0.00135 -0.00293 -0.00039
Sm7 -0.00949 -0.01064 0.00365
Sm8 0.00020 0.00083 0.00085
Au1 -0.01354 -0.01958 -0.03449
Au2 -0.00138 0.00107 -0.00100
Au3 -0.00164 0.00519 -0.00127
Au4 0.00149 -0.00077 0.00401
Au5 0.00074 0.00007 -0.00028
Au6 0.00005 0.00046 -0.00056

Br9 moved by -0.00131 -0.00015 0.01494; energy -197947.486355
Br1 -0.00028 0.00019 0.00058
Br2 -0.00017 -0.00051 0.00073
Br3 0.00003 0.00006 -0.00017
Br4 0.00072 0.00007 -0.00016
Br5 0.00046 -0.00022 0.00160
Br6 -0.00127 -0.00023 -0.00297
Br7 -0.00019 -0.00038 -0.00312
Br8 -0.00024 0.00089 0.00160
Br9 0.00000 -0.03302 -0.12503
Br10 0.00269 0.00275 0.00461
Br11 0.00138 -0.00052 0.00097
Br12 0.00005 -0.00003 -0.00161
Br13 -0.00072 0.00041 0.00018
Br14 0.00827 0.00640 0.00710
Br15 0.00142 -0.00054 -0.00001
Br16 -0.00031 0.00099 -0.00026
Br17 -0.00060 0.00040 0.00166
Br18 -0.00013 -0.00001 0.00099
Br19 -0.00115 0.00082 0.00011
Br20 0.00598 -0.00773 0.00575
Br21 -0.00690 0.00181 0.00725
Br22 -0.00006 -0.00003 0.00062
Sm1 0.00075 0.00015 -0.00172
Sm2 -0.00073 0.00060 -0.00114
Sm3 -0.00277 0.00112 -0.00061
Sm4 0.00212 -0.00173 -0.00144
Sm5 -0.01164 0.01338 0.01031
Sm6 -0.00247 -0.00046 -0.00175
Sm7 -0.01708 -0.01379 0.01426
Sm8 -0.00068 -0.00006 0.00252
Au1 0.02671 0.03554 0.07101
Au2 -0.00157 0.00095 -0.00027
Au3 0.00125 -0.00232 -0.00211
Au4 -0.00125 -0.00395 0.00767
Au5 0.00060 -0.00056 -0.00057
Au6 -0.00222 -0.00043 0.00342

Br9 moved by 0.00131 0.00015 -0.01494; energy -197947.486391
Br1 0.00028 0.00014 -0.00064
Br2 0.00043 -0.00055 -0.00142
Br3 -0.00068 0.00050 0.00071
Br4 -0.00007 -0.00065 -0.00037
Br5 0.00065 0.00059 0.00010
Br6 0.00015 -0.00016 0.00128
Br7 0.00062 -0.00074 0.00142
Br8 -0.00015 0.00024 0.00011
Br9 -0.00227 0.03076 0.11912
Br10 -0.00137 -0.00212 -0.00207
Br11 -0.00010 0.00032 -0.00038
Br12 -0.00133 0.00024 0.00103
Br13 -0.00031 0.00035 -0.00064
Br14 -0.00727 -0.00611 -0.00635
Br15 0.00066 -0.00113 0.00045
Br16 -0.00075 0.00112 -0.00179
Br17 0.00036 0.00066 -0.00101
Br18 0.00014 -0.00033 -0.00094
Br19 -0.00094 0.00084 -0.00055
Br20 -0.00502 0.00576 -0.00377
Br21 0.00822 -0.00264 -0.00702
Br22 -0.00114 -0.00042 -0.00148
Sm1 0.00065 -0.00005 0.00262
Sm2 -0.00069 -0.00073 0.00027
Sm3 -0.00116 0.00210 -0.00084
Sm4 0.00181 -0.00147 0.00292
Sm5 0.01276 -0.01076 -0.00906
Sm6 0.00119 -0.00194 0.00038
Sm7 0.01715 0.01331 -0.01846
Sm8 0.00012 0.00011 0.00181
Au1 -0.02338 -0.03384 -0.06772
Au2 -0.00112 0.00001 -0.00170
Au3 -0.00287 0.00271 0.00226
Au4 0.00391 0.00288 -0.00552
Au5 0.00043 -0.00012 0.00099
Au6 0.00110 0.00110 -0.00373

Br11 moved by 0.01492 0.00154 -0.00010; energy -197947.486762
Br1 0.00025 0.00016 -0.00003
Br2 0.00008 -0.00052 -0.00014
Br3 -0.00001 0.00017 -0.00074
Br4 0.00509 -0.00035 -0.00851
Br5 0.01210 -0.00046 0.00147
Br6 -0.00010 0.00044 -0.00091
Br7 0.00048 -0.00097 -0.00141
Br8 0.00158 0.00193 0.00232
Br9 -0.00052 -0.00071 -0.00055
Br10 -0.00089 0.00256 0.00182
Br11 -0.06957 -0.00859 0.01924
Br12 0.00000 0.00079 0.00022
Br13 -0.00052 0.00034 0.00014
Br14 0.00075 0.00020 0.00066
Br15 0.00102 -0.00081 0.00031
Br16 0.00205 0.00373 0.00276
Br17 -0.00017 0.00051 0.00055
Br18 -0.00004 -0.00014 0.00036
Br19 0.00188 -0.00045 -0.00312
Br20 0.00066 -0.00105 0.00114
Br21 0.00047 -0.00038 0.00027
Br22 0.00096 -0.00269 0.00277
Sm1 -0.00008 0.00042 -0.00032
Sm2 -0.00080 0.00007 -0.00061
Sm3 -0.00200 0.00148 -0.00112
Sm4 0.00149 -0.00184 -0.00057
Sm5 -0.00025 0.00100 0.00132
Sm6 0.02718 0.01851 -0.00865
Sm7 -0.00339 0.00002 -0.00163
Sm8 0.01981 -0.01413 -0.00600
Au1 0.00132 -0.00044 0.00015
Au2 -0.00185 0.00036 0.00007
Au3 -0.00171 0.00065 0.00006
Au4 0.00412 -0.00069 0.00176
Au5 0.00087 -0.00046 -0.00213
Au6 -0.00028 0.00136 -0.00095

Br11 moved by -0.01492 -0.00154 0.00010; energy -197947.486755
Br1 -0.00025 0.00017 -0.00003
Br2 0.00017 -0.00054 -0.00054
Br3 -0.00065 0.00040 0.00130
Br4 -0.00443 -0.00022 0.00790
Br5 -0.01074 0.00079 0.00024
Br6 -0.00102 -0.00082 -0.00080
Br7 -0.00011 -0.00016 -0.00032
Br8 -0.00195 -0.00078 -0.00058
Br9 -0.00077 0.00010 -0.00194
Br10 0.00219 -0.00194 0.00067
Br11 0.06910 0.00761 -0.01780
Br12 -0.00129 -0.00059 -0.00082
Br13 -0.00053 0.00042 -0.00060
Br14 0.00044 0.00025 0.00018
Br15 0.00107 -0.00084 0.00012
Br16 -0.00310 -0.00158 -0.00474
Br17 -0.00009 0.00055 0.00012
Br18 0.00004 -0.00020 -0.00031
Br19 -0.00401 0.00214 0.00277
Br20 0.00040 -0.00105 0.00089
Br21 0.00057 -0.00038 0.00019
Br22 -0.00219 0.00224 -0.00361
Sm1 0.00151 -0.00033 0.00118
Sm2 -0.00060 -0.00017 -0.00024
Sm3 -0.00193 0.00171 -0.00032
Sm4 0.00247 -0.00134 0.00201
Sm5 0.00155 0.00139 0.00009
Sm6 -0.02728 -0.01945 0.00673
Sm7 0.00397 -0.00007 -0.00270
Sm8 -0.02005 0.01349 0.00993
Au1 0.00034 0.00020 -0.00022
Au2 -0.00082 0.00062 -0.00202
Au3 0.00005 -0.00045 0.00003
Au4 -0.00147 -0.00031 0.00018
Au5 0.00015 -0.00019 0.00254
Au6 -0.00075 -0.00067 0.00051

Br11 moved by 0.00122 0.01495 0.00009; energy -197947.486854
Br1 0.00004 0.00018 0.00026
Br2 -0.00003 -0.00049 -0.00045
Br3 -0.00235 0.00067 0.00226
Br4 0.00209 -0.00164 -0.00195
Br5 0.00114 -0.00179 0.00041
Br6 -0.00032 0.00022 -0.00091
Br7 0.00019 -0.00075 -0.00078
Br8 0.00117 0.00442 0.00084
Br9 -0.00100 -0.00117 -0.00164
Br10 0.00068 0.00826 0.00124
Br11 -0.00824 -0.05708 -0.00167
Br12 0.00006 0.00058 0.00063
Br13 -0.00051 0.00042 -0.00009
Br14 0.00058 0.00017 0.00047
Br15 0.00100 -0.00082 0.00027
Br16 0.00372 0.00390 0.00352
Br17 -0.00014 0.00043 0.00042
Br18 0.00000 0.00002 0.00012
Br19 -0.00216 0.00086 0.00099
Br20 0.00059 -0.00103 0.00108
Br21 0.00053 -0.00038 0.00025
Br22 -0.00459 0.00327 -0.00550
Sm1 0.00059 -0.00218 0.00025
Sm2 -0.00063 -0.00012 -0.00062
Sm3 -0.00202 0.00166 -0.00086
Sm4 0.00212 0.00045 0.00069
Sm5 0.00046 0.00003 0.00124
Sm6 0.01805 0.01583 -0.00557
Sm7 -0.00083 0.00020 -0.00216
Sm8 -0.01208 0.01766 0.00894
Au1 0.00126 0.00106 -0.00075
Au2 -0.00122 0.00276 0.00243
Au3 -0.00226 0.00319 -0.00289
Au4 0.00313 0.00009 0.00198
Au5 0.00086 0.00051 -0.00046
Au6 0.00015 0.00063 -0.00200

Br11 moved by -0.00122 -0.01495 -0.00009; energy -197947.486850
Br1 -0.00004 0.00016 -0.00032
Br2 0.00029 -0.00057 -0.00022
Br3 0.00174 -0.00007 -0.00176
Br4 -0.00150 0.00107 0.00149
Br5 -0.00008 0.00217 0.00131
Br6 -0.00079 -0.00058 -0.00080
Br7 0.00019 -0.00039 -0.00095
Br8 -0.00153 -0.00328 0.00091
Br9 -0.00031 0.00055 -0.00085
Br10 0.00064 -0.00782 0.00125
Br11 0.00735 0.05694 0.00309
Br12 -0.00135 -0.00036 -0.00123
Br13 -0.00053 0.00035 -0.00037
Br14 0.00060 0.00028 0.00037
Br15 0.00109 -0.00084 0.00016
Br16 -0.00470 -0.00177 -0.00546
Br17 -0.00011 0.00063 0.00026
Br18 0.00001 -0.00035 -0.00006
Br19 0.00009 0.00077 -0.00143
Br20 0.00047 -0.00107 0.00094
Br21 0.00051 -0.00038 0.00021
Br22 0.00346 -0.00374 0.00474
Sm1 0.00081 0.00229 0.00060
Sm2 -0.00078 0.00002 -0.00023
Sm3 -0.00191 0.00154 -0.00058
Sm4 0.00181 -0.00364 0.00077
Sm5 0.00086 0.00236 0.00019
Sm6 -0.01813 -0.01727 0.00380
Sm7 0.00140 -0.00026 -0.00216
Sm8 0.01238 -0.01854 -0.00518
Au1 0.00041 -0.00127 0.00065
Au2 -0.00146 -0.00182 -0.00440
Au3 0.00059 -0.00288 0.00291
Au4 -0.00045 -0.00106 -0.00004
Au5 0.00017 -0.00118 0.00089
Au6 -0.00118 0.00003 0.00153

Br11 moved by -0.00131 -0.00015 0.01494; energy -197947.486867
Br1 -0.00031 0.00010 0.00098
Br2 0.00008 -0.00044 0.00048
Br3 -0.00002 0.00040 0.00016
Br4 -0.00841 -0.00128 0.00998
Br5 0.00071 0.00013 -0.00093
Br6 -0.00016 0.00058 -0.00023
Br7 0.00028 -0.00115 -0.00020
Br8 -0.00167 0.00014 -0.00188
Br9 -0.00087 -0.00072 -0.00065
Br10 0.00145 -0.00041 -0.00008
Br11 0.02514 -0.00277 -0.05433
Br12 -0.00027 0.00093 0.00054
Br13 -0.00011 0.00051 -0.00054
Br14 0.00086 0.00019 0.00121
Br15 0.00094 -0.00081 0.00061
Br16 0.00377 0.00454 0.00221
Br17 -0.00033 0.00054 0.00088
Br18 -0.00022 -0.00014 0.00085
Br19 -0.00471 0.00231 0.00341
Br20 0.00071 -0.00104 0.00172
Br21 0.00041 -0.00038 0.00053
Br22 0.00399 -0.00500 0.00412
Sm1 -0.00016 -0.00045 0.00080
Sm2 -0.00053 0.00000 -0.00228
Sm3 -0.00188 0.00153 -0.00255
Sm4 0.00151 -0.00111 -0.00004
Sm5 0.00037 0.00077 0.00041
Sm6 -0.01421 -0.01239 0.01052
Sm7 0.00086 -0.00006 -0.00323
Sm8 -0.01471 0.01502 0.01498
Au1 0.00065 -0.00062 0.00046
Au2 -0.00157 0.00194 0.00102
Au3 -0.00067 -0.00184 0.00143
Au4 0.00803 -0.00016 0.01025
Au5 0.00063 0.00046 -0.00032
Au6 0.00040 0.00069 -0.00031

Br11 moved by 0.00131 0.00015 -0.01494; energy -197947.486849
Br1 0.00030 0.00023 -0.00103
Br2 0.00018 -0.00061 -0.00114
Br3 -0.00064 0.00017 0.00039
Br4 0.00935 0.00073 -0.01085
Br5 0.00035 0.00026 0.00261
Br6 -0.00096 -0.00096 -0.00147
Br7 0.00010 0.00003 -0.00151
Br8 0.00129 0.00097 0.00360
Br9 -0.00041 0.00011 -0.00183
Br10 -0.00015 0.00103 0.00255
Br11 -0.02414 0.00283 0.05523
Br12 -0.00103 -0.00073 -0.00114
Br13 -0.00092 0.00026 0.00007
Br14 0.00033 0.00026 -0.00036
Br15 0.00114 -0.00085 -0.00018
Br16 -0.00474 -0.00236 -0.00418
Br17 0.00007 0.00052 -0.00020
Br18 0.00022 -0.00019 -0.00079
Br19 0.00248 -0.00060 -0.00371
Br20 0.00035 -0.00107 0.00031
Br21 0.00063 -0.00038 -0.00007
Br22 -0.00508 0.00444 -0.00489
Sm1 0.00156 0.00054 0.00008
Sm2 -0.00087 -0.00011 0.00141
Sm3 -0.00205 0.00167 0.00109
Sm4 0.00243 -0.00207 0.00150
Sm5 0.00093 0.00164 0.00096
Sm6 0.01298 0.01011 -0.01176
Sm7 -0.00034 -0.00001 -0.00112
Sm8 0.01442 -0.01535 -0.01064
Au1 0.00101 0.00041 -0.00057
Au2 -0.00111 -0.00101 -0.00302
Au3 -0.00100 0.00210 -0.00135
Au4 -0.00564 -0.00086 -0.00863
Au5 0.00040 -0.00113 0.00076
Au6 -0.00145 -0.00001 -0.00011

Br13 moved by 0.01492 0.00154 -0.00010; energy -197947.486667
Br1 -0.00035 0.00051 -0.00187
Br2 0.00617 -0.00158 -0.01232
Br3 -0.00029 0.00030 0.00018
Br4 0.00034 -0.00021 -0.00042
Br5 0.00085 -0.00092 0.00262
Br6 -0.00056 -0.00014 -0.00107
Br7 0.00022 -0.00062 -0.00110
Br8 0.00173 0.00237 0.00415
Br9 -0.00073 -0.00041 -0.00146
Br10 0.00563 -0.00188 -0.00579
Br11 0.00065 -0.00009 0.00072
Br12 -0.00070 0.00012 -0.00042
Br13 -0.08195 0.00352 0.03053
Br14 0.00073 -0.00001 0.00002
Br15 0.00121 -0.00077 0.00003
Br16 0.00094 0.00195 0.00181
Br17 0.00001 0.00061 0.00005
Br18 0.00247 -0.00109 0.00092
Br19 -0.00375 0.00304 0.00075
Br20 0.00067 -0.00091 0.00078
Br21 0.00058 -0.00044 0.00014
Br22 0.01053 -0.00156 0.00092
Sm1 0.03173 0.01769 -0.00932
Sm2 -0.00118 0.00050 -0.00039
Sm3 -0.00330 0.00121 -0.00073
Sm4 0.02868 -0.02141 -0.00856
Sm5 0.00071 0.00117 0.00123
Sm6 -0.00103 -0.00072 -0.00147
Sm7 0.00033 -0.00008 -0.00174
Sm8 -0.00080 -0.00051 0.00168
Au1 0.00072 0.00000 0.00007
Au2 -0.00128 0.00049 -0.00101
Au3 -0.00035 0.00029 0.00028
Au4 0.00131 -0.00051 0.00094
Au5 0.00055 -0.00026 0.00013
Au6 -0.00045 0.00034 -0.00027

Br13 moved by -0.01492 -0.00154 0.00010; energy -197947.486671
Br1 0.00036 -0.00020 0.00183
Br2 -0.00587 0.00054 0.01178
Br3 -0.00036 0.00027 0.00036
Br4 0.00032 -0.00036 -0.00011
Br5 0.00030 0.00128 -0.00089
Br6 -0.00055 -0.00024 -0.00063
Br7 0.00016 -0.00050 -0.00063
Br8 -0.00212 -0.00128 -0.00246
Br9 -0.00056 -0.00020 -0.00103
Br10 -0.00426 0.00244 0.00811
Br11 0.00065 -0.00011 -0.00012
Br12 -0.00059 0.00008 -0.00018
Br13 0.08284 -0.00215 -0.03178
Br14 0.00046 0.00045 0.00082
Br15 0.00088 -0.00088 0.00040
Br16 -0.00201 0.00012 -0.00385
Br17 -0.00025 0.00044 0.00061
Br18 -0.00242 0.00074 -0.00080
Br19 0.00165 -0.00138 -0.00119
Br20 0.00039 -0.00119 0.00125
Br21 0.00046 -0.00032 0.00032
Br22 -0.01198 0.00117 -0.00178
Sm1 -0.03171 -0.01903 0.01074
Sm2 -0.00022 -0.00059 -0.00048
Sm3 -0.00065 0.00198 -0.00070
Sm4 -0.02517 0.01912 0.01028
Sm5 0.00060 0.00123 0.00017
Sm6 -0.00031 -0.00166 0.00006
Sm7 0.00025 0.00003 -0.00256
Sm8 0.00020 0.00055 0.00261
Au1 0.00095 -0.00023 -0.00015
Au2 -0.00140 0.00048 -0.00095
Au3 -0.00130 -0.00006 -0.00020
Au4 0.00138 -0.00046 0.00102
Au5 0.00047 -0.00041 0.00030
Au6 -0.00057 0.00034 -0.00015

Br13 moved by 0.00122 0.01495 0.00009; energy -197947.486931
Br1 0.00030 0.00347 0.00012
Br2 0.00004 -0.00540 -0.00080
Br3 -0.00034 0.00025 0.00024
Br4 0.00019 -0.00023 -0.00058
Br5 -0.00289 0.00315 -0.00379
Br6 -0.00055 -0.00019 -0.00085
Br7 0.00019 -0.00055 -0.00075
Br8 0.00338 0.00300 0.00534
Br9 -0.00068 -0.00030 -0.00123
Br10 -0.00105 -0.00015 0.00277
Br11 0.00060 -0.00006 0.00045
Br12 -0.00065 0.00010 -0.00031
Br13 0.00185 -0.04756 -0.00299
Br14 0.00070 0.00014 0.00027
Br15 0.00110 -0.00082 -0.00013
Br16 -0.00015 0.00695 -0.00125
Br17 -0.00162 0.00014 0.00210
Br18 0.00071 -0.00078 -0.00202
Br19 -0.00014 0.01221 -0.00014
Br20 0.00044 -0.00107 0.00118
Br21 0.00046 -0.00035 0.00065
Br22 -0.00050 -0.00387 -0.00044
Sm1 0.01348 0.01307 -0.00537
Sm2 -0.00067 -0.00108 -0.00053
Sm3 -0.00219 0.00254 -0.00086
Sm4 -0.01235 0.01782 0.00855
Sm5 0.00072 0.00125 0.00067
Sm6 -0.00058 -0.00317 -0.00048
Sm7 0.00024 -0.00014 -0.00214
Sm8 -0.00008 0.00173 0.00228
Au1 0.00083 -0.00016 -0.00002
Au2 -0.00135 0.00049 -0.00101
Au3 -0.00089 0.00008 -0.00002
Au4 0.00132 -0.00048 0.00105
Au5 0.00053 -0.00030 0.00038
Au6 -0.00040 0.00025 -0.00032

Br13 moved by -0.00122 -0.01495 -0.00009; energy -197947.486922
Br1 -0.00031 -0.00314 -0.00016
Br2 0.00035 0.00434 -0.00001
Br3 -0.00031 0.00031 0.00031
Br4 0.00046 -0.00034 0.00004
Br5 0.00397 -0.00276 0.00543
Br6 -0.00057 -0.00019 -0.00085
Br7 0.00019 -0.00058 -0.00098
Br8 -0.00381 -0.00189 -0.00369
Br9 -0.00061 -0.00031 -0.00125
Br10 0.00231 0.00080 -0.00023
Br11 0.00069 -0.00014 0.00015
Br12 -0.00064 0.00010 -0.00029
Br13 -0.00059 0.04803 0.00199
Br14 0.00049 0.00031 0.00057
Br15 0.00099 -0.00084 0.00057
Br16 -0.00093 -0.00485 -0.00081
Br17 0.00132 0.00091 -0.00139
Br18 -0.00075 0.00047 0.00210
Br19 -0.00200 -0.01055 -0.00029
Br20 0.00062 -0.00103 0.00084
Br21 0.00058 -0.00041 -0.00019
Br22 -0.00061 0.00341 -0.00042
Sm1 -0.01320 -0.01389 0.00658
Sm2 -0.00073 0.00097 -0.00035
Sm3 -0.00177 0.00067 -0.00059
Sm4 0.01520 -0.01984 -0.00669
Sm5 0.00059 0.00114 0.00073
Sm6 -0.00073 0.00077 -0.00091
Sm7 0.00034 0.00008 -0.00216
Sm8 -0.00048 -0.00166 0.00201
Au1 0.00084 -0.00008 -0.00005
Au2 -0.00134 0.00048 -0.00095
Au3 -0.00078 0.00015 0.00009
Au4 0.00136 -0.00049 0.00091
Au5 0.00049 -0.00037 0.00005
Au6 -0.00063 0.00042 -0.00010

Br13 moved by -0.00131 -0.00015 0.01494; energy -197947.486892
Br1 -0.00007 0.00014 -0.00027
Br2 -0.01772 0.00056 0.01959
Br3 -0.00038 0.00027 0.00056
Br4 0.00038 -0.00033 0.00026
Br5 0.00382 -0.00335 0.00408
Br6 -0.00041 -0.00024 -0.00021
Br7 0.00022 -0.00050 -0.00009
Br8 0.00309 0.00341 0.00383
Br9 -0.00056 -0.00021 -0.00081
Br10 -0.00608 0.00254 0.00833
Br11 0.00100 0.00001 -0.00001
Br12 -0.00060 0.00011 0.00002
Br13 0.03831 -0.00458 -0.04880
Br14 0.00067 0.00080 0.00110
Br15 0.00089 -0.00119 0.00022
Br16 -0.00200 0.00121 -0.00358
Br17 0.00003 0.00064 0.00013
Br18 0.00124 -0.00066 0.00037
Br19 0.00011 0.00065 -0.00088
Br20 0.00055 -0.00149 0.00177
Br21 0.00038 0.00006 0.00033
Br22 0.00015 -0.00028 -0.00155
Sm1 -0.01142 -0.00774 0.01029
Sm2 -0.00058 -0.00011 -0.00081
Sm3 0.00067 0.00136 -0.00236
Sm4 -0.00972 0.00908 0.01091
Sm5 0.00055 0.00144 -0.00081
Sm6 -0.00176 -0.00134 0.00001
Sm7 0.00019 -0.00016 -0.00341
Sm8 -0.00097 0.00039 0.00148
Au1 0.00083 -0.00027 -0.00027
Au2 -0.00137 0.00056 -0.00100
Au3 -0.00088 -0.00007 -0.00004
Au4 0.00139 -0.00038 0.00105
Au5 0.00049 -0.00046 0.00053
Au6 -0.00039 0.00015 0.00003

Br13 moved by 0.00131 0.00015 -0.01494; energy -197947.486898
Br1 0.00007 0.00020 0.00019
Br2 0.01744 -0.00159 -0.01967
Br3 -0.00027 0.00030 -0.00002
Br4 0.00027 -0.00024 -0.00081
Br5 -0.00277 0.00381 -0.00244
Br6 -0.00071 -0.00013 -0.00150
Br7 0.00016 -0.00063 -0.00164
Br8 -0.00354 -0.00235 -0.00216
Br9 -0.00073 -0.00040 -0.00168
Br10 0.00763 -0.00201 -0.00607
Br11 0.00029 -0.00021 0.00061
Br12 -0.00069 0.00009 -0.00062
Br13 -0.03890 0.00537 0.04836
Br14 0.00051 -0.00034 -0.00026
Br15 0.00119 -0.00047 0.00021
Br16 0.00095 0.00090 0.00156
Br17 -0.00027 0.00041 0.00053
Br18 -0.00120 0.00032 -0.00032
Br19 -0.00221 0.00100 0.00047
Br20 0.00051 -0.00062 0.00025
Br21 0.00066 -0.00081 0.00012
Br22 -0.00126 -0.00017 0.00073
Sm1 0.01272 0.00773 -0.00956
Sm2 -0.00082 0.00000 -0.00002
Sm3 -0.00457 0.00184 0.00093
Sm4 0.01358 -0.01216 -0.00961
Sm5 0.00076 0.00096 0.00222
Sm6 0.00046 -0.00104 -0.00143
Sm7 0.00038 0.00011 -0.00088
Sm8 0.00040 -0.00034 0.00281
Au1 0.00084 0.00003 0.00020
Au2 -0.00132 0.00042 -0.00096
Au3 -0.00078 0.00031 0.00011
Au4 0.00130 -0.00059 0.00090
Au5 0.00053 -0.00022 -0.00011
Au6 -0.00064 0.00053 -0.00046

Br14 moved by 0.01492 0.00154 -0.00010; energy -197947.486722
Br1 -0.00045 0.00312 -0.00381
Br2 -0.00129 -0.00199 -0.00189
Br3 -0.00046 0.00024 0.00030
Br4 0.00020 -0.00028 -0.00018
Br5 0.00063 0.00016 0.00120
Br6 0.00226 0.00420 -0.00695
Br7 0.00125 -0.00347 -0.00453
Br8 -0.00016 0.00058 0.00117
Br9 0.00465 0.00658 0.00775
Br10 0.00101 0.00070 0.00184
Br11 0.00080 -0.00013 0.00057
Br12 0.00107 -0.00371 0.00385
Br13 -0.00041 0.00047 -0.00008
Br14 -0.07487 -0.00813 -0.02195
Br15 0.00261 0.00045 -0.00125
Br16 -0.00064 0.00103 -0.00053
Br17 0.00079 -0.00003 0.00384
Br18 -0.00107 0.00070 0.00282
Br19 -0.00085 0.00070 -0.00026
Br20 -0.00092 0.00021 -0.00027
Br21 0.01161 -0.00160 0.00188
Br22 -0.00068 -0.00010 0.00000
Sm1 0.00171 -0.00031 -0.00012
Sm2 0.01986 -0.01664 0.01026
Sm3 0.02763 0.01971 0.01415
Sm4 0.00271 -0.00147 0.00012
Sm5 0.00283 0.00059 0.00123
Sm6 -0.00102 -0.00109 -0.00143
Sm7 0.00199 0.00009 -0.00743
Sm8 -0.00055 0.00007 0.00160
Au1 0.00054 -0.00020 -0.00176
Au2 -0.00151 0.00030 -0.00114
Au3 -0.00082 -0.00049 0.00002
Au4 0.00155 -0.00039 0.00093
Au5 0.00040 -0.00027 0.00027
Au6 -0.00038 0.00038 -0.00019

Br14 moved by -0.01492 -0.00154 0.00010; energy -197947.486697
Br1 0.00043 -0.00279 0.00374
Br2 0.00154 0.00096 0.00125
Br3 -0.00020 0.00034 0.00023
Br4 0.00045 -0.00029 -0.00037
Br5 0.00049 0.00022 0.00050
Br6 -0.00343 -0.00464 0.00533
Br7 -0.00085 0.00233 0.00278
Br8 -0.00021 0.00055 0.00055
Br9 -0.00587 -0.00705 -0.01003
Br10 0.00029 -0.00008 0.00066
Br11 0.00049 -0.00007 0.00003
Br12 -0.00237 0.00387 -0.00440
Br13 -0.00062 0.00029 -0.00037
Br14 0.07741 0.00913 0.02357
Br15 -0.00052 -0.00214 0.00168
Br16 -0.00042 0.00107 -0.00150
Br17 -0.00105 0.00110 -0.00318
Br18 0.00107 -0.00106 -0.00279
Br19 -0.00124 0.00095 -0.00017
Br20 0.00198 -0.00230 0.00230
Br21 -0.01088 0.00090 -0.00148
Br22 -0.00051 -0.00035 -0.00085
Sm1 -0.00032 0.00041 0.00099
Sm2 -0.02140 0.01715 -0.01140
Sm3 -0.03256 -0.01776 -0.01637
Sm4 0.00123 -0.00172 0.00133
Sm5 -0.00147 0.00181 0.00019
Sm6 -0.00030 -0.00130 0.00003
Sm7 -0.00133 -0.00014 0.00321
Sm8 -0.00002 -0.00002 0.00271
Au1 0.00112 -0.00003 0.00165
Au2 -0.00118 0.00066 -0.00082
Au3 -0.00084 0.00072 0.00006
Au4 0.00113 -0.00058 0.00103
Au5 0.00062 -0.00041 0.00016
Au6 -0.00064 0.00029 -0.00024

Br14 moved by 0.00122 0.01495 0.00009; energy -197947.486758
Br1 0.00151 0.00423 -0.00702
Br2 -0.00083 0.00406 0.00756
Br3 -0.00033 0.00039 0.00014
Br4 0.00030 -0.00034 -0.00029
Br5 0.00059 0.00018 0.00087
Br6 0.00347 0.00438 -0.00741
Br7 -0.00319 0.00481 0.00580
Br8 -0.00018 0.00058 0.00102
Br9 0.00471 0.00460 0.00627
Br10 0.00079 0.00053 0.00150
Br11 0.00064 -0.00016 0.00029
Br12 -0.00332 0.00349 -0.00479
Br13 -0.00073 0.00032 0.00033
Br14 -0.00623 -0.07003 -0.00244
Br15 0.00156 0.00597 0.00032
Br16 -0.00054 0.00115 -0.00086
Br17 -0.00033 -0.00188 0.00037
Br18 0.00030 0.00416 0.00010
Br19 -0.00091 0.00080 -0.00069
Br20 0.00122 0.00587 0.00112
Br21 0.00048 -0.00401 0.00020
Br22 -0.00048 -0.00011 -0.00042
Sm1 0.00056 -0.00211 0.00016
Sm2 -0.01544 0.01816 -0.01102
Sm3 0.01428 0.01583 0.00920
Sm4 0.00208 0.00007 0.00057
Sm5 0.00061 -0.00167 0.00104
Sm6 -0.00076 -0.00102 -0.00075
Sm7 0.00053 0.00225 -0.00187
Sm8 -0.00028 -0.00018 0.00213
Au1 0.00068 -0.00017 -0.00132
Au2 -0.00126 0.00052 -0.00067
Au3 -0.00093 -0.00015 0.00011
Au4 0.00133 -0.00043 0.00089
Au5 0.00060 -0.00054 -0.00019
Au6 -0.00048 0.00046 -0.00022

Br14 moved by -0.00122 -0.01495 -0.00009; energy -197947.486749
Br1 -0.00148 -0.00386 0.00686
Br2 0.00112 -0.00516 -0.00836
Br3 -0.00032 0.00019 0.00040
Br4 0.00035 -0.00023 -0.00026
Br5 0.00053 0.00020 0.00082
Br6 -0.00465 -0.00476 0.00581
Br7 0.00350 -0.00591 -0.00742
Br8 -0.00020 0.00055 0.00070
Br9 -0.00591 -0.00518 -0.00863
Br10 0.00050 0.00008 0.00098
Br11 0.00065 -0.00005 0.00030
Br12 0.00208 -0.00329 0.00426
Br13 -0.00030 0.00044 -0.00079
Br14 0.00935 0.07027 0.00429
Br15 0.00051 -0.00763 0.00014
Br16 -0.00052 0.00096 -0.00118
Br17 0.00009 0.00294 0.00031
Br18 -0.00027 -0.00450 -0.00007
Br19 -0.00118 0.00085 0.00025
Br20 -0.00019 -0.00802 0.00092
Br21 0.00060 0.00325 0.00029
Br22 -0.00071 -0.00034 -0.00043
Sm1 0.00084 0.00221 0.00072
Sm2 0.01309 -0.01726 0.00952
Sm3 -0.01928 -0.01342 -0.01130
Sm4 0.00185 -0.00327 0.00088
Sm5 0.00069 0.00406 0.00035
Sm6 -0.00055 -0.00137 -0.00064
Sm7 0.00004 -0.00230 -0.00228
Sm8 -0.00029 0.00023 0.00218
Au1 0.00100 -0.00007 0.00125
Au2 -0.00142 0.00045 -0.00129
Au3 -0.00073 0.00040 -0.00003
Au4 0.00135 -0.00055 0.00106
Au5 0.00042 -0.00014 0.00062
Au6 -0.00054 0.00021 -0.00021

Br14 moved by -0.00131 -0.00015 0.01494; energy -197947.486907
Br1 -0.00187 -0.00569 0.00745
Br2 -0.00096 0.00637 0.00839
Br3 -0.00039 0.00009 0.00062
Br4 0.00007 -0.00020 0.00025
Br5 0.00086 0.00008 0.00195
Br6 -0.00606 -0.00635 0.00334
Br7 -0.00391 0.00631 0.00320
Br8 0.00003 0.00060 0.00226
Br9 0.00553 0.00609 0.00539
Br10 0.00096 0.00067 0.00228
Br11 0.00088 -0.00007 0.00109
Br12 0.00304 -0.00508 0.00416
Br13 -0.00091 0.00025 0.00040
Br14 -0.01563 -0.00012 -0.05201
Br15 0.00359 -0.00115 -0.00203
Br16 -0.00011 0.00108 0.00017
Br17 0.00361 0.00015 0.00652
Br18 -0.00023 -0.00020 0.00010
Br19 -0.00121 0.00097 0.00041
Br20 -0.00057 -0.00109 -0.00055
Br21 0.00092 -0.00039 -0.00093
Br22 -0.00015 -0.00027 0.00064
Sm1 0.00000 0.00022 -0.00256
Sm2 0.00650 -0.00677 0.01148
Sm3 0.00631 0.00668 0.01090
Sm4 0.00253 -0.00175 -0.00209
Sm5 0.00014 0.00140 0.00132
Sm6 -0.00115 -0.00073 -0.00328
Sm7 -0.00160 -0.00012 -0.00808
Sm8 -0.00082 -0.00017 0.00005
Au1 0.00084 -0.00025 -0.00116
Au2 -0.00148 0.00059 -0.00089
Au3 -0.00087 -0.00040 -0.00032
Au4 0.00192 -0.00018 0.00103
Au5 0.00050 -0.00072 0.00042
Au6 -0.00031 0.00015 0.00005

Br14 moved by 0.00131 0.00015 -0.01494; energy -197947.486898
Br1 0.00193 0.00621 -0.00767
Br2 0.00125 -0.00763 -0.00925
Br3 -0.00026 0.00047 -0.00008
Br4 0.00057 -0.00037 -0.00079
Br5 0.00027 0.00030 -0.00023
Br6 0.00482 0.00585 -0.00498
Br7 0.00420 -0.00730 -0.00488
Br8 -0.00041 0.00052 -0.00052
Br9 -0.00670 -0.00657 -0.00778
Br10 0.00034 -0.00005 0.00022
Br11 0.00042 -0.00013 -0.00048
Br12 -0.00424 0.00516 -0.00468
Br13 -0.00013 0.00051 -0.00085
Br14 0.01700 0.00053 0.05269
Br15 -0.00150 -0.00051 0.00246
Br16 -0.00095 0.00102 -0.00218
Br17 -0.00398 0.00091 -0.00600
Br18 0.00023 -0.00013 -0.00001
Br19 -0.00088 0.00068 -0.00083
Br20 0.00162 -0.00101 0.00255
Br21 0.00018 -0.00038 0.00140
Br22 -0.00103 -0.00018 -0.00147
Sm1 0.00141 -0.00012 0.00338
Sm2 -0.00800 0.00686 -0.01224
Sm3 -0.01036 -0.00365 -0.01224
Sm4 0.00140 -0.00144 0.00347
Sm5 0.00118 0.00099 0.00012
Sm6 -0.00017 -0.00166 0.00184
Sm7 0.00212 0.00007 0.00395
Sm8 0.00024 0.00022 0.00423
Au1 0.00083 0.00002 0.00107
Au2 -0.00121 0.00038 -0.00107
Au3 -0.00079 0.00063 0.00039
Au4 0.00079 -0.00078 0.00094
Au5 0.00052 0.00004 0.00001
Au6 -0.00071 0.00053 -0.00047

Br15 moved by 0.01492 0.00154 -0.00010; energy -197947.486733
Br1 0.00012 0.00023 -0.00028
Br2 0.00219 -0.00126 0.00030
Br3 -0.00005 0.00034 0.00001
Br4 0.00036 -0.00026 -0.00027
Br5 0.00056 0.00017 0.00068
Br6 0.00133 0.00177 0.00234
Br7 0.00060 -0.00205 0.00106
Br8 -0.00018 0.00058 0.00064
Br9 -0.00075 -0.00043 -0.00084
Br10 0.00065 0.00031 0.00114
Br11 0.00062 -0.00014 0.00020
Br12 0.00228 -0.00123 -0.00348
Br13 -0.00035 0.00042 -0.00040
Br14 0.00222 0.00131 0.00310
Br15 -0.07478 -0.00048 0.02786
Br16 -0.00040 0.00091 -0.00141
Br17 -0.00050 0.00101 -0.00153
Br18 0.00500 -0.00121 -0.01079
Br19 -0.00101 0.00079 -0.00029
Br20 0.01163 -0.00213 0.00275
Br21 -0.00219 0.00194 0.00116
Br22 -0.00043 -0.00010 -0.00056
Sm1 -0.00051 -0.00033 0.00036
Sm2 0.02460 -0.01881 -0.01022
Sm3 0.02839 0.01970 -0.01192
Sm4 0.00147 -0.00109 0.00071
Sm5 0.00031 0.00084 -0.00030
Sm6 -0.00064 -0.00129 -0.00022
Sm7 -0.00038 0.00040 -0.00248
Sm8 -0.00026 0.00010 0.00254
Au1 0.00081 -0.00016 -0.00005
Au2 -0.00125 0.00053 -0.00082
Au3 -0.00083 0.00015 0.00010
Au4 0.00137 -0.00053 0.00098
Au5 0.00053 -0.00032 0.00018
Au6 -0.00054 0.00034 -0.00027

Br15 moved by -0.01492 -0.00154 0.00010; energy -197947.486713
Br1 -0.00014 0.00011 0.00023
Br2 -0.00197 0.00021 -0.00102
Br3 -0.00060 0.00023 0.00053
Br4 0.00029 -0.00031 -0.00028
Br5 0.00056 0.00021 0.00103
Br6 -0.00244 -0.00211 -0.00400
Br7 -0.00027 0.00093 -0.00281
Br8 -0.00019 0.00055 0.00109
Br9 -0.00055 -0.00018 -0.00164
Br10 0.00065 0.00030 0.00135
Br11 0.00067 -0.00006 0.00040
Br12 -0.00362 0.00147 0.00296
Br13 -0.00069 0.00033 -0.00006
Br14 -0.00102 -0.00083 -0.00225
Br15 0.07510 -0.00176 -0.02656
Br16 -0.00066 0.00120 -0.00062
Br17 0.00023 0.00008 0.00219
Br18 -0.00504 0.00086 0.01074
Br19 -0.00108 0.00087 -0.00014
Br20 -0.01032 -0.00002 -0.00070
Br21 0.00323 -0.00270 -0.00070
Br22 -0.00076 -0.00035 -0.00029
Sm1 0.00193 0.00045 0.00050
Sm2 -0.02562 0.01787 0.00908
Sm3 -0.03107 -0.01516 0.00990
Sm4 0.00245 -0.00211 0.00074
Sm5 0.00104 0.00156 0.00170
Sm6 -0.00067 -0.00110 -0.00119
Sm7 0.00098 -0.00047 -0.00182
Sm8 -0.00031 -0.00005 0.00176
Au1 0.00085 -0.00007 -0.00003
Au2 -0.00144 0.00044 -0.00115
Au3 -0.00084 0.00009 -0.00003
Au4 0.00132 -0.00044 0.00097
Au5 0.00049 -0.00035 0.00025
Au6 -0.00049 0.00034 -0.00016

Br15 moved by 0.00122 0.01495 0.00009; energy -197947.486920
Br1 -0.00134 -0.00019 0.00154
Br2 0.00101 -0.00114 -0.00222
Br3 -0.00026 0.00021 0.00060
Br4 0.00033 -0.00015 -0.00027
Br5 0.00055 0.00019 0.00085
Br6 0.00341 0.00221 0.00377
Br7 -0.00388 0.00293 -0.00632
Br8 -0.00019 0.00055 0.00078
Br9 -0.00068 -0.00038 -0.00092
Br10 0.00068 0.00030 0.00123
Br11 0.00066 -0.00009 0.00031
Br12 -0.00171 0.00013 0.00078
Br13 -0.00045 0.00039 -0.00060
Br14 0.00132 0.00701 0.00044
Br15 -0.00050 -0.04778 -0.00035
Br16 -0.00045 0.00101 -0.00119
Br17 0.00021 0.00385 0.00040
Br18 -0.00027 -0.00470 -0.00021
Br19 -0.00108 0.00086 0.00014
Br20 0.00090 -0.00401 0.00104
Br21 0.00136 0.01101 0.00032
Br22 -0.00070 -0.00024 -0.00030
Sm1 0.00055 0.00092 0.00044
Sm2 -0.01218 0.01525 0.00659
Sm3 0.01085 0.01429 -0.00770
Sm4 0.00199 -0.00256 0.00079
Sm5 0.00073 0.00327 0.00082
Sm6 -0.00072 -0.00123 -0.00064
Sm7 0.00012 -0.00200 -0.00223
Sm8 -0.00024 0.00008 0.00214
Au1 0.00082 -0.00015 0.00002
Au2 -0.00133 0.00050 -0.00104
Au3 -0.00083 0.00016 0.00002
Au4 0.00140 -0.00055 0.00103
Au5 0.00045 -0.00024 0.00032
Au6 -0.00053 0.00033 -0.00036

Br15 moved by -0.00122 -0.01495 -0.00009; energy -197947.486942
Br1 0.00137 0.00054 -0.00163
Br2 -0.00071 0.00006 0.00152
Br3 -0.00038 0.00036 -0.00006
Br4 0.00032 -0.00042 -0.00027
Br5 0.00056 0.00019 0.00085
Br6 -0.00447 -0.00257 -0.00540
Br7 0.00432 -0.00407 0.00468
Br8 -0.00019 0.00058 0.00094
Br9 -0.00062 -0.00023 -0.00156
Br10 0.00061 0.00031 0.00125
Br11 0.00063 -0.00011 0.00028
Br12 0.00044 0.00004 -0.00139
Br13 -0.00058 0.00037 0.00014
Br14 -0.00012 -0.00656 0.00043
Br15 0.00043 0.04634 0.00135
Br16 -0.00061 0.00110 -0.00084
Br17 -0.00046 -0.00279 0.00026
Br18 0.00015 0.00438 0.00040
Br19 -0.00101 0.00080 -0.00058
Br20 0.00008 0.00191 0.00100
Br21 -0.00028 -0.01177 0.00012
Br22 -0.00049 -0.00022 -0.00055
Sm1 0.00088 -0.00083 0.00043
Sm2 0.01176 -0.01645 -0.00787
Sm3 -0.01371 -0.01018 0.00586
Sm4 0.00194 -0.00063 0.00068
Sm5 0.00058 -0.00088 0.00061
Sm6 -0.00059 -0.00116 -0.00076
Sm7 0.00045 0.00196 -0.00207
Sm8 -0.00033 -0.00003 0.00217
Au1 0.00085 -0.00008 -0.00010
Au2 -0.00136 0.00047 -0.00092
Au3 -0.00083 0.00008 0.00005
Au4 0.00129 -0.00042 0.00093
Au5 0.00057 -0.00043 0.00011
Au6 -0.00049 0.00035 -0.00007

Br15 moved by -0.00131 -0.00015 0.01494; energy -197947.486919
Br1 0.00006 0.00030 -0.00019
Br2 0.00107 -0.00095 -0.00003
Br3 -0.00046 0.00015 0.00090
Br4 0.00020 -0.00026 0.00030
Br5 0.00065 0.00015 0.00149
Br6 0.00305 0.00271 0.00223
Br7 0.00422 -0.00492 0.00315
Br8 -0.00009 0.00059 0.00165
Br9 -0.00033 -0.00018 -0.00149
Br10 0.00068 0.00036 0.00158
Br11 0.00074 -0.00005 0.00071
Br12 -0.00405 0.00169 0.00335
Br13 -0.00068 0.00004 -0.00022
Br14 -0.00106 0.00035 -0.00219
Br15 0.03454 -0.00365 -0.04581
Br16 -0.00046 0.00145 -0.00024
Br17 -0.00020 0.00050 0.00014
Br18 -0.01567 0.00093 0.01822
Br19 -0.00116 0.00119 -0.00008
Br20 0.00092 -0.00107 -0.00027
Br21 0.00172 -0.00059 -0.00045
Br22 -0.00060 -0.00071 0.00021
Sm1 0.00325 -0.00004 -0.00130
Sm2 -0.01221 0.01002 0.01094
Sm3 -0.01422 -0.00651 0.01039
Sm4 0.00207 -0.00161 0.00032
Sm5 -0.00011 0.00177 0.00024
Sm6 -0.00077 -0.00108 -0.00220
Sm7 -0.00088 -0.00034 -0.00236
Sm8 -0.00037 0.00001 0.00082
Au1 0.00095 -0.00022 -0.00008
Au2 -0.00136 0.00058 -0.00103
Au3 -0.00087 0.00002 -0.00019
Au4 0.00138 -0.00038 0.00108
Au5 0.00052 -0.00050 0.00032
Au6 -0.00047 0.00025 0.00009

Br15 moved by 0.00131 0.00015 -0.01494; energy -197947.486915
Br1 -0.00008 0.00003 0.00015
Br2 -0.00085 -0.00010 -0.00063
Br3 -0.00019 0.00042 -0.00035
Br4 0.00044 -0.00031 -0.00084
Br5 0.00047 0.00023 0.00022
Br6 -0.00410 -0.00301 -0.00388
Br7 -0.00375 0.00369 -0.00481
Br8 -0.00029 0.00053 0.00008
Br9 -0.00096 -0.00043 -0.00100
Br10 0.00061 0.00025 0.00091
Br11 0.00055 -0.00015 -0.00011
Br12 0.00262 -0.00143 -0.00382
Br13 -0.00035 0.00073 -0.00023
Br14 0.00224 0.00010 0.00303
Br15 -0.03308 0.00198 0.04632
Br16 -0.00060 0.00065 -0.00178
Br17 -0.00006 0.00055 0.00055
Br18 0.01616 -0.00129 -0.01874
Br19 -0.00093 0.00046 -0.00035
Br20 0.00006 -0.00103 0.00227
Br21 -0.00068 -0.00016 0.00089
Br22 -0.00058 0.00027 -0.00105
Sm1 -0.00187 0.00014 0.00215
Sm2 0.01091 -0.01029 -0.01167
Sm3 0.01044 0.00986 -0.01172
Sm4 0.00186 -0.00158 0.00110
Sm5 0.00143 0.00063 0.00118
Sm6 -0.00054 -0.00132 0.00079
Sm7 0.00144 0.00028 -0.00194
Sm8 -0.00020 0.00005 0.00347
Au1 0.00072 -0.00002 0.00000
Au2 -0.00133 0.00040 -0.00093
Au3 -0.00079 0.00021 0.00027
Au4 0.00131 -0.00059 0.00088
Au5 0.00050 -0.00017 0.00010
Au6 -0.00055 0.00043 -0.00051

Br16 moved by 0.01492 0.00154 -0.00010; energy -197947.486775
Br1 0.00078 -0.00020 0.00289
Br2 -0.00081 0.00002 0.00200
Br3 -0.00036 0.00029 0.00003
Br4 0.00022 -0.00008 -0.00007
Br5 0.00118 -0.00243 -0.00265
Br6 -0.00052 -0.00017 -0.00055
Br7 0.00022 -0.00056 -0.00049
Br8 0.00249 0.00466 -0.00515
Br9 -0.00055 -0.00027 -0.00103
Br10 0.00203 -0.00472 0.00605
Br11 0.00305 0.00409 0.00508
Br12 -0.00052 0.00015 -0.00011
Br13 0.00093 0.00128 -0.00153
Br14 0.00048 0.00024 0.00083
Br15 0.00115 -0.00076 0.00033
Br16 -0.06781 -0.00112 -0.01419
Br17 -0.00051 0.00343 -0.00347
Br18 -0.00117 -0.00142 -0.00136
Br19 0.01004 0.00001 0.00120
Br20 0.00046 -0.00100 0.00142
Br21 0.00068 -0.00048 0.00021
Br22 -0.00207 0.00132 -0.00163
Sm1 0.02491 0.01443 0.01204
Sm2 -0.00008 0.00006 -0.00107
Sm3 -0.00111 0.00129 -0.00128
Sm4 0.02167 -0.01734 0.01116
Sm5 0.00054 0.00133 0.00000
Sm6 0.00277 -0.00064 -0.00861
Sm7 0.00003 -0.00013 -0.00278
Sm8 0.00238 -0.00061 0.00246
Au1 0.00079 -0.00027 -0.00014
Au2 -0.00147 0.00058 -0.00090
Au3 -0.00088 -0.00026 -0.00017
Au4 0.00128 -0.00048 0.00072
Au5 0.00043 -0.00064 0.00049
Au6 -0.00067 0.00040 0.00027

Br16 moved by -0.01492 -0.00154 0.00010; energy -197947.486794
Br1 -0.00077 0.00052 -0.00293
Br2 0.00107 -0.00105 -0.00265
Br3 -0.00029 0.00029 0.00051
Br4 0.00042 -0.00048 -0.00046
Br5 -0.00007 0.00280 0.00437
Br6 -0.00060 -0.00021 -0.00115
Br7 0.00015 -0.00056 -0.00123
Br8 -0.00282 -0.00347 0.00679
Br9 -0.00074 -0.00034 -0.00146
Br10 -0.00071 0.00539 -0.00362
Br11 -0.00179 -0.00438 -0.00459
Br12 -0.00078 0.00006 -0.00049
Br13 -0.00197 -0.00050 0.00108
Br14 0.00071 0.00022 0.00002
Br15 0.00094 -0.00090 0.00010
Br16 0.06558 0.00282 0.01134
Br17 0.00027 -0.00238 0.00417
Br18 0.00119 0.00106 0.00141
Br19 -0.01185 0.00160 -0.00158
Br20 0.00060 -0.00111 0.00061
Br21 0.00036 -0.00027 0.00025
Br22 0.00089 -0.00177 0.00078
Sm1 -0.02271 -0.01333 -0.01056
Sm2 -0.00133 -0.00017 0.00020
Sm3 -0.00282 0.00190 -0.00018
Sm4 -0.01757 0.01356 -0.00942
Sm5 0.00078 0.00107 0.00139
Sm6 -0.00422 -0.00176 0.00724
Sm7 0.00054 0.00007 -0.00153
Sm8 -0.00300 0.00066 0.00184
Au1 0.00088 0.00003 0.00006
Au2 -0.00122 0.00039 -0.00106
Au3 -0.00078 0.00050 0.00026
Au4 0.00141 -0.00049 0.00124
Au5 0.00059 -0.00004 -0.00005
Au6 -0.00036 0.00028 -0.00069

Br16 moved by 0.00122 0.01495 0.00009; energy -197947.486822
Br1 -0.00007 -0.00175 0.00001
Br2 0.00042 0.00293 -0.00026
Br3 -0.00032 0.00061 0.00021
Br4 0.00040 -0.00047 -0.00041
Br5 -0.00259 0.00455 0.00679
Br6 -0.00054 -0.00017 -0.00086
Br7 0.00020 -0.00057 -0.00089
Br8 0.00387 0.00450 -0.00551
Br9 -0.00065 -0.00036 -0.00129
Br10 -0.00309 0.00585 -0.00536
Br11 0.00324 0.00286 0.00434
Br12 -0.00063 0.00012 -0.00026
Br13 -0.00006 0.00627 -0.00012
Br14 0.00056 0.00032 0.00050
Br15 0.00091 -0.00086 0.00062
Br16 -0.00224 -0.06255 0.00314
Br17 0.00135 0.00442 -0.00654
Br18 -0.00075 0.00362 0.00670
Br19 -0.00091 -0.00211 -0.00023
Br20 0.00057 -0.00098 0.00095
Br21 0.00067 -0.00041 -0.00019
Br22 -0.00017 0.00672 -0.00046
Sm1 0.01384 0.01109 0.00794
Sm2 -0.00061 0.00125 -0.00041
Sm3 -0.00211 -0.00013 -0.00071
Sm4 -0.01090 0.01323 -0.00777
Sm5 0.00062 0.00119 0.00069
Sm6 -0.00037 0.00294 -0.00101
Sm7 0.00013 -0.00004 -0.00217
Sm8 -0.00068 -0.00254 0.00219
Au1 0.00089 -0.00008 -0.00004
Au2 -0.00128 0.00050 -0.00092
Au3 -0.00096 0.00046 0.00029
Au4 0.00137 -0.00043 0.00063
Au5 0.00043 -0.00051 0.00035
Au6 -0.00054 0.00054 0.00006

Br16 moved by -0.00122 -0.01495 -0.00009; energy -197947.486791
Br1 0.00006 0.00209 -0.00006
Br2 -0.00018 -0.00398 -0.00038
Br3 -0.00033 -0.00004 0.00033
Br4 0.00024 -0.00009 -0.00012
Br5 0.00376 -0.00419 -0.00518
Br6 -0.00058 -0.00021 -0.00083
Br7 0.00018 -0.00055 -0.00082
Br8 -0.00419 -0.00336 0.00713
Br9 -0.00064 -0.00025 -0.00120
Br10 0.00429 -0.00517 0.00772
Br11 -0.00200 -0.00308 -0.00381
Br12 -0.00066 0.00008 -0.00033
Br13 -0.00095 -0.00552 -0.00036
Br14 0.00063 0.00013 0.00036
Br15 0.00118 -0.00079 -0.00018
Br16 -0.00044 0.06479 -0.00608
Br17 -0.00163 -0.00340 0.00733
Br18 0.00073 -0.00392 -0.00653
Br19 -0.00122 0.00377 -0.00023
Br20 0.00049 -0.00113 0.00109
Br21 0.00036 -0.00034 0.00065
Br22 -0.00100 -0.00721 -0.00039
Sm1 -0.01158 -0.01035 -0.00655
Sm2 -0.00079 -0.00135 -0.00047
Sm3 -0.00181 0.00332 -0.00075
Sm4 0.01566 -0.01722 0.00978
Sm5 0.00069 0.00121 0.00069
Sm6 -0.00093 -0.00533 -0.00044
Sm7 0.00044 -0.00001 -0.00214
Sm8 0.00012 0.00258 0.00212
Au1 0.00077 -0.00017 -0.00004
Au2 -0.00141 0.00048 -0.00104
Au3 -0.00071 -0.00022 -0.00021
Au4 0.00132 -0.00054 0.00134
Au5 0.00059 -0.00018 0.00009
Au6 -0.00049 0.00014 -0.00048

Br16 moved by -0.00131 -0.00015 0.01494; energy -197947.486759
Br1 0.00332 -0.00003 0.00569
Br2 -0.00014 -0.00050 -0.00006
Br3 -0.00044 0.00018 0.00123
Br4 -0.00011 0.00090 0.00128
Br5 -0.00337 0.00585 0.00368
Br6 -0.00028 -0.00024 0.00062
Br7 0.00041 -0.00050 0.00059
Br8 -0.00509 -0.00467 0.00406
Br9 -0.00053 -0.00018 -0.00049
Br10 0.00414 -0.00584 0.00580
Br11 0.00374 0.00367 0.00337
Br12 -0.00053 0.00015 0.00040
Br13 0.00222 -0.00014 -0.00243
Br14 0.00109 0.00034 0.00160
Br15 0.00066 -0.00099 0.00094
Br16 -0.00865 0.00746 -0.06967
Br17 -0.00234 -0.00638 0.00948
Br18 -0.00095 0.00610 0.00834
Br19 -0.00031 0.00079 -0.00146
Br20 0.00096 -0.00117 0.00238
Br21 0.00026 -0.00018 0.00096
Br22 -0.00178 -0.00014 -0.00197
Sm1 0.00520 0.00151 0.01014
Sm2 -0.00017 -0.00014 -0.00370
Sm3 -0.00267 0.00176 -0.00403
Sm4 0.00797 -0.00576 0.01177
Sm5 0.00047 0.00146 -0.00223
Sm6 -0.00250 -0.00100 0.01412
Sm7 0.00018 -0.00010 -0.00479
Sm8 -0.00050 -0.00010 0.00260
Au1 0.00055 -0.00042 -0.00047
Au2 -0.00149 0.00067 -0.00113
Au3 -0.00021 -0.00056 0.00026
Au4 0.00148 -0.00030 0.00101
Au5 0.00012 -0.00148 0.00145
Au6 -0.00071 -0.00003 0.00065

Br16 moved by 0.00131 0.00015 -0.01494; energy -197947.486779
Br1 -0.00322 0.00036 -0.00561
Br2 0.00041 -0.00055 -0.00065
Br3 -0.00020 0.00039 -0.00070
Br4 0.00076 -0.00151 -0.00185
Br5 0.00457 -0.00558 -0.00200
Br6 -0.00085 -0.00014 -0.00234
Br7 -0.00003 -0.00062 -0.00233
Br8 0.00481 0.00590 -0.00238
Br9 -0.00076 -0.00043 -0.00201
Br10 -0.00292 0.00658 -0.00338
Br11 -0.00252 -0.00396 -0.00282
Br12 -0.00076 0.00005 -0.00100
Br13 -0.00325 0.00090 0.00198
Br14 0.00010 0.00012 -0.00077
Br15 0.00143 -0.00067 -0.00051
Br16 0.00738 -0.00535 0.06916
Br17 0.00201 0.00722 -0.00861
Br18 0.00092 -0.00624 -0.00810
Br19 -0.00186 0.00088 0.00102
Br20 0.00009 -0.00093 -0.00037
Br21 0.00078 -0.00057 -0.00051
Br22 0.00060 -0.00030 0.00114
Sm1 -0.00371 -0.00127 -0.00931
Sm2 -0.00123 0.00003 0.00289
Sm3 -0.00128 0.00144 0.00262
Sm4 -0.00395 0.00239 -0.01038
Sm5 0.00084 0.00094 0.00367
Sm6 0.00126 -0.00138 -0.01721
Sm7 0.00039 0.00004 0.00051
Sm8 -0.00009 0.00016 0.00166
Au1 0.00112 0.00019 0.00039
Au2 -0.00119 0.00031 -0.00083
Au3 -0.00147 0.00080 -0.00019
Au4 0.00121 -0.00068 0.00095
Au5 0.00091 0.00082 -0.00105
Au6 -0.00031 0.00071 -0.00109

Sm1 moved by 0.01492 0.00154 -0.00010; energy -197947.486532
Br1 0.00579 0.00003 -0.00182
Br2 0.00819 0.00309 0.00206
Br3 -0.00034 0.00033 0.00038
Br4 0.00040 -0.00054 -0.00003
Br5 0.00362 -0.00055 0.00108
Br6 -0.00044 -0.00019 -0.00058
Br7 0.00032 -0.00059 -0.00043
Br8 0.00385 0.00104 0.00025
Br9 -0.00067 -0.00034 -0.00117
Br10 0.00098 0.00055 0.00134
Br11 -0.00009 -0.00038 -0.00068
Br12 -0.00074 0.00017 -0.00012
Br13 0.03255 0.01322 -0.01044
Br14 0.00160 -0.00022 -0.00015
Br15 -0.00020 -0.00082 0.00267
Br16 0.02305 0.01230 0.00549
Br17 0.00169 -0.00015 0.00046
Br18 0.01240 -0.00003 0.00039
Br19 0.02365 -0.01184 -0.00887
Br20 0.00115 -0.00088 0.00161
Br21 0.00011 -0.00042 0.00031
Br22 0.01966 -0.01400 0.00758
Sm1 -0.10010 -0.01205 0.00046
Sm2 -0.00234 0.00583 -0.00404
Sm3 -0.00678 -0.00384 -0.00345
Sm4 -0.02513 0.00993 0.00007
Sm5 0.00071 0.00140 0.00015
Sm6 -0.00221 -0.00181 0.00550
Sm7 0.00032 -0.00018 -0.00240
Sm8 -0.00116 0.00066 0.00408
Au1 0.00088 -0.00014 -0.00012
Au2 -0.00140 0.00050 -0.00101
Au3 -0.00098 0.00026 0.00011
Au4 0.00136 -0.00039 0.00109
Au5 0.00060 -0.00021 0.00039
Au6 -0.00031 0.00026 -0.00016

Sm1 moved by -0.01492 -0.00154 0.00010; energy -197947.486511
Br1 -0.00582 0.00029 0.00177
Br2 -0.00796 -0.00405 -0.00267
Br3 -0.00031 0.00024 0.00016
Br4 0.00025 -0.00003 -0.00050
Br5 -0.00250 0.00093 0.00067
Br6 -0.00068 -0.00019 -0.00112
Br7 0.00005 -0.00053 -0.00129
Br8 -0.00427 0.00008 0.00146
Br9 -0.00062 -0.00027 -0.00131
Br10 0.00029 0.00006 0.00116
Br11 0.00137 0.00018 0.00128
Br12 -0.00055 0.00003 -0.00047
Br13 -0.03217 -0.01112 0.00948
Br14 -0.00044 0.00066 0.00102
Br15 0.00229 -0.00084 -0.00223
Br16 -0.02496 -0.01118 -0.00802
Br17 -0.00196 0.00121 0.00020
Br18 -0.01333 -0.00026 0.00019
Br19 -0.02534 0.01277 0.00821
Br20 -0.00010 -0.00122 0.00041
Br21 0.00094 -0.00034 0.00014
Br22 -0.02098 0.01410 -0.00862
Sm1 0.10164 0.01185 0.00107
Sm2 0.00100 -0.00600 0.00321
Sm3 0.00291 0.00710 0.00205
Sm4 0.02905 -0.01310 0.00151
Sm5 0.00059 0.00100 0.00124
Sm6 0.00091 -0.00057 -0.00697
Sm7 0.00025 0.00013 -0.00192
Sm8 0.00060 -0.00063 0.00020
Au1 0.00079 -0.00010 0.00004
Au2 -0.00129 0.00048 -0.00095
Au3 -0.00069 -0.00003 -0.00004
Au4 0.00133 -0.00058 0.00087
Au5 0.00042 -0.00047 0.00004
Au6 -0.00071 0.00042 -0.00026

Sm1 moved by 0.00122 0.01495 0.00009; energy -197947.486243
Br1 -0.00462 0.01004 -0.00850
Br2 0.00627 0.00987 0.00999
Br3 -0.00032 0.00038 -0.00015
Br4 0.00055 -0.00057 -0.00065
Br5 0.00035 -0.00322 0.00084
Br6 -0.00068 -0.00033 -0.00079
Br7 0.00032 -0.00052 -0.00090
Br8 -0.00004 0.00500 0.00034
Br9 -0.00059 -0.00010 -0.00114
Br10 0.00036 0.00204 0.00192
Br11 0.00118 -0.00239 -0.00024
Br12 -0.00053 0.00002 -0.00023
Br13 0.01956 0.01383 -0.00723
Br14 0.00054 -0.00194 0.00050
Br15 0.00045 0.00009 0.00031
Br16 0.01394 0.01127 0.00201
Br17 -0.00012 -0.00320 0.00044
Br18 0.00015 0.00667 0.00005
Br19 -0.01860 0.01660 0.00745
Br20 0.00056 0.00025 0.00096
Br21 0.00114 -0.00145 0.00022
Br22 -0.01808 0.01822 -0.00816
Sm1 -0.00544 -0.13882 0.00048
Sm2 0.00525 -0.00220 -0.00420
Sm3 -0.00794 0.00329 0.00283
Sm4 0.00686 0.05729 0.00166
Sm5 0.00053 0.00162 0.00073
Sm6 -0.00120 -0.00218 0.00768
Sm7 0.00017 -0.00030 -0.00205
Sm8 -0.00010 0.00071 -0.00332
Au1 0.00089 -0.00037 -0.00006
Au2 -0.00115 0.00048 -0.00100
Au3 -0.00128 0.00019 -0.00071
Au4 0.00133 -0.00050 0.00120
Au5 0.00065 -0.00012 0.00007
Au6 -0.00037 0.00034 -0.00033

Sm1 moved by -0.00122 -0.01495 -0.00009; energy -197947.486241
Br1 0.00466 -0.01041 0.00913
Br2 -0.00586 -0.01024 -0.00993
Br3 -0.00033 0.00019 0.00069
Br4 0.00010 0.00000 0.00012
Br5 0.00078 0.00359 0.00091
Br6 -0.00044 -0.00005 -0.00091
Br7 0.00006 -0.00061 -0.00083
Br8 -0.00038 -0.00388 0.00126
Br9 -0.00070 -0.00051 -0.00134
Br10 0.00093 -0.00143 0.00062
Br11 0.00010 0.00219 0.00084
Br12 -0.00076 0.00018 -0.00036
Br13 -0.01952 -0.01213 0.00642
Br14 0.00065 0.00239 0.00036
Br15 0.00162 -0.00174 0.00017
Br16 -0.01577 -0.00987 -0.00445
Br17 -0.00012 0.00426 0.00019
Br18 -0.00023 -0.00702 0.00013
Br19 0.01744 -0.01608 -0.00829
Br20 0.00051 -0.00236 0.00105
Br21 -0.00011 0.00070 0.00023
Br22 0.01607 -0.01763 0.00680
Sm1 0.00634 0.13876 0.00065
Sm2 -0.00669 0.00217 0.00333
Sm3 0.00397 -0.00015 -0.00429
Sm4 -0.00287 -0.06046 -0.00018
Sm5 0.00078 0.00077 0.00068
Sm6 -0.00008 -0.00018 -0.00915
Sm7 0.00040 0.00025 -0.00225
Sm8 -0.00045 -0.00070 0.00757
Au1 0.00078 0.00013 -0.00002
Au2 -0.00154 0.00050 -0.00095
Au3 -0.00039 0.00004 0.00078
Au4 0.00136 -0.00047 0.00076
Au5 0.00037 -0.00056 0.00036
Au6 -0.00066 0.00035 -0.00009

Sm1 moved by -0.00131 -0.00015 0.01494; energy -197947.486664
Br1 0.00245 -0.00930 0.02281
Br2 0.00417 0.00864 0.02352
Br3 0.00006 0.00063 -0.00234
Br4 0.00060 -0.00034 -0.00187
Br5 0.00030 0.00018 0.00099
Br6 -0.00134 0.00006 -0.00420
Br7 -0.00036 -0.00076 -0.00504
Br8 -0.00605 -0.00036 -0.00277
Br9 -0.00100 -0.00077 -0.00346
Br10 -0.00031 -0.00014 0.00044
Br11 -0.00002 -0.00019 0.00066
Br12 -0.00082 -0.00007 -0.00218
Br13 -0.01273 -0.00587 0.00973
Br14 -0.00005 0.00005 -0.00253
Br15 0.00107 -0.00081 -0.00172
Br16 0.00800 0.00622 0.00911
Br17 0.00150 0.00047 0.00328
Br18 -0.00612 0.00022 0.00329
Br19 -0.01353 0.00979 0.01102
Br20 -0.00019 -0.00096 -0.00239
Br21 0.00061 -0.00047 -0.00017
Br22 0.00965 -0.01020 0.01169
Sm1 0.00881 0.00170 -0.08273
Sm2 -0.00377 -0.00413 0.00828
Sm3 -0.00468 0.00608 0.00764
Sm4 0.00328 -0.00197 -0.02407
Sm5 0.00130 -0.00013 0.00849
Sm6 0.00463 0.00358 0.00373
Sm7 0.00116 0.00092 0.00452
Sm8 0.00394 -0.00483 0.00678
Au1 0.00110 0.00077 0.00106
Au2 -0.00119 0.00013 -0.00084
Au3 -0.00105 0.00090 0.00097
Au4 0.00133 -0.00097 0.00041
Au5 0.00030 0.00014 -0.00145
Au6 -0.00104 0.00179 -0.00068

Sm1 moved by 0.00131 0.00015 -0.01494; energy -197947.486659
Br1 -0.00244 0.00874 -0.02198
Br2 -0.00375 -0.00881 -0.02327
Br3 -0.00071 -0.00007 0.00289
Br4 0.00005 -0.00023 0.00132
Br5 0.00082 0.00020 0.00068
Br6 0.00022 -0.00044 0.00249
Br7 0.00074 -0.00036 0.00331
Br8 0.00577 0.00149 0.00373
Br9 -0.00029 0.00016 0.00097
Br10 0.00162 0.00075 0.00204
Br11 0.00132 -0.00001 -0.00010
Br12 -0.00048 0.00027 0.00158
Br13 0.01185 0.00679 -0.01011
Br14 0.00123 0.00040 0.00340
Br15 0.00101 -0.00085 0.00218
Br16 -0.00921 -0.00429 -0.01115
Br17 -0.00175 0.00059 -0.00261
Br18 0.00566 -0.00053 -0.00295
Br19 0.01158 -0.00836 -0.01139
Br20 0.00125 -0.00114 0.00442
Br21 0.00043 -0.00029 0.00063
Br22 -0.01099 0.01001 -0.01251
Sm1 -0.00710 -0.00163 0.08221
Sm2 0.00235 0.00400 -0.00913
Sm3 0.00073 -0.00286 -0.00908
Sm4 0.00066 -0.00123 0.02537
Sm5 0.00001 0.00253 -0.00708
Sm6 -0.00601 -0.00606 -0.00509
Sm7 -0.00058 -0.00097 -0.00882
Sm8 -0.00456 0.00495 -0.00247
Au1 0.00057 -0.00100 -0.00114
Au2 -0.00150 0.00084 -0.00112
Au3 -0.00061 -0.00066 -0.00089
Au4 0.00136 0.00000 0.00156
Au5 0.00072 -0.00082 0.00187
Au6 0.00002 -0.00112 0.00026

Sm3 moved by 0.01492 0.00154 -0.00010; energy -197947.486451
Br1 0.00184 -0.00060 0.00019
Br2 0.01416 -0.00058 -0.00107
Br3 -0.00019 0.00005 0.00082
Br4 0.00032 -0.00027 -0.00004
Br5 0.00073 0.00011 0.00111
Br6 0.00369 0.00002 -0.00098
Br7 0.00314 -0.00150 -0.00059
Br8 -0.00013 0.00061 0.00123
Br9 -0.00087 -0.00047 -0.00212
Br10 0.00054 0.00034 0.00139
Br11 0.00061 -0.00015 0.00038
Br12 -0.00119 0.00052 -0.00075
Br13 -0.00187 0.00036 0.00225
Br14 0.03151 0.01647 0.01237
Br15 0.03079 0.00969 -0.00998
Br16 0.00034 0.00066 -0.00161
Br17 0.00585 0.00027 -0.00129
Br18 0.00783 0.00246 0.00166
Br19 -0.00148 0.00079 -0.00015
Br20 0.02000 -0.01457 0.00815
Br21 0.02658 -0.01393 -0.00810
Br22 0.00015 0.00000 0.00021
Sm1 -0.00418 -0.00536 -0.00236
Sm2 -0.02796 0.01310 -0.00133
Sm3 -0.10848 -0.01294 -0.00356
Sm4 0.00055 0.00420 -0.00288
Sm5 -0.00068 0.00228 0.00418
Sm6 -0.00064 -0.00126 -0.00083
Sm7 -0.00077 -0.00054 0.00171
Sm8 -0.00015 0.00007 0.00158
Au1 0.00079 -0.00007 0.00027
Au2 -0.00130 0.00054 -0.00095
Au3 -0.00085 0.00021 -0.00010
Au4 0.00122 -0.00049 0.00103
Au5 0.00061 -0.00036 0.00028
Au6 -0.00050 0.00038 -0.00012

Sm3 moved by -0.01492 -0.00154 0.00010; energy -197947.486507
Br1 -0.00182 0.00093 -0.00023
Br2 -0.01295 -0.00053 -0.00014
Br3 -0.00046 0.00052 -0.00028
Br4 0.00033 -0.00029 -0.00051
Br5 0.00039 0.00027 0.00059
Br6 -0.00477 -0.00040 -0.00070
Br7 -0.00277 0.00036 -0.00119
Br8 -0.00024 0.00051 0.00049
Br9 -0.00042 -0.00015 -0.00036
Br10 0.00075 0.00028 0.00109
Br11 0.00068 -0.00005 0.00021
Br12 -0.00009 -0.00031 0.00014
Br13 0.00083 0.00039 -0.00271
Br14 -0.02928 -0.01481 -0.01085
Br15 -0.02997 -0.01261 0.01094
Br16 -0.00138 0.00145 -0.00045
Br17 -0.00607 0.00081 0.00196
Br18 -0.00781 -0.00290 -0.00168
Br19 -0.00062 0.00087 -0.00028
Br20 -0.01875 0.01193 -0.00591
Br21 -0.02598 0.01397 0.00878
Br22 -0.00132 -0.00045 -0.00105
Sm1 0.00553 0.00540 0.00319
Sm2 0.02656 -0.01320 0.00033
Sm3 0.10407 0.01606 0.00127
Sm4 0.00332 -0.00733 0.00430
Sm5 0.00197 0.00013 -0.00276
Sm6 -0.00067 -0.00114 -0.00055
Sm7 0.00133 0.00048 -0.00595
Sm8 -0.00042 -0.00002 0.00273
Au1 0.00088 -0.00016 -0.00035
Au2 -0.00139 0.00043 -0.00100
Au3 -0.00082 0.00003 0.00017
Au4 0.00147 -0.00048 0.00093
Au5 0.00041 -0.00031 0.00015
Au6 -0.00052 0.00030 -0.00031

Sm3 moved by 0.00122 0.01495 0.00009; energy -197947.486236
Br1 0.00013 -0.00360 0.00045
Br2 0.00073 0.00635 -0.00100
Br3 -0.00054 0.00054 0.00060
Br4 0.00034 -0.00024 0.00013
Br5 0.00067 0.00029 0.00077
Br6 -0.00040 0.00421 -0.00045
Br7 0.00009 -0.00400 -0.00083
Br8 -0.00032 0.00048 0.00090
Br9 -0.00027 -0.00230 -0.00179
Br10 0.00058 0.00008 0.00110
Br11 0.00052 -0.00004 0.00021
Br12 -0.00116 0.00219 0.00009
Br13 -0.00111 0.00135 -0.00033
Br14 0.02098 0.01503 0.00850
Br15 0.01910 0.01043 -0.00698
Br16 -0.00059 -0.00068 -0.00096
Br17 -0.00445 0.01109 -0.00872
Br18 0.00600 0.00847 0.00919
Br19 -0.00047 -0.00018 -0.00018
Br20 -0.01454 0.01389 -0.00349
Br21 -0.02011 0.01957 0.00861
Br22 -0.00059 0.00145 -0.00052
Sm1 -0.00532 0.00181 0.00423
Sm2 0.00250 0.05899 0.00001
Sm3 -0.01034 -0.14069 -0.00452
Sm4 0.00788 -0.00438 -0.00280
Sm5 0.00123 0.00218 -0.00777
Sm6 -0.00053 -0.00161 -0.00070
Sm7 0.00017 -0.00089 0.00327
Sm8 -0.00016 0.00021 0.00206
Au1 0.00130 -0.00022 0.00075
Au2 -0.00130 0.00049 -0.00121
Au3 -0.00091 0.00036 0.00008
Au4 0.00115 -0.00049 0.00101
Au5 0.00040 -0.00027 0.00033
Au6 -0.00066 0.00013 -0.00005

Sm3 moved by -0.00122 -0.01495 -0.00009; energy -197947.486195
Br1 -0.00014 0.00393 -0.00047
Br2 -0.00038 -0.00742 0.00021
Br3 -0.00010 0.00002 -0.00006
Br4 0.00031 -0.00032 -0.00067
Br5 0.00045 0.00009 0.00093
Br6 -0.00067 -0.00459 -0.00113
Br7 0.00028 0.00288 -0.00094
Br8 -0.00006 0.00065 0.00082
Br9 -0.00101 0.00168 -0.00070
Br10 0.00072 0.00053 0.00138
Br11 0.00077 -0.00017 0.00038
Br12 -0.00013 -0.00199 -0.00073
Br13 0.00009 -0.00059 -0.00017
Br14 -0.01882 -0.01374 -0.00712
Br15 -0.01804 -0.01302 0.00780
Br16 -0.00047 0.00278 -0.00108
Br17 0.00418 -0.00934 0.00871
Br18 -0.00615 -0.00949 -0.00985
Br19 -0.00162 0.00184 -0.00024
Br20 0.01632 -0.01685 0.00596
Br21 0.02011 -0.01911 -0.00774
Br22 -0.00061 -0.00190 -0.00031
Sm1 0.00677 -0.00164 -0.00335
Sm2 -0.00395 -0.05904 -0.00090
Sm3 0.00681 0.14358 0.00270
Sm4 -0.00391 0.00112 0.00426
Sm5 0.00005 0.00026 0.00923
Sm6 -0.00078 -0.00078 -0.00070
Sm7 0.00037 0.00081 -0.00753
Sm8 -0.00041 -0.00016 0.00224
Au1 0.00037 -0.00001 -0.00082
Au2 -0.00139 0.00049 -0.00074
Au3 -0.00075 -0.00012 0.00000
Au4 0.00154 -0.00048 0.00095
Au5 0.00063 -0.00041 0.00009
Au6 -0.00036 0.00054 -0.00038

Sm3 moved by -0.00131 -0.00015 0.01494; energy -197947.486679
Br1 0.00164 0.00003 0.00303
Br2 -0.00592 -0.00020 0.00294
Br3 -0.00056 0.00063 -0.00258
Br4 0.00064 -0.00073 -0.00292
Br5 -0.00015 0.00045 -0.00243
Br6 -0.00701 0.00129 -0.00576
Br7 0.00006 -0.00058 -0.00094
Br8 -0.00070 0.00042 -0.00280
Br9 -0.00129 -0.00056 -0.00109
Br10 0.00027 -0.00014 -0.00098
Br11 0.00025 -0.00020 -0.00157
Br12 -0.00191 0.00013 -0.00114
Br13 -0.00040 0.00026 -0.00210
Br14 0.01242 0.00792 0.01230
Br15 -0.01197 -0.00792 0.01120
Br16 -0.00118 0.00118 -0.00435
Br17 0.00222 -0.00792 0.02205
Br18 0.00359 0.00827 0.02255
Br19 -0.00103 0.00089 -0.00062
Br20 0.01030 -0.00979 0.01237
Br21 -0.01206 0.00931 0.01035
Br22 -0.00127 -0.00033 -0.00331
Sm1 -0.00195 0.00426 0.00878
Sm2 0.00068 -0.00011 -0.02507
Sm3 0.00454 0.00015 -0.07972
Sm4 -0.00111 -0.00540 0.00890
Sm5 0.00593 -0.00686 0.00583
Sm6 0.00031 -0.00195 0.00691
Sm7 0.00569 0.00536 0.00264
Sm8 0.00049 0.00020 0.00888
Au1 0.00049 0.00073 0.00009
Au2 -0.00152 -0.00008 -0.00098
Au3 -0.00067 0.00061 0.00134
Au4 0.00136 -0.00075 0.00084
Au5 0.00041 0.00035 -0.00141
Au6 -0.00060 0.00110 -0.00125

Sm3 moved by 0.00131 0.00015 -0.01494; energy -197947.486687
Br1 -0.00166 0.00030 -0.00309
Br2 0.00665 -0.00090 -0.00388
Br3 -0.00010 -0.00006 0.00312
Br4 0.00001 0.00016 0.00238
Br5 0.00127 -0.00008 0.00414
Br6 0.00580 -0.00165 0.00463
Br7 0.00032 -0.00054 -0.00075
Br8 0.00033 0.00071 0.00454
Br9 0.00000 -0.00005 -0.00135
Br10 0.00103 0.00075 0.00348
Br11 0.00104 -0.00001 0.00217
Br12 0.00060 0.00007 0.00055
Br13 -0.00062 0.00050 0.00162
Br14 -0.01106 -0.00726 -0.01149
Br15 0.01386 0.00605 -0.01082
Br16 0.00013 0.00093 0.00230
Br17 -0.00248 0.00987 -0.02227
Br18 -0.00373 -0.00947 -0.02335
Br19 -0.00106 0.00077 0.00018
Br20 -0.00909 0.00745 -0.01034
Br21 0.01299 -0.00988 -0.00999
Br22 0.00008 -0.00012 0.00246
Sm1 0.00337 -0.00419 -0.00794
Sm2 -0.00210 -0.00001 0.02434
Sm3 -0.00885 0.00314 0.07980
Sm4 0.00506 0.00223 -0.00747
Sm5 -0.00456 0.00916 -0.00445
Sm6 -0.00162 -0.00044 -0.00831
Sm7 -0.00506 -0.00535 -0.00694
Sm8 -0.00107 -0.00016 -0.00459
Au1 0.00117 -0.00097 -0.00019
Au2 -0.00117 0.00105 -0.00099
Au3 -0.00099 -0.00038 -0.00127
Au4 0.00133 -0.00023 0.00112
Au5 0.00061 -0.00102 0.00183
Au6 -0.00042 -0.00042 0.00083

Sm5 moved by 0.01492 0.00154 -0.00010; energy -197947.486599
Br1 0.00014 0.00017 -0.00039
Br2 0.00025 -0.00047 -0.00088
Br3 0.00343 0.00489 0.00295
Br4 -0.00007 0.00083 0.00035
Br5 0.00062 -0.00034 0.00040
Br6 0.01670 -0.01352 0.00596
Br7 0.02316 0.01403 0.00834
Br8 -0.00020 0.00093 0.00130
Br9 0.00845 -0.01031 -0.01163
Br10 -0.00128 -0.00134 -0.00070
Br11 -0.00026 -0.00035 -0.00011
Br12 0.02730 0.01839 -0.01276
Br13 -0.00048 0.00045 -0.00030
Br14 0.00273 -0.00029 0.00012
Br15 0.00060 -0.00051 -0.00052
Br16 -0.00063 0.00103 -0.00116
Br17 0.00002 0.00045 0.00009
Br18 0.00020 -0.00014 0.00002
Br19 -0.00103 0.00076 -0.00031
Br20 0.00405 -0.00062 -0.00061
Br21 0.00022 -0.00047 -0.00093
Br22 -0.00094 -0.00028 -0.00088
Sm1 0.00080 -0.00004 0.00089
Sm2 -0.00225 -0.00066 0.00518
Sm3 -0.00324 0.00240 0.00356
Sm4 0.00197 -0.00152 0.00156
Sm5 -0.09288 -0.01721 -0.00849
Sm6 0.00109 0.00204 -0.00350
Sm7 -0.01835 0.00996 -0.00457
Sm8 -0.00074 -0.00321 0.00238
Au1 0.02199 -0.00905 0.01157
Au2 0.00014 0.00239 0.00186
Au3 -0.00244 0.00375 0.00140
Au4 -0.00010 -0.00129 0.00186
Au5 0.01465 -0.00189 -0.00051
Au6 -0.00362 0.00104 -0.00154

Sm5 moved by -0.01492 -0.00154 0.00010; energy -197947.486546
Br1 -0.00014 0.00016 0.00033
Br2 0.00001 -0.00058 0.00021
Br3 -0.00415 -0.00437 -0.00241
Br4 0.00073 -0.00144 -0.00088
Br5 0.00050 0.00072 0.00132
Br6 -0.01815 0.01377 -0.00788
Br7 -0.02379 -0.01629 -0.01054
Br8 -0.00020 0.00021 0.00045
Br9 -0.00957 0.00931 0.00898
Br10 0.00257 0.00195 0.00316
Br11 0.00154 0.00014 0.00070
Br12 -0.02738 -0.01688 0.01172
Br13 -0.00056 0.00031 -0.00016
Br14 -0.00153 0.00074 0.00076
Br15 0.00146 -0.00116 0.00097
Br16 -0.00043 0.00108 -0.00087
Br17 -0.00027 0.00061 0.00059
Br18 -0.00020 -0.00019 0.00004
Br19 -0.00106 0.00090 -0.00012
Br20 -0.00305 -0.00148 0.00268
Br21 0.00082 -0.00028 0.00138
Br22 -0.00025 -0.00017 0.00003
Sm1 0.00060 0.00014 -0.00003
Sm2 0.00088 0.00059 -0.00609
Sm3 -0.00066 0.00076 -0.00499
Sm4 0.00196 -0.00168 -0.00012
Sm5 0.09397 0.01982 0.01018
Sm6 -0.00235 -0.00449 0.00214
Sm7 0.01887 -0.00998 0.00034
Sm8 0.00024 0.00331 0.00195
Au1 -0.01966 0.00826 -0.01120
Au2 -0.00279 -0.00144 -0.00385
Au3 0.00076 -0.00349 -0.00125
Au4 0.00280 0.00031 0.00009
Au5 -0.01405 0.00115 0.00128
Au6 0.00254 -0.00033 0.00113

Sm5 moved by 0.00122 0.01495 0.00009; energy -197947.486320
Br1 0.00000 0.00030 0.00075
Br2 -0.00006 -0.00034 -0.00041
Br3 0.00391 0.01357 0.01053
Br4 0.00199 -0.00277 -0.00098
Br5 0.00048 -0.00152 0.00091
Br6 -0.01819 0.02151 -0.00648
Br7 0.01683 0.01438 0.00537
Br8 -0.00037 0.00260 0.00214
Br9 -0.00634 0.01112 0.00932
Br10 0.00113 0.00184 0.00189
Br11 0.00049 -0.00127 -0.00020
Br12 0.01935 0.01703 -0.01090
Br13 -0.00055 0.00044 -0.00001
Br14 0.00046 -0.00264 0.00056
Br15 0.00042 0.00130 0.00070
Br16 -0.00041 0.00103 -0.00077
Br17 -0.00007 0.00012 0.00058
Br18 -0.00025 0.00020 0.00058
Br19 -0.00113 0.00079 -0.00012
Br20 0.00088 0.00307 0.00119
Br21 0.00116 -0.00239 0.00003
Br22 -0.00054 -0.00007 -0.00001
Sm1 0.00086 0.00046 -0.00078
Sm2 -0.00125 -0.00100 0.00477
Sm3 -0.00110 0.00250 -0.00823
Sm4 0.00194 -0.00200 0.00007
Sm5 -0.01216 -0.12899 0.00703
Sm6 0.00251 0.00092 -0.00311
Sm7 0.00267 0.04202 0.00037
Sm8 -0.00408 -0.00118 0.00522
Au1 -0.01208 0.00329 -0.00760
Au2 0.00069 0.00093 0.00273
Au3 0.00070 -0.00337 -0.00014
Au4 -0.00071 0.00040 -0.00044
Au5 0.00478 -0.00034 -0.00178
Au6 -0.00199 0.00805 -0.01282

Sm5 moved by -0.00122 -0.01495 -0.00009; energy -197947.486288
Br1 -0.00001 0.00003 -0.00080
Br2 0.00032 -0.00071 -0.00027
Br3 -0.00452 -0.01253 -0.00933
Br4 -0.00132 0.00214 0.00042
Br5 0.00063 0.00189 0.00082
Br6 0.01615 -0.02094 0.00440
Br7 -0.01738 -0.01631 -0.00748
Br8 0.00000 -0.00147 -0.00043
Br9 0.00559 -0.01253 -0.01216
Br10 0.00017 -0.00121 0.00061
Br11 0.00079 0.00105 0.00078
Br12 -0.01949 -0.01593 0.00997
Br13 -0.00049 0.00032 -0.00045
Br14 0.00074 0.00308 0.00031
Br15 0.00165 -0.00295 -0.00024
Br16 -0.00065 0.00108 -0.00125
Br17 -0.00019 0.00094 0.00011
Br18 0.00024 -0.00053 -0.00052
Br19 -0.00096 0.00086 -0.00031
Br20 0.00013 -0.00517 0.00078
Br21 -0.00013 0.00164 0.00043
Br22 -0.00065 -0.00038 -0.00083
Sm1 0.00055 -0.00036 0.00164
Sm2 -0.00010 0.00096 -0.00568
Sm3 -0.00279 0.00064 0.00672
Sm4 0.00199 -0.00120 0.00135
Sm5 0.01342 0.13089 -0.00553
Sm6 -0.00382 -0.00329 0.00166
Sm7 -0.00210 -0.04198 -0.00447
Sm8 0.00350 0.00125 -0.00090
Au1 0.01396 -0.00358 0.00761
Au2 -0.00338 0.00004 -0.00468
Au3 -0.00240 0.00359 0.00023
Au4 0.00337 -0.00140 0.00236
Au5 -0.00375 -0.00036 0.00232
Au6 0.00093 -0.00754 0.01282

Sm5 moved by -0.00131 -0.00015 0.01494; energy -197947.486547
Br1 0.00050 -0.00065 -0.00354
Br2 0.00083 0.00026 -0.00387
Br3 0.00264 0.01488 0.02517
Br4 0.00032 -0.00054 0.00221
Br5 0.00058 0.00100 -0.00259
Br6 0.00642 -0.00406 0.00867
Br7 0.00751 0.00373 0.01121
Br8 -0.00037 0.00043 -0.00130
Br9 -0.00493 0.00402 0.00906
Br10 0.00105 0.00013 0.00037
Br11 0.00128 0.00040 0.00012
Br12 -0.01019 -0.00555 0.01130
Br13 0.00001 0.00031 -0.00169
Br14 0.00090 0.00057 0.00109
Br15 0.00007 -0.00067 -0.00028
Br16 -0.00124 0.00113 -0.00401
Br17 0.00045 0.00055 -0.00222
Br18 -0.00004 -0.00024 -0.00329
Br19 -0.00057 0.00086 -0.00166
Br20 -0.00758 -0.00084 0.01527
Br21 -0.00023 -0.00010 0.00097
Br22 -0.00132 -0.00020 -0.00301
Sm1 0.00020 0.00008 0.00811
Sm2 0.00485 0.00789 0.00403
Sm3 0.00255 -0.00731 0.00435
Sm4 0.00188 -0.00164 0.00823
Sm5 -0.00185 0.01081 -0.09999
Sm6 -0.00335 -0.00371 0.00775
Sm7 0.00048 -0.00121 -0.02515
Sm8 -0.00389 0.00147 0.00766
Au1 0.01066 -0.00568 -0.00174
Au2 -0.00243 0.00089 -0.00479
Au3 0.00099 0.00057 0.00217
Au4 0.00430 -0.00092 0.00384
Au5 -0.01105 -0.00014 0.00272
Au6 0.00057 -0.01653 0.02484

Sm5 moved by 0.00131 0.00015 -0.01494; energy -197947.486523
Br1 -0.00050 0.00099 0.00349
Br2 -0.00057 -0.00133 0.00322
Br3 -0.00324 -0.01329 -0.02333
Br4 0.00035 -0.00006 -0.00275
Br5 0.00054 -0.00062 0.00432
Br6 -0.00757 0.00368 -0.01034
Br7 -0.00723 -0.00493 -0.01287
Br8 0.00000 0.00071 0.00308
Br9 0.00383 -0.00486 -0.01154
Br10 0.00025 0.00049 0.00213
Br11 0.00000 -0.00061 0.00048
Br12 0.00904 0.00589 -0.01179
Br13 -0.00104 0.00045 0.00123
Br14 0.00029 -0.00012 -0.00026
Br15 0.00204 -0.00099 0.00071
Br16 0.00018 0.00097 0.00199
Br17 -0.00071 0.00050 0.00290
Br18 0.00004 -0.00009 0.00336
Br19 -0.00152 0.00080 0.00123
Br20 0.00877 -0.00128 -0.01496
Br21 0.00129 -0.00066 -0.00054
Br22 0.00013 -0.00025 0.00217
Sm1 0.00121 0.00002 -0.00728
Sm2 -0.00633 -0.00808 -0.00490
Sm3 -0.00654 0.01061 -0.00579
Sm4 0.00205 -0.00155 -0.00681
Sm5 0.00334 -0.00822 0.10046
Sm6 0.00203 0.00132 -0.00913
Sm7 0.00008 0.00112 0.02070
Sm8 0.00332 -0.00141 -0.00334
Au1 -0.00897 0.00536 0.00144
Au2 -0.00027 0.00009 0.00277
Au3 -0.00267 -0.00034 -0.00204
Au4 -0.00158 -0.00006 -0.00188
Au5 0.01166 -0.00059 -0.00196
Au6 -0.00167 0.01634 -0.02415

Sm7 moved by 0.01492 0.00154 -0.00010; energy -197947.486511
Br1 0.00014 0.00023 -0.00059
Br2 0.00029 -0.00059 -0.00084
Br3 0.00263 -0.00013 -0.00073
Br4 0.01924 0.00093 -0.00614
Br5 0.00094 0.00007 0.00150
Br6 0.01603 0.00470 0.00360
Br7 0.01340 -0.00580 0.00532
Br8 0.00003 0.00035 0.00055
Br9 0.02106 0.00902 -0.01829
Br10 -0.00055 -0.00017 0.00072
Br11 -0.00294 -0.00089 0.00060
Br12 0.01923 -0.01215 -0.01190
Br13 -0.00048 0.00032 -0.00033
Br14 0.00223 0.00057 -0.00130
Br15 0.00044 -0.00114 -0.00103
Br16 -0.00078 0.00091 -0.00113
Br17 -0.00004 0.00055 0.00010
Br18 0.00016 -0.00023 -0.00029
Br19 -0.00102 0.00088 -0.00029
Br20 0.00325 -0.00194 0.00104
Br21 -0.00009 0.00004 -0.00046
Br22 -0.00086 -0.00021 -0.00098
Sm1 0.00074 -0.00010 0.00135
Sm2 -0.00153 0.00026 0.00320
Sm3 -0.00303 0.00144 0.00504
Sm4 0.00210 -0.00147 0.00149
Sm5 -0.01776 0.00941 -0.00055
Sm6 -0.00108 -0.00505 -0.00424
Sm7 -0.10067 -0.01554 -0.00210
Sm8 0.00358 0.00445 -0.00039
Au1 0.00578 0.00253 0.00279
Au2 -0.00004 -0.00146 -0.00050
Au3 -0.00140 0.00279 -0.00017
Au4 0.02164 0.00290 0.02230
Au5 0.00075 -0.00278 -0.00046
Au6 -0.00139 0.00726 0.00310

Sm7 moved by -0.01492 -0.00154 0.00010; energy -197947.486524
Br1 -0.00015 0.00011 0.00053
Br2 -0.00004 -0.00047 0.00017
Br3 -0.00330 0.00065 0.00133
Br4 -0.01962 -0.00140 0.00640
Br5 0.00017 0.00030 0.00018
Br6 -0.01785 -0.00572 -0.00574
Br7 -0.01324 0.00504 -0.00725
Br8 -0.00043 0.00077 0.00122
Br9 -0.02146 -0.00881 0.01501
Br10 0.00184 0.00077 0.00176
Br11 0.00425 0.00070 0.00004
Br12 -0.02019 0.01170 0.01100
Br13 -0.00055 0.00044 -0.00013
Br14 -0.00110 -0.00013 0.00205
Br15 0.00165 -0.00051 0.00146
Br16 -0.00028 0.00119 -0.00090
Br17 -0.00023 0.00051 0.00057
Br18 -0.00016 -0.00010 0.00035
Br19 -0.00106 0.00077 -0.00014
Br20 -0.00218 -0.00017 0.00102
Br21 0.00112 -0.00081 0.00092
Br22 -0.00033 -0.00024 0.00014
Sm1 0.00066 0.00020 -0.00050
Sm2 0.00014 -0.00040 -0.00407
Sm3 -0.00088 0.00178 -0.00654
Sm4 0.00183 -0.00173 -0.00004
Sm5 0.01908 -0.00700 0.00205
Sm6 -0.00018 0.00270 0.00289
Sm7 0.10137 0.01527 -0.00244
Sm8 -0.00410 -0.00445 0.00472
Au1 -0.00410 -0.00272 -0.00285
Au2 -0.00265 0.00241 -0.00149
Au3 -0.00026 -0.00252 0.00024
Au4 -0.01841 -0.00366 -0.01940
Au5 0.00028 0.00205 0.00088
Au6 0.00033 -0.00655 -0.00344

Sm7 moved by 0.00122 0.01495 0.00009; energy -197947.486424
Br1 -0.00002 0.00027 -0.00050
Br2 0.00028 -0.00052 -0.00037
Br3 -0.00167 0.01109 -0.00728
Br4 0.00008 0.00305 -0.00006
Br5 0.00062 0.00115 0.00115
Br6 0.00988 0.00858 0.00183
Br7 -0.00989 0.01075 -0.00637
Br8 0.00013 -0.00153 -0.00130
Br9 0.01271 0.01008 -0.01514
Br10 0.00034 -0.00050 0.00110
Br11 0.00040 0.00006 0.00033
Br12 -0.01430 0.01786 0.01249
Br13 -0.00056 0.00027 -0.00038
Br14 0.00056 0.00252 0.00013
Br15 0.00163 -0.00286 -0.00016
Br16 -0.00065 0.00103 -0.00112
Br17 -0.00026 0.00085 0.00022
Br18 0.00022 -0.00051 -0.00036
Br19 -0.00097 0.00088 -0.00025
Br20 0.00038 -0.00363 0.00085
Br21 -0.00024 0.00139 0.00050
Br22 -0.00055 -0.00043 -0.00067
Sm1 0.00058 -0.00023 0.00148
Sm2 -0.00021 0.00061 -0.00491
Sm3 -0.00241 0.00078 0.00503
Sm4 0.00200 -0.00141 0.00101
Sm5 0.00477 0.04303 0.00015
Sm6 -0.00385 -0.00249 0.00019
Sm7 -0.01188 -0.11295 -0.00019
Sm8 0.00445 -0.00023 -0.00081
Au1 0.00406 0.00145 0.00384
Au2 -0.00296 -0.00039 -0.00400
Au3 -0.00179 0.00259 0.00002
Au4 0.00938 -0.00058 0.00789
Au5 -0.00068 0.00029 0.00122
Au6 0.00040 0.00966 0.00445

Sm7 moved by -0.00122 -0.01495 -0.00009; energy -197947.486434
Br1 0.00001 0.00007 0.00045
Br2 -0.00002 -0.00054 -0.00031
Br3 0.00101 -0.01136 0.00855
Br4 0.00053 -0.00359 -0.00039
Br5 0.00051 -0.00079 0.00055
Br6 -0.01159 -0.00943 -0.00387
Br7 0.00976 -0.01120 0.00427
Br8 -0.00050 0.00264 0.00302
Br9 -0.01332 -0.01017 0.01210
Br10 0.00095 0.00111 0.00139
Br11 0.00094 -0.00026 0.00034
Br12 0.01381 -0.01856 -0.01358
Br13 -0.00048 0.00049 -0.00007
Br14 0.00059 -0.00207 0.00066
Br15 0.00046 0.00121 0.00059
Br16 -0.00040 0.00107 -0.00091
Br17 -0.00001 0.00021 0.00045
Br18 -0.00022 0.00018 0.00042
Br19 -0.00112 0.00078 -0.00019
Br20 0.00068 0.00153 0.00121
Br21 0.00127 -0.00216 -0.00002
Br22 -0.00063 -0.00002 -0.00017
Sm1 0.00082 0.00033 -0.00062
Sm2 -0.00118 -0.00074 0.00403
Sm3 -0.00151 0.00243 -0.00652
Sm4 0.00193 -0.00179 0.00043
Sm5 -0.00346 -0.04073 0.00118
Sm6 0.00249 0.00001 -0.00158
Sm7 0.01211 0.11351 -0.00348
Sm8 -0.00508 0.00036 0.00513
Au1 -0.00239 -0.00171 -0.00391
Au2 0.00025 0.00137 0.00202
Au3 0.00013 -0.00233 0.00005
Au4 -0.00667 -0.00037 -0.00587
Au5 0.00169 -0.00095 -0.00081
Au6 -0.00137 -0.00853 -0.00452

Sm7 moved by -0.00131 -0.00015 0.01494; energy -197947.486630
Br1 0.00060 0.00069 -0.00293
Br2 0.00067 -0.00120 -0.00331
Br3 -0.00169 -0.01129 0.01629
Br4 -0.01512 -0.00143 0.00856
Br5 -0.00031 -0.00022 -0.00115
Br6 0.00397 -0.00119 0.00732
Br7 0.00606 -0.00361 0.00987
Br8 -0.00032 0.00082 -0.00221
Br9 -0.01163 -0.00580 0.01559
Br10 0.00181 0.00155 0.00174
Br11 0.00151 -0.00006 -0.00070
Br12 -0.01091 0.00863 0.01280
Br13 -0.00012 0.00037 -0.00145
Br14 -0.00494 0.00088 -0.00600
Br15 0.00078 -0.00085 0.00007
Br16 -0.00116 0.00112 -0.00371
Br17 -0.00004 0.00057 -0.00260
Br18 0.00059 -0.00023 -0.00227
Br19 -0.00066 0.00078 -0.00150
Br20 0.00060 -0.00097 0.00150
Br21 0.00009 -0.00024 -0.00042
Br22 -0.00115 -0.00019 -0.00251
Sm1 0.00049 0.00014 0.00699
Sm2 0.00190 -0.00571 0.00406
Sm3 0.00143 0.00666 0.00391
Sm4 0.00143 -0.00169 0.00734
Sm5 -0.00064 0.00325 -0.02237
Sm6 -0.00068 0.00217 0.00514
Sm7 0.00828 0.00360 -0.08534
Sm8 -0.00285 -0.00320 0.01003
Au1 0.00150 0.00082 -0.00686
Au2 -0.00212 -0.00088 -0.00403
Au3 0.00024 -0.00160 0.00105
Au4 0.02278 0.00172 0.02644
Au5 0.00000 -0.00108 -0.00017
Au6 -0.00042 0.00769 0.01082

Sm7 moved by 0.00131 0.00015 -0.01494; energy -197947.486690
Br1 -0.00060 -0.00037 0.00288
Br2 -0.00041 0.00016 0.00264
Br3 0.00099 0.01117 -0.01520
Br4 0.01502 0.00092 -0.00867
Br5 0.00143 0.00059 0.00286
Br6 -0.00521 0.00069 -0.00916
Br7 -0.00584 0.00271 -0.01171
Br8 -0.00007 0.00031 0.00397
Br9 0.01080 0.00559 -0.01832
Br10 -0.00053 -0.00094 0.00073
Br11 -0.00019 -0.00013 0.00136
Br12 0.00990 -0.00880 -0.01343
Br13 -0.00092 0.00039 0.00099
Br14 0.00622 -0.00044 0.00666
Br15 0.00132 -0.00081 0.00032
Br16 0.00010 0.00098 0.00168
Br17 -0.00021 0.00049 0.00328
Br18 -0.00058 -0.00010 0.00232
Br19 -0.00143 0.00087 0.00107
Br20 0.00046 -0.00114 0.00051
Br21 0.00096 -0.00052 0.00087
Br22 -0.00004 -0.00026 0.00167
Sm1 0.00091 -0.00003 -0.00614
Sm2 -0.00337 0.00571 -0.00490
Sm3 -0.00544 -0.00355 -0.00532
Sm4 0.00250 -0.00150 -0.00589
Sm5 0.00192 -0.00083 0.02368
Sm6 -0.00064 -0.00457 -0.00652
Sm7 -0.00828 -0.00371 0.07982
Sm8 0.00226 0.00325 -0.00572
Au1 0.00015 -0.00108 0.00674
Au2 -0.00058 0.00187 0.00203
Au3 -0.00190 0.00185 -0.00096
Au4 -0.01916 -0.00249 -0.02379
Au5 0.00102 0.00038 0.00057
Au6 -0.00056 -0.00666 -0.01093

Au1 moved by 0.01492 0.00154 -0.00010; energy -197947.486780
Br1 0.00001 0.00020 -0.00009
Br2 0.00014 -0.00057 -0.00037
Br3 0.00137 -0.00141 -0.00023
Br4 0.00490 -0.00259 -0.00039
Br5 0.00019 0.00023 0.00066
Br6 -0.00009 -0.00266 -0.00047
Br7 0.00056 -0.00032 -0.00158
Br8 -0.00009 0.00037 0.00054
Br9 0.00713 0.01501 0.02737
Br10 -0.00175 0.00076 0.00287
Br11 0.00105 0.00042 0.00010
Br12 -0.00136 -0.00093 -0.00041
Br13 -0.00062 0.00038 -0.00026
Br14 0.00031 0.00008 0.00039
Br15 0.00102 -0.00085 0.00032
Br16 -0.00060 0.00112 -0.00133
Br17 -0.00005 0.00054 0.00015
Br18 0.00002 -0.00019 -0.00005
Br19 -0.00104 0.00083 -0.00027
Br20 0.00045 -0.00114 0.00155
Br21 0.00102 -0.00048 0.00021
Br22 -0.00063 -0.00035 -0.00052
Sm1 0.00075 0.00008 0.00079
Sm2 -0.00079 -0.00047 -0.00059
Sm3 -0.00205 0.00206 -0.00097
Sm4 0.00197 -0.00166 0.00093
Sm5 0.02172 -0.01290 0.01143
Sm6 -0.00200 0.00009 0.00108
Sm7 0.00519 0.00291 -0.00093
Sm8 -0.00049 -0.00068 0.00301
Au1 -0.06588 -0.03028 -0.05110
Au2 -0.00223 0.00329 -0.00113
Au3 0.00787 0.01675 0.03125
Au4 0.00019 0.01675 -0.00777
Au5 0.00019 -0.00271 -0.00319
Au6 0.02364 -0.00170 -0.01099

Au1 moved by -0.01492 -0.00154 0.00010; energy -197947.486728
Br1 -0.00002 0.00014 0.00003
Br2 0.00012 -0.00049 -0.00031
Br3 -0.00202 0.00205 0.00079
Br4 -0.00406 0.00187 -0.00012
Br5 0.00093 0.00015 0.00103
Br6 -0.00105 0.00231 -0.00123
Br7 -0.00017 -0.00082 -0.00017
Br8 -0.00028 0.00075 0.00119
Br9 -0.00838 -0.01591 -0.03052
Br10 0.00307 -0.00015 -0.00034
Br11 0.00024 -0.00061 0.00049
Br12 0.00007 0.00113 -0.00017
Br13 -0.00041 0.00038 -0.00020
Br14 0.00085 0.00035 0.00043
Br15 0.00107 -0.00081 0.00012
Br16 -0.00046 0.00098 -0.00070
Br17 -0.00021 0.00052 0.00052
Br18 -0.00001 -0.00015 0.00010
Br19 -0.00105 0.00082 -0.00017
Br20 0.00060 -0.00096 0.00046
Br21 0.00001 -0.00028 0.00026
Br22 -0.00056 -0.00010 -0.00033
Sm1 0.00066 0.00002 0.00008
Sm2 -0.00061 0.00036 -0.00027
Sm3 -0.00187 0.00114 -0.00046
Sm4 0.00196 -0.00154 0.00053
Sm5 -0.02111 0.01592 -0.01053
Sm6 0.00070 -0.00248 -0.00243
Sm7 -0.00460 -0.00299 -0.00348
Sm8 -0.00006 0.00071 0.00130
Au1 0.07028 0.03033 0.05130
Au2 -0.00048 -0.00233 -0.00085
Au3 -0.01022 -0.01654 -0.03138
Au4 0.00256 -0.01794 0.00992
Au5 0.00078 0.00195 0.00364
Au6 -0.02625 0.00221 0.01147

Au1 moved by 0.00122 0.01495 0.00009; energy -197947.486448
Br1 0.00008 0.00015 -0.00044
Br2 0.00024 -0.00052 -0.00081
Br3 -0.00264 0.00161 0.00134
Br4 -0.00309 0.00285 0.00089
Br5 0.00000 0.00045 0.00147
Br6 -0.00082 0.00004 -0.00071
Br7 -0.00054 -0.00101 -0.00086
Br8 -0.00061 0.00049 0.00089
Br9 0.01037 0.01942 0.03658
Br10 -0.00224 -0.00444 -0.00136
Br11 0.00025 0.00113 -0.00024
Br12 -0.00047 0.00302 -0.00224
Br13 -0.00041 0.00033 -0.00037
Br14 0.00047 0.00015 0.00027
Br15 0.00100 -0.00086 0.00012
Br16 -0.00069 0.00112 -0.00136
Br17 0.00001 0.00053 -0.00011
Br18 0.00006 -0.00018 -0.00038
Br19 -0.00102 0.00087 -0.00031
Br20 0.00010 -0.00068 0.00035
Br21 0.00074 -0.00044 0.00005
Br22 -0.00118 -0.00046 -0.00100
Sm1 0.00072 -0.00020 0.00135
Sm2 -0.00056 -0.00003 0.00035
Sm3 -0.00191 0.00153 0.00010
Sm4 0.00203 -0.00137 0.00125
Sm5 -0.00668 0.00413 -0.00468
Sm6 0.00324 -0.00489 0.00022
Sm7 0.00315 0.00162 -0.00096
Sm8 0.00208 0.00222 0.00076
Au1 -0.02417 -0.11180 -0.10226
Au2 -0.00232 0.00511 -0.00217
Au3 0.01128 0.06073 0.09055
Au4 0.00501 0.02460 -0.01299
Au5 0.00196 -0.00099 -0.00159
Au6 0.00654 -0.00422 -0.00172

Au1 moved by -0.00122 -0.01495 -0.00009; energy -197947.486404
Br1 -0.00008 0.00018 0.00038
Br2 0.00002 -0.00054 0.00013
Br3 0.00196 -0.00100 -0.00079
Br4 0.00384 -0.00345 -0.00141
Br5 0.00112 -0.00006 0.00022
Br6 -0.00029 -0.00045 -0.00098
Br7 0.00091 -0.00011 -0.00086
Br8 0.00023 0.00064 0.00083
Br9 -0.01204 -0.01992 -0.04012
Br10 0.00358 0.00501 0.00397
Br11 0.00107 -0.00134 0.00087
Br12 -0.00081 -0.00277 0.00157
Br13 -0.00063 0.00043 -0.00009
Br14 0.00069 0.00028 0.00057
Br15 0.00109 -0.00080 0.00031
Br16 -0.00037 0.00099 -0.00067
Br17 -0.00027 0.00053 0.00078
Br18 -0.00006 -0.00015 0.00043
Br19 -0.00107 0.00079 -0.00012
Br20 0.00096 -0.00142 0.00168
Br21 0.00030 -0.00032 0.00041
Br22 -0.00001 0.00001 0.00015
Sm1 0.00068 0.00031 -0.00048
Sm2 -0.00084 -0.00008 -0.00121
Sm3 -0.00202 0.00168 -0.00155
Sm4 0.00190 -0.00182 0.00020
Sm5 0.00778 -0.00177 0.00599
Sm6 -0.00455 0.00247 -0.00162
Sm7 -0.00263 -0.00163 -0.00342
Sm8 -0.00267 -0.00216 0.00356
Au1 0.02659 0.11188 0.09893
Au2 -0.00036 -0.00418 0.00022
Au3 -0.01271 -0.05936 -0.08727
Au4 -0.00292 -0.02720 0.01609
Au5 -0.00087 0.00033 0.00202
Au6 -0.00752 0.00501 0.00126

Au1 moved by -0.00131 -0.00015 0.01494; energy -197947.485703
Br1 0.00010 0.00017 -0.00047
Br2 0.00026 -0.00058 -0.00086
Br3 -0.00171 0.00054 0.00070
Br4 0.00077 -0.00215 0.00057
Br5 0.00074 0.00046 0.00018
Br6 0.00010 -0.00139 0.00011
Br7 -0.00019 -0.00005 0.00030
Br8 -0.00045 0.00053 0.00073
Br9 0.01268 0.03052 0.06541
Br10 0.00085 0.00171 -0.00100
Br11 0.00088 -0.00087 0.00086
Br12 -0.00026 -0.00275 0.00111
Br13 -0.00040 0.00039 -0.00045
Br14 -0.00098 -0.00091 -0.00084
Br15 0.00103 -0.00077 0.00017
Br16 -0.00063 0.00106 -0.00143
Br17 0.00001 0.00054 -0.00023
Br18 0.00010 -0.00019 -0.00042
Br19 -0.00098 0.00081 -0.00044
Br20 0.00030 -0.00078 0.00118
Br21 0.00072 -0.00044 0.00018
Br22 -0.00061 -0.00014 -0.00077
Sm1 0.00063 0.00003 0.00149
Sm2 -0.00053 -0.00078 0.00052
Sm3 -0.00173 0.00233 -0.00053
Sm4 0.00183 -0.00155 0.00200
Sm5 0.01092 -0.00607 -0.00085
Sm6 0.00081 -0.00160 0.00139
Sm7 0.00226 0.00345 -0.00882
Sm8 -0.00047 0.00007 0.00307
Au1 -0.03561 -0.09458 -0.21505
Au2 -0.00032 -0.00023 -0.00186
Au3 0.02257 0.08739 0.14197
Au4 0.00089 -0.01786 0.00773
Au5 0.00246 0.00103 0.00000
Au6 -0.01603 0.00268 0.00436

Au1 moved by 0.00131 0.00015 -0.01494; energy -197947.485739
Br1 -0.00011 0.00016 0.00041
Br2 0.00000 -0.00048 0.00019
Br3 0.00107 0.00004 -0.00018
Br4 -0.00005 0.00154 -0.00111
Br5 0.00038 -0.00008 0.00152
Br6 -0.00121 0.00098 -0.00182
Br7 0.00057 -0.00105 -0.00202
Br8 0.00007 0.00058 0.00099
Br9 -0.01560 -0.03317 -0.07134
Br10 0.00057 -0.00098 0.00363
Br11 0.00042 0.00066 -0.00024
Br12 -0.00103 0.00294 -0.00169
Br13 -0.00064 0.00037 0.00000
Br14 0.00216 0.00136 0.00169
Br15 0.00106 -0.00089 0.00027
Br16 -0.00043 0.00104 -0.00060
Br17 -0.00027 0.00052 0.00091
Br18 -0.00010 -0.00014 0.00049
Br19 -0.00111 0.00085 0.00000
Br20 0.00076 -0.00133 0.00086
Br21 0.00031 -0.00031 0.00028
Br22 -0.00056 -0.00031 -0.00007
Sm1 0.00077 0.00008 -0.00063
Sm2 -0.00087 0.00067 -0.00139
Sm3 -0.00220 0.00088 -0.00092
Sm4 0.00210 -0.00165 -0.00055
Sm5 -0.00989 0.00860 0.00227
Sm6 -0.00217 -0.00076 -0.00274
Sm7 -0.00167 -0.00347 0.00450
Sm8 -0.00012 -0.00004 0.00125
Au1 0.03808 0.09130 0.21143
Au2 -0.00240 0.00119 -0.00009
Au3 -0.02264 -0.08171 -0.13536
Au4 0.00165 0.01637 -0.00566
Au5 -0.00143 -0.00175 0.00043
Au6 0.01450 -0.00202 -0.00469

Au2 moved by 0.01492 0.00154 -0.00010; energy -197947.486620
Br1 0.00000 0.00018 -0.00005
Br2 0.00016 -0.00054 -0.00034
Br3 0.00805 0.00167 0.00025
Br4 0.00338 0.00602 -0.00055
Br5 0.00156 0.00229 0.00080
Br6 -0.00053 0.00064 -0.00227
Br7 0.00000 -0.00055 -0.00114
Br8 -0.00012 -0.00082 0.00054
Br9 -0.00101 -0.00029 -0.00145
Br10 -0.00072 0.00036 -0.00184
Br11 0.00007 0.00029 0.00015
Br12 0.00195 0.00165 0.00662
Br13 -0.00045 0.00037 -0.00024
Br14 0.00039 0.00032 0.00028
Br15 0.00115 -0.00082 0.00022
Br16 -0.00066 0.00113 -0.00116
Br17 -0.00014 0.00057 0.00034
Br18 0.00003 -0.00020 0.00001
Br19 -0.00103 0.00087 -0.00017
Br20 0.00046 -0.00102 0.00116
Br21 0.00048 -0.00040 0.00028
Br22 -0.00037 -0.00025 0.00020
Sm1 0.00063 0.00025 0.00054
Sm2 -0.00068 -0.00007 -0.00050
Sm3 -0.00192 0.00164 -0.00096
Sm4 0.00186 -0.00178 0.00070
Sm5 0.00211 0.00312 -0.00015
Sm6 -0.00195 -0.00304 0.00205
Sm7 0.00160 -0.00179 -0.00295
Sm8 0.01976 0.00629 0.02545
Au1 0.00031 -0.00053 0.00086
Au2 -0.09571 0.06286 -0.01049
Au3 -0.00084 0.00674 -0.00205
Au4 0.02582 -0.04627 -0.00989
Au5 0.03806 -0.04058 -0.00284
Au6 -0.00170 0.00170 -0.00141

Au2 moved by -0.01492 -0.00154 0.00010; energy -197947.486645
Br1 0.00000 0.00016 0.00000
Br2 0.00009 -0.00052 -0.00033
Br3 -0.00886 -0.00111 0.00031
Br4 -0.00273 -0.00646 -0.00001
Br5 -0.00046 -0.00193 0.00091
Br6 -0.00060 -0.00101 0.00052
Br7 0.00038 -0.00057 -0.00059
Br8 -0.00025 0.00194 0.00119
Br9 -0.00027 -0.00031 -0.00102
Br10 0.00203 0.00027 0.00434
Br11 0.00122 -0.00047 0.00042
Br12 -0.00335 -0.00150 -0.00748
Br13 -0.00058 0.00039 -0.00021
Br14 0.00079 0.00013 0.00057
Br15 0.00094 -0.00083 0.00021
Br16 -0.00040 0.00098 -0.00087
Br17 -0.00012 0.00049 0.00034
Br18 -0.00003 -0.00014 0.00005
Br19 -0.00106 0.00078 -0.00027
Br20 0.00059 -0.00109 0.00087
Br21 0.00056 -0.00036 0.00018
Br22 -0.00082 -0.00020 -0.00103
Sm1 0.00078 -0.00014 0.00031
Sm2 -0.00072 -0.00003 -0.00037
Sm3 -0.00201 0.00155 -0.00050
Sm4 0.00207 -0.00142 0.00074
Sm5 -0.00077 -0.00076 0.00157
Sm6 0.00071 0.00064 -0.00342
Sm7 -0.00096 0.00176 -0.00136
Sm8 -0.01972 -0.00612 -0.02013
Au1 0.00137 0.00038 -0.00098
Au2 0.09175 -0.06137 0.00718
Au3 -0.00076 -0.00672 0.00220
Au4 -0.02353 0.04680 0.01232
Au5 -0.03593 0.03801 0.00335
Au6 0.00066 -0.00122 0.00097

Au2 moved by 0.00122 0.01495 0.00009; energy -197947.486205
Br1 -0.00004 0.00018 0.00012
Br2 0.00010 -0.00052 -0.00019
Br3 0.00347 0.00116 -0.00012
Br4 0.00807 0.00854 -0.00171
Br5 0.00033 -0.00023 0.00084
Br6 -0.00106 0.00019 -0.00068
Br7 0.00027 -0.00067 0.00009
Br8 0.00024 -0.00049 0.00083
Br9 -0.00075 -0.00089 -0.00080
Br10 -0.00031 0.00070 -0.00241
Br11 0.00027 0.00223 0.00176
Br12 -0.00070 0.00084 0.00065
Br13 -0.00051 0.00038 -0.00016
Br14 0.00039 0.00028 0.00050
Br15 0.00110 -0.00082 0.00031
Br16 -0.00044 0.00106 -0.00084
Br17 -0.00018 0.00054 0.00049
Br18 -0.00002 -0.00017 0.00016
Br19 -0.00108 0.00077 -0.00011
Br20 0.00052 -0.00100 0.00121
Br21 0.00049 -0.00038 0.00033
Br22 -0.00049 -0.00018 -0.00007
Sm1 0.00071 0.00006 0.00009
Sm2 -0.00060 -0.00007 -0.00091
Sm3 -0.00191 0.00160 -0.00130
Sm4 0.00195 -0.00162 0.00047
Sm5 0.00267 0.00166 0.00118
Sm6 -0.00161 -0.00038 -0.00095
Sm7 -0.00148 -0.00088 -0.00377
Sm8 0.00485 0.00017 0.00663
Au1 0.00311 0.00426 -0.00045
Au2 0.06997 -0.15706 -0.01168
Au3 0.01332 0.02431 -0.01500
Au4 -0.05242 0.07474 0.02357
Au5 -0.04910 0.04384 -0.00118
Au6 0.00088 -0.00215 0.00310

Au2 moved by -0.00122 -0.01495 -0.00009; energy -197947.486089
Br1 0.00004 0.00016 -0.00018
Br2 0.00016 -0.00053 -0.00049
Br3 -0.00410 -0.00054 0.00068
Br4 -0.00726 -0.00898 0.00118
Br5 0.00076 0.00055 0.00087
Br6 -0.00009 -0.00057 -0.00101
Br7 0.00011 -0.00045 -0.00184
Br8 -0.00063 0.00163 0.00091
Br9 -0.00053 0.00028 -0.00169
Br10 0.00162 -0.00004 0.00493
Br11 0.00106 -0.00246 -0.00115
Br12 -0.00064 -0.00060 -0.00129
Br13 -0.00053 0.00038 -0.00030
Br14 0.00079 0.00017 0.00034
Br15 0.00099 -0.00083 0.00012
Br16 -0.00062 0.00105 -0.00119
Br17 -0.00008 0.00052 0.00018
Br18 0.00002 -0.00016 -0.00011
Br19 -0.00101 0.00088 -0.00032
Br20 0.00053 -0.00111 0.00081
Br21 0.00055 -0.00039 0.00012
Br22 -0.00071 -0.00027 -0.00079
Sm1 0.00070 0.00004 0.00077
Sm2 -0.00080 -0.00003 0.00006
Sm3 -0.00202 0.00159 -0.00015
Sm4 0.00198 -0.00158 0.00099
Sm5 -0.00135 0.00073 0.00024
Sm6 0.00038 -0.00201 -0.00045
Sm7 0.00202 0.00088 -0.00054
Sm8 -0.00529 -0.00014 -0.00222
Au1 -0.00147 -0.00448 0.00032
Au2 -0.07152 0.15803 0.00687
Au3 -0.01578 -0.02577 0.01620
Au4 0.05185 -0.07204 -0.02010
Au5 0.05282 -0.04662 0.00180
Au6 -0.00199 0.00273 -0.00358

Au2 moved by -0.00131 -0.00015 0.01494; energy -197947.486924
Br1 -0.00002 0.00018 -0.00002
Br2 0.00011 -0.00054 -0.00029
Br3 -0.00193 -0.00077 -0.00094
Br4 0.00082 0.00049 -0.00185
Br5 0.00128 0.00232 0.00119
Br6 -0.00130 -0.00105 0.00117
Br7 0.00000 -0.00036 -0.00002
Br8 0.00023 -0.00072 0.00046
Br9 -0.00023 -0.00032 -0.00047
Br10 0.00076 -0.00279 0.00818
Br11 0.00141 0.00323 0.00243
Br12 -0.00020 0.00084 0.00842
Br13 -0.00055 0.00035 -0.00025
Br14 0.00042 0.00054 0.00051
Br15 0.00121 -0.00090 0.00018
Br16 -0.00045 0.00110 -0.00114
Br17 -0.00016 0.00054 0.00037
Br18 0.00003 -0.00018 0.00002
Br19 -0.00104 0.00087 -0.00012
Br20 0.00031 -0.00139 0.00101
Br21 0.00047 -0.00031 0.00030
Br22 -0.00065 -0.00030 -0.00043
Sm1 0.00068 0.00001 0.00055
Sm2 -0.00062 0.00017 -0.00099
Sm3 -0.00192 0.00136 -0.00070
Sm4 0.00202 -0.00155 0.00058
Sm5 0.00300 0.00453 -0.00273
Sm6 0.00056 -0.00256 0.00199
Sm7 0.00096 -0.00291 -0.00506
Sm8 0.01895 0.00462 0.02743
Au1 0.00086 -0.00126 -0.00103
Au2 -0.00163 -0.01318 -0.05012
Au3 -0.00831 -0.01471 0.00618
Au4 -0.01430 0.02657 0.00541
Au5 -0.00287 -0.00313 -0.00111
Au6 0.00211 0.00123 0.00091

Au2 moved by 0.00131 0.00015 -0.01494; energy -197947.486914
Br1 0.00002 0.00016 -0.00003
Br2 0.00014 -0.00052 -0.00038
Br3 0.00136 0.00137 0.00144
Br4 -0.00019 -0.00108 0.00129
Br5 -0.00016 -0.00192 0.00054
Br6 0.00020 0.00069 -0.00291
Br7 0.00038 -0.00076 -0.00170
Br8 -0.00060 0.00182 0.00128
Br9 -0.00106 -0.00029 -0.00200
Br10 0.00054 0.00335 -0.00549
Br11 -0.00012 -0.00338 -0.00182
Br12 -0.00127 -0.00065 -0.00936
Br13 -0.00048 0.00041 -0.00020
Br14 0.00077 -0.00009 0.00034
Br15 0.00088 -0.00075 0.00026
Br16 -0.00061 0.00101 -0.00088
Br17 -0.00010 0.00052 0.00031
Br18 -0.00003 -0.00016 0.00005
Br19 -0.00104 0.00079 -0.00031
Br20 0.00075 -0.00071 0.00102
Br21 0.00056 -0.00045 0.00016
Br22 -0.00053 -0.00015 -0.00040
Sm1 0.00072 0.00009 0.00030
Sm2 -0.00078 -0.00027 0.00012
Sm3 -0.00201 0.00184 -0.00076
Sm4 0.00191 -0.00165 0.00084
Sm5 -0.00169 -0.00217 0.00417
Sm6 -0.00179 0.00013 -0.00340
Sm7 -0.00040 0.00288 0.00077
Sm8 -0.01862 -0.00436 -0.02247
Au1 0.00082 0.00104 0.00093
Au2 -0.00133 0.01400 0.04758
Au3 0.00646 0.01441 -0.00603
Au4 0.01685 -0.02723 -0.00353
Au5 0.00362 0.00282 0.00165
Au6 -0.00317 -0.00073 -0.00137

Au5 moved by 0.01492 0.00154 -0.00010; energy -197947.486285
Br1 -0.00004 0.00016 -0.00003
Br2 0.00014 -0.00051 -0.00033
Br3 0.00649 0.00717 0.00026
Br4 -0.00015 0.00150 -0.00027
Br5 0.00028 0.00080 0.00093
Br6 -0.00047 -0.00016 -0.00089
Br7 -0.00024 -0.00046 0.00022
Br8 0.00041 0.00044 0.00300
Br9 -0.00087 -0.00057 -0.00119
Br10 0.00183 -0.00035 -0.00040
Br11 0.00098 0.00031 0.00053
Br12 -0.00036 0.00079 0.00070
Br13 -0.00047 0.00039 -0.00026
Br14 0.00048 0.00030 0.00036
Br15 0.00107 -0.00088 0.00021
Br16 -0.00064 0.00096 -0.00155
Br17 -0.00013 0.00058 0.00033
Br18 -0.00001 -0.00023 0.00000
Br19 -0.00107 0.00081 -0.00020
Br20 0.00037 -0.00104 0.00075
Br21 0.00057 -0.00028 0.00034
Br22 -0.00046 -0.00019 -0.00023
Sm1 0.00078 0.00021 0.00030
Sm2 -0.00053 0.00008 -0.00077
Sm3 -0.00185 0.00148 -0.00072
Sm4 0.00200 -0.00178 0.00073
Sm5 0.01465 0.00445 -0.00965
Sm6 -0.00364 -0.00156 -0.00169
Sm7 0.00038 -0.00114 -0.00276
Sm8 -0.00064 0.00190 0.00291
Au1 0.00021 0.00125 0.00195
Au2 0.03625 -0.04781 -0.00164
Au3 0.02262 0.00464 -0.01234
Au4 0.00019 0.00077 0.00361
Au5 -0.13785 0.06397 0.00776
Au6 0.05972 -0.03601 0.01004

Au5 moved by -0.01492 -0.00154 0.00010; energy -197947.486325
Br1 0.00004 0.00017 -0.00003
Br2 0.00012 -0.00054 -0.00035
Br3 -0.00702 -0.00642 0.00031
Br4 0.00082 -0.00198 -0.00025
Br5 0.00081 -0.00041 0.00079
Br6 -0.00063 -0.00020 -0.00083
Br7 0.00066 -0.00069 -0.00197
Br8 -0.00081 0.00070 -0.00127
Br9 -0.00043 -0.00005 -0.00128
Br10 -0.00051 0.00097 0.00293
Br11 0.00033 -0.00050 0.00007
Br12 -0.00092 -0.00057 -0.00129
Br13 -0.00057 0.00036 -0.00020
Br14 0.00071 0.00014 0.00047
Br15 0.00102 -0.00077 0.00022
Br16 -0.00042 0.00114 -0.00050
Br17 -0.00012 0.00048 0.00033
Br18 0.00002 -0.00011 0.00005
Br19 -0.00102 0.00085 -0.00024
Br20 0.00068 -0.00106 0.00127
Br21 0.00047 -0.00048 0.00012
Br22 -0.00073 -0.00026 -0.00062
Sm1 0.00062 -0.00010 0.00059
Sm2 -0.00088 -0.00019 -0.00006
Sm3 -0.00208 0.00172 -0.00070
Sm4 0.00193 -0.00142 0.00073
Sm5 -0.01295 -0.00197 0.01053
Sm6 0.00231 -0.00092 0.00031
Sm7 0.00018 0.00111 -0.00159
Sm8 0.00006 -0.00173 0.00145
Au1 0.00150 -0.00154 -0.00214
Au2 -0.03983 0.05076 -0.00025
Au3 -0.02589 -0.00467 0.01339
Au4 0.00245 -0.00170 -0.00167
Au5 0.13751 -0.06435 -0.00871
Au6 -0.05745 0.03426 -0.00959

Au5 moved by 0.00122 0.01495 0.00009; energy -197947.486652
Br1 0.00004 0.00014 -0.00033
Br2 0.00021 -0.00051 -0.00065
Br3 0.00618 0.00435 0.00140
Br4 0.00061 0.00662 0.00096
Br5 0.00097 0.00138 0.00063
Br6 -0.00010 0.00105 -0.00240
Br7 0.00040 0.00022 0.00206
Br8 -0.00052 0.00004 0.00141
Br9 -0.00060 -0.00074 -0.00146
Br10 0.00069 0.00014 0.00036
Br11 0.00043 0.00078 0.00108
Br12 0.00035 0.00036 0.00021
Br13 -0.00045 0.00041 -0.00034
Br14 0.00067 0.00003 0.00006
Br15 0.00105 -0.00074 0.00006
Br16 -0.00083 0.00091 -0.00220
Br17 -0.00005 0.00055 0.00003
Br18 0.00005 -0.00021 -0.00029
Br19 -0.00105 0.00082 -0.00030
Br20 0.00056 -0.00085 0.00064
Br21 0.00053 -0.00045 0.00005
Br22 -0.00055 -0.00010 -0.00058
Sm1 0.00082 0.00027 0.00089
Sm2 -0.00075 -0.00005 0.00096
Sm3 -0.00198 0.00165 -0.00007
Sm4 0.00203 -0.00182 0.00146
Sm5 0.00030 0.00158 -0.00004
Sm6 -0.00113 0.00647 -0.01661
Sm7 -0.00217 0.00072 -0.00313
Sm8 0.00578 0.00890 0.01029
Au1 -0.00147 -0.00048 0.00129
Au2 -0.04362 0.04603 -0.00745
Au3 -0.00037 -0.00396 0.00116
Au4 0.00293 -0.00283 0.00233
Au5 0.06367 -0.09135 0.01293
Au6 -0.03263 0.02067 -0.00438

Au5 moved by -0.00122 -0.01495 -0.00009; energy -197947.486652
Br1 -0.00005 0.00019 0.00028
Br2 0.00004 -0.00055 -0.00002
Br3 -0.00664 -0.00372 -0.00085
Br4 0.00004 -0.00740 -0.00155
Br5 0.00015 -0.00100 0.00109
Br6 -0.00102 -0.00143 0.00068
Br7 -0.00002 -0.00132 -0.00384
Br8 0.00013 0.00108 0.00029
Br9 -0.00071 0.00012 -0.00103
Br10 0.00061 0.00046 0.00211
Br11 0.00084 -0.00098 -0.00051
Br12 -0.00166 -0.00016 -0.00082
Br13 -0.00059 0.00035 -0.00011
Br14 0.00051 0.00042 0.00080
Br15 0.00104 -0.00092 0.00038
Br16 -0.00023 0.00119 0.00020
Br17 -0.00021 0.00051 0.00065
Br18 -0.00005 -0.00012 0.00036
Br19 -0.00104 0.00084 -0.00013
Br20 0.00050 -0.00125 0.00139
Br21 0.00051 -0.00030 0.00041
Br22 -0.00063 -0.00035 -0.00025
Sm1 0.00058 -0.00017 -0.00004
Sm2 -0.00065 -0.00005 -0.00185
Sm3 -0.00195 0.00154 -0.00140
Sm4 0.00189 -0.00137 -0.00004
Sm5 0.00111 0.00082 0.00139
Sm6 -0.00017 -0.00901 0.01571
Sm7 0.00280 -0.00075 -0.00115
Sm8 -0.00627 -0.00841 -0.00545
Au1 0.00320 0.00027 -0.00138
Au2 0.03839 -0.04287 0.00536
Au3 -0.00124 0.00423 -0.00110
Au4 -0.00032 0.00205 -0.00032
Au5 -0.06118 0.08822 -0.01324
Au6 0.03230 -0.02015 0.00399

Au5 moved by -0.00131 -0.00015 0.01494; energy -197947.486863
Br1 -0.00011 0.00017 0.00056
Br2 -0.00004 -0.00053 0.00017
Br3 -0.00009 0.00125 -0.00293
Br4 0.00033 -0.00020 -0.00257
Br5 0.00180 -0.00023 0.00072
Br6 -0.00087 -0.00248 0.00149
Br7 0.00164 0.00270 0.00520
Br8 0.00205 0.00113 0.00534
Br9 -0.00104 0.00026 -0.00205
Br10 -0.00165 0.00088 0.00485
Br11 -0.00170 -0.00062 -0.00048
Br12 -0.00122 -0.00166 -0.00055
Br13 -0.00062 0.00055 0.00009
Br14 0.00070 -0.00019 0.00064
Br15 0.00099 -0.00072 0.00033
Br16 -0.00025 0.00116 0.00032
Br17 -0.00027 0.00051 0.00086
Br18 -0.00012 -0.00012 0.00061
Br19 -0.00108 0.00069 0.00008
Br20 0.00100 -0.00083 0.00195
Br21 0.00047 -0.00049 0.00046
Br22 -0.00058 -0.00024 -0.00017
Sm1 0.00087 -0.00011 -0.00121
Sm2 -0.00065 -0.00018 -0.00089
Sm3 -0.00193 0.00173 -0.00234
Sm4 0.00204 -0.00141 -0.00032
Sm5 -0.00104 -0.00105 0.00371
Sm6 -0.00025 -0.01458 0.02432
Sm7 -0.00050 0.00113 -0.00253
Sm8 0.00268 0.00422 0.01342
Au1 -0.00234 -0.00176 -0.00077
Au2 -0.00752 0.00342 -0.00259
Au3 -0.01434 -0.00090 0.00474
Au4 -0.00014 0.00291 0.00178
Au5 0.01923 0.00718 -0.05085
Au6 0.00456 -0.00159 -0.00137

Au5 moved by 0.00131 0.00015 -0.01494; energy -197947.486922
Br1 0.00011 0.00016 -0.00061
Br2 0.00029 -0.00053 -0.00083
Br3 -0.00060 -0.00069 0.00346
Br4 0.00035 -0.00028 0.00198
Br5 -0.00066 0.00059 0.00099
Br6 -0.00024 0.00215 -0.00324
Br7 -0.00127 -0.00395 -0.00709
Br8 -0.00237 0.00001 -0.00352
Br9 -0.00025 -0.00089 -0.00043
Br10 0.00289 -0.00023 -0.00222
Br11 0.00294 0.00042 0.00105
Br12 -0.00007 0.00189 -0.00005
Br13 -0.00042 0.00021 -0.00054
Br14 0.00049 0.00065 0.00021
Br15 0.00109 -0.00094 0.00011
Br16 -0.00080 0.00095 -0.00232
Br17 0.00001 0.00055 -0.00018
Br18 0.00012 -0.00021 -0.00054
Br19 -0.00101 0.00097 -0.00051
Br20 0.00005 -0.00128 0.00008
Br21 0.00057 -0.00026 0.00000
Br22 -0.00061 -0.00021 -0.00067
Sm1 0.00053 0.00021 0.00205
Sm2 -0.00074 0.00008 -0.00002
Sm3 -0.00199 0.00146 0.00088
Sm4 0.00189 -0.00178 0.00174
Sm5 0.00272 0.00353 -0.00259
Sm6 -0.00110 0.01132 -0.02461
Sm7 0.00108 -0.00123 -0.00179
Sm8 -0.00320 -0.00379 -0.00877
Au1 0.00406 0.00155 0.00063
Au2 0.00505 -0.00269 0.00058
Au3 0.01221 0.00111 -0.00459
Au4 0.00276 -0.00379 0.00017
Au5 -0.01801 -0.00740 0.05014
Au6 -0.00587 0.00232 0.00102
```

The force constants are Φ(iα, jβ) = −ΔF(jβ)/Δu(iα), with the forces at rest taken off. In the first cell the force on Br1 changes by -0.05107 eV/Å along its shift, so its spring that way is 0.05107/0.015 = 3.404 eV/Å² from this one sense. The two senses are averaged, and symmetry supplies the other atoms.

An exact Φ is symmetric, and each row sums to zero over the atoms, since moving the whole crystal costs nothing. The raw one is asymmetric by 0.00015 eV/Å² in root mean square and 0.0042 at most, and its sums miss zero by up to 0.00013. Both faults were taken out. That repair, weighted by the masses and applied to a mode's eigenvector, measures the mode's noise, which is taken as no less than the root-mean-square asymmetry divided by the mode's mean mass, weighted by the squared displacements. For the lowest mode its size is 8.77e-06 eV/Å²/amu, which is worth 521.47 × √8.77e-06 = 1.5 cm⁻¹. A mode whose frequency is under its own noise can't be told from zero.

Each site's own block of Φ gives the springs that hold it when all other atoms stand still, and the frequencies at which it would rattle alone:

| Site | Atoms | Principal springs (eV/Å²) | Lone frequencies (cm⁻¹) |
| --- | --- | --- | --- |
| Br1 | 2 | 3.29 3.50 5.54 | 106 109 137 |
| Br2 | 2 | 3.34 3.50 5.89 | 107 109 142 |
| Br3 | 2 | 3.38 4.74 5.51 | 107 127 137 |
| Br5 | 2 | 2.38 3.33 4.96 | 90 107 130 |
| Br7 | 2 | 2.70 3.50 4.68 | 96 109 126 |
| Br9 | 2 | 2.56 4.10 9.22 | 93 118 177 |
| Br11 | 2 | 2.67 3.87 5.44 | 95 115 136 |
| Br13 | 2 | 1.87 3.13 6.86 | 80 103 153 |
| Br14 | 2 | 2.67 4.67 6.09 | 95 126 144 |
| Br15 | 2 | 1.88 3.12 6.15 | 80 103 145 |
| Br16 | 2 | 3.68 4.11 5.74 | 112 118 140 |
| Sm1 | 2 | 5.52 6.77 9.31 | 100 111 130 |
| Sm3 | 2 | 5.33 7.14 9.52 | 98 114 131 |
| Sm5 | 2 | 5.62 7.24 8.81 | 101 114 126 |
| Sm7 | 2 | 5.52 6.68 7.63 | 100 110 118 |
| Au1 | 2 | 3.37 4.00 19.00 | 68 74 162 |
| Au2 | 2 | 2.50 4.04 14.58 | 59 75 142 |
| Au5 | 2 | 2.10 4.07 13.32 | 54 75 136 |

### The modes

Dividing Φ by the square roots of the two masses gives the dynamical matrix, whose eigenvalues are the squared frequencies. Three are the crystal's rigid translations, which leaves 105 optical modes. The matrix was first split by the point group's representations, so that each mode has a label however close two frequencies lie. By symmetry the optical modes are 54Ag, allowed in Raman spectra alone; 51Au, allowed in infrared spectra alone.

For the highest mode the eigenvalue is 0.2003 eV/Å²/amu, and 521.47 × √0.2003 = 233.4 cm⁻¹. These are transverse frequencies, without the field of a long polar wave. The number of atoms that take part is the inverse of the sum of the squares of their shares of the kinetic energy.

| Mode | cm⁻¹ | THz | Symmetry | Allowed in | Atoms taking part | Kinetic energy and motion |
| --- | --- | --- | --- | --- | --- | --- |
| 1 | 23.3 | 0.70 | Ag | Raman | 12.3 | Au 57%, Br 25%, Sm 18% |
| 2 | 23.8 | 0.71 | Au | infrared | 13.4 | Au 59%, Br 27% |
| 3 | 28.1 | 0.84 | Au | infrared | 14.5 | Au 56%, Br 24%, Sm 20% |
| 4 | 30.5 | 0.91 | Ag | Raman | 20.1 | Au 41%, Br 36%, Sm 23% |
| 5 | 30.8 | 0.92 | Au | infrared | 15.2 | Au 50%, Br 28%, Sm 21% |
| 6 | 37.1 | 1.11 | Ag | Raman | 24.5 | Br 52%, Sm 39% |
| 7 | 40.1 | 1.20 | Ag | Raman | 7.9 | Au 53%, Sm 33% |
| 8 | 40.8 | 1.22 | Au | infrared | 19.7 | Au 42%, Sm 33%, Br 26% |
| 9 | 42.1 | 1.26 | Au | infrared | 13.5 | Au 54%, Br 26%, Sm 20% |
| 10 | 42.4 | 1.27 | Au | infrared | 17.5 | Au 51%, Br 29%, Sm 20% |
| 11 | 48.3 | 1.45 | Ag | Raman | 3.1 | Au 92% |
| 12 | 50.5 | 1.51 | Au | infrared | 22.3 | Sm 36%, Br 35%, Au 29% |
| 13 | 50.5 | 1.51 | Ag | Raman | 18.9 | Sm 42%, Br 40%, Au 19% |
| 14 | 51.8 | 1.55 | Au | infrared | 18.5 | Br 50%, Sm 40% |
| 15 | 55.0 | 1.65 | Ag | Raman | 20.3 | Sm 48%, Br 43% |
| 16 | 55.2 | 1.65 | Au | infrared | 10.9 | Sm 38%, Au 31%, Br 31% |
| 17 | 56.1 | 1.68 | Ag | Raman | 21.2 | Br 48%, Sm 44% |
| 18 | 59.0 | 1.77 | Au | infrared | 12.6 | Sm 51%, Br 44% |
| 19 | 59.2 | 1.77 | Ag | Raman | 21.0 | Br 47%, Sm 33%, Au 20% |
| 20 | 60.7 | 1.82 | Ag | Raman | 12.6 | Sm 51%, Br 40% |
| 21 | 61.4 | 1.84 | Au | infrared | 20.1 | Sm 39%, Br 31%, Au 30% |
| 22 | 62.6 | 1.88 | Ag | Raman | 14.3 | Br 56%, Sm 31% |
| 23 | 63.2 | 1.89 | Au | infrared | 9.6 | Br 75% |
| 24 | 64.6 | 1.94 | Au | infrared | 8.6 | Br 79% |
| 25 | 65.4 | 1.96 | Ag | Raman | 18.3 | Br 58%, Au 22%, Sm 20% |
| 26 | 67.8 | 2.03 | Ag | Raman | 15.3 | Br 51%, Sm 43% |
| 27 | 70.0 | 2.10 | Au | infrared | 15.9 | Br 44%, Au 34%, Sm 22% |
| 28 | 72.3 | 2.17 | Ag | Raman | 20.7 | Br 47%, Au 28%, Sm 25% |
| 29 | 74.3 | 2.23 | Au | infrared | 18.0 | Br 63%, Au 19%, Sm 18% |
| 30 | 78.0 | 2.34 | Ag | Raman | 20.3 | Br 60%, Sm 24%, Au 16% |
| 31 | 78.8 | 2.36 | Au | infrared | 13.1 | Au 59%, Br 27% |
| 32 | 79.5 | 2.38 | Ag | Raman | 13.8 | Br 51%, Au 42% |
| 33 | 80.7 | 2.42 | Ag | Raman | 12.3 | Au 50%, Br 43% |
| 34 | 81.5 | 2.44 | Au | infrared | 16.4 | Br 92% |
| 35 | 81.7 | 2.45 | Au | infrared | 19.1 | Br 82% |
| 36 | 84.3 | 2.53 | Au | infrared | 15.9 | Br 58%, Au 31% |
| 37 | 86.4 | 2.59 | Ag | Raman | 22.4 | Br 79% |
| 38 | 87.7 | 2.63 | Au | infrared | 15.5 | Br 75%, Au 19% |
| 39 | 88.3 | 2.65 | Ag | Raman | 16.4 | Br 78%, Sm 16% |
| 40 | 88.6 | 2.66 | Ag | Raman | 13.7 | Br 65%, Au 20% |
| 41 | 90.1 | 2.70 | Au | infrared | 14.8 | Br 81%, Sm 16% |
| 42 | 92.2 | 2.76 | Ag | Raman | 18.8 | Br 83% |
| 43 | 95.3 | 2.86 | Au | infrared | 15.7 | Br 71%, Sm 16% |
| 44 | 95.3 | 2.86 | Ag | Raman | 21.2 | Br 69%, Sm 23% |
| 45 | 97.0 | 2.91 | Ag | Raman | 15.8 | Br 79%, Sm 16% |
| 46 | 97.5 | 2.92 | Au | infrared | 16.7 | Br 78%, Sm 17% |
| 47 | 99.9 | 3.00 | Au | infrared | 18.0 | Br 55%, Sm 30%, Au 15% |
| 48 | 102.4 | 3.07 | Au | infrared | 12.6 | Br 75%, Sm 20% |
| 49 | 103.1 | 3.09 | Ag | Raman | 18.7 | Br 82%, Sm 16% |
| 50 | 105.5 | 3.16 | Au | infrared | 19.1 | Br 62%, Sm 30% |
| 51 | 105.8 | 3.17 | Ag | Raman | 19.9 | Br 71%, Sm 21% |
| 52 | 106.6 | 3.20 | Au | infrared | 17.6 | Br 87% |
| 53 | 107.3 | 3.22 | Ag | Raman | 22.4 | Br 64%, Sm 26% |
| 54 | 109.9 | 3.29 | Ag | Raman | 11.7 | Br 86% |
| 55 | 110.8 | 3.32 | Ag | Raman | 23.5 | Br 71%, Sm 21% |
| 56 | 112.5 | 3.37 | Au | infrared | 22.1 | Br 83%, Sm 16% |
| 57 | 113.0 | 3.39 | Ag | Raman | 18.2 | Br 87% |
| 58 | 113.5 | 3.40 | Au | infrared | 13.8 | Br 85% |
| 59 | 116.5 | 3.49 | Au | infrared | 20.2 | Br 82%, Sm 16% |
| 60 | 119.6 | 3.58 | Ag | Raman | 23.2 | Br 85% |
| 61 | 119.7 | 3.59 | Ag | Raman | 19.8 | Br 81%, Sm 17% |
| 62 | 119.8 | 3.59 | Au | infrared | 20.9 | Br 83% |
| 63 | 121.7 | 3.65 | Au | infrared | 23.0 | Br 78%, Sm 21% |
| 64 | 122.8 | 3.68 | Ag | Raman | 17.3 | Br 82%, Sm 15% |
| 65 | 124.0 | 3.72 | Ag | Raman | 17.9 | Br 72%, Sm 19% |
| 66 | 126.4 | 3.79 | Au | infrared | 16.6 | Br 76%, Sm 19% |
| 67 | 127.7 | 3.83 | Au | infrared | 23.9 | Br 78%, Sm 20% |
| 68 | 128.4 | 3.85 | Au | infrared | 12.9 | Br 60%, Sm 40% |
| 69 | 128.5 | 3.85 | Ag | Raman | 23.2 | Br 80%, Sm 18% |
| 70 | 131.8 | 3.95 | Ag | Raman | 12.3 | Br 86% |
| 71 | 132.8 | 3.98 | Ag | Raman | 13.2 | Br 81%, Sm 18% |
| 72 | 133.1 | 3.99 | Ag | Raman | 22.0 | Br 75%, Sm 23% |
| 73 | 134.1 | 4.02 | Au | infrared | 16.0 | Br 78%, Sm 18% |
| 74 | 134.2 | 4.02 | Au | infrared | 14.9 | Br 74%, Sm 22% |
| 75 | 137.3 | 4.12 | Ag | Raman | 20.4 | Br 79% |
| 76 | 137.6 | 4.13 | Au | infrared | 16.5 | Br 68%, Sm 31% |
| 77 | 138.2 | 4.14 | Au | infrared | 22.0 | Br 83%, Sm 15% |
| 78 | 138.8 | 4.16 | Ag | Raman | 20.7 | Br 68%, Sm 27% |
| 79 | 140.9 | 4.22 | Ag | Raman | 8.3 | Au 66%, Br 26% |
| 80 | 141.8 | 4.25 | Ag | Raman | 15.2 | Br 74%, Sm 24% |
| 81 | 142.8 | 4.28 | Au | infrared | 7.2 | Au 78% |
| 82 | 143.4 | 4.30 | Au | infrared | 23.8 | Br 73%, Sm 18% |
| 83 | 145.8 | 4.37 | Ag | Raman | 16.4 | Br 83% |
| 84 | 146.1 | 4.38 | Au | infrared | 17.2 | Br 83%, Sm 17% |
| 85 | 149.9 | 4.49 | Au | infrared | 8.2 | Br 79%, Sm 18% |
| 86 | 149.9 | 4.49 | Ag | Raman | 22.7 | Br 79% |
| 87 | 151.0 | 4.53 | Ag | Raman | 7.5 | Br 77%, Sm 16% |
| 88 | 152.6 | 4.57 | Au | infrared | 18.5 | Br 66%, Sm 30% |
| 89 | 153.3 | 4.60 | Ag | Raman | 14.3 | Br 80%, Sm 20% |
| 90 | 155.5 | 4.66 | Au | infrared | 13.6 | Br 90% |
| 91 | 155.5 | 4.66 | Ag | Raman | 19.5 | Br 82% |
| 92 | 160.7 | 4.82 | Ag | Raman | 11.2 | Br 52%, Sm 45% |
| 93 | 164.2 | 4.92 | Ag | Raman | 15.3 | Br 49%, Sm 38% |
| 94 | 165.7 | 4.97 | Au | infrared | 22.8 | Br 72%, Sm 26% |
| 95 | 168.8 | 5.06 | Au | infrared | 13.0 | Br 56%, Sm 43% |
| 96 | 170.9 | 5.12 | Au | infrared | 16.9 | Br 67%, Sm 33% |
| 97 | 172.0 | 5.16 | Ag | Raman | 15.8 | Br 64%, Sm 33% |
| 98 | 172.5 | 5.17 | Ag | Raman | 19.7 | Br 64%, Sm 32% |
| 99 | 179.1 | 5.37 | Au | infrared | 12.7 | Br 62%, Sm 38% |
| 100 | 180.0 | 5.40 | Ag | Raman | 10.4 | Br 64%, Sm 36% |
| 101 | 184.7 | 5.54 | Au | infrared | 12.7 | Br 53%, Sm 45% |
| 102 | 184.8 | 5.54 | Ag | Raman | 9.2 | Br 58%, Sm 40% |
| 103 | 195.7 | 5.87 | Ag | Raman | 4.0 | Au 99% |
| 104 | 199.7 | 5.99 | Au | infrared | 4.9 | Br 77%; stretches Au–Br |
| 105 | 233.4 | 7.00 | Ag | Raman | 3.7 | Au 67%, Br 33%; stretches Au–Br |

The eigenvectors of the lowest and highest modes follow, weighted by mass and of unit length, with one partner of any degenerate set:

| Atom | 23 cm⁻¹ (Ag) | 24 cm⁻¹ (Au) | 28 cm⁻¹ (Au) | 200 cm⁻¹ (Au) | 233 cm⁻¹ (Ag) |
| --- | --- | --- | --- | --- | --- |
| Br1 | 0.005 0.005 -0.033 | -0.143 0.006 0.036 | 0.059 0.119 0.029 | 0.004 -0.012 0.045 | 0.000 0.000 0.000 |
| Br2 | 0.004 -0.003 -0.031 | -0.140 0.013 0.033 | 0.055 0.119 0.056 | 0.017 0.009 -0.041 | 0.000 0.001 -0.003 |
| Br3 | 0.024 -0.021 0.031 | 0.090 0.023 0.054 | -0.063 -0.029 -0.058 | 0.025 0.013 -0.044 | 0.002 0.001 0.003 |
| Br4 | -0.024 0.021 -0.031 | 0.090 0.023 0.054 | -0.063 -0.029 -0.058 | 0.025 0.013 -0.044 | -0.002 -0.001 -0.003 |
| Br5 | -0.102 0.075 -0.010 | -0.021 -0.002 0.077 | -0.019 -0.012 -0.066 | 0.022 -0.005 0.009 | 0.002 0.003 -0.005 |
| Br6 | 0.102 -0.075 0.010 | -0.021 -0.002 0.077 | -0.019 -0.012 -0.066 | 0.022 -0.005 0.009 | -0.002 -0.003 0.005 |
| Br7 | 0.101 -0.039 0.007 | -0.029 0.022 0.070 | -0.039 0.048 -0.038 | 0.006 -0.014 -0.018 | -0.004 0.004 0.010 |
| Br8 | -0.101 0.039 -0.007 | -0.029 0.022 0.070 | -0.039 0.048 -0.038 | 0.006 -0.014 -0.018 | 0.004 -0.004 -0.010 |
| Br9 | 0.076 -0.147 0.064 | -0.058 0.032 -0.061 | 0.023 0.061 0.066 | -0.039 -0.217 -0.510 | 0.064 0.166 0.357 |
| Br10 | -0.076 0.147 -0.064 | -0.058 0.032 -0.061 | 0.023 0.061 0.066 | -0.039 -0.217 -0.510 | -0.064 -0.166 -0.357 |
| Br11 | -0.081 0.045 -0.013 | -0.012 0.012 -0.033 | -0.021 -0.047 -0.034 | 0.000 0.024 -0.014 | 0.003 0.013 -0.007 |
| Br12 | 0.081 -0.045 0.013 | -0.012 0.012 -0.033 | -0.021 -0.047 -0.034 | 0.000 0.024 -0.014 | -0.003 -0.013 0.007 |
| Br13 | -0.087 0.045 -0.068 | -0.104 -0.001 0.056 | 0.024 0.108 0.024 | -0.129 0.035 0.079 | -0.023 0.006 0.015 |
| Br14 | 0.092 -0.043 -0.011 | -0.120 0.004 0.030 | 0.038 0.112 0.071 | 0.158 0.063 0.109 | -0.037 -0.023 -0.029 |
| Br15 | 0.087 -0.038 0.065 | -0.113 0.000 0.060 | 0.008 0.113 -0.025 | 0.027 -0.015 -0.013 | -0.002 0.001 0.002 |
| Br16 | -0.111 0.052 -0.017 | -0.119 0.018 0.021 | 0.029 0.065 0.024 | 0.022 -0.042 0.027 | 0.008 -0.013 0.003 |
| Br17 | -0.004 0.003 0.031 | -0.140 0.013 0.033 | 0.055 0.119 0.056 | 0.017 0.009 -0.041 | 0.000 -0.001 0.003 |
| Br18 | -0.005 -0.005 0.033 | -0.143 0.006 0.036 | 0.059 0.119 0.029 | 0.004 -0.012 0.045 | 0.000 0.000 0.000 |
| Br19 | -0.087 0.038 -0.065 | -0.113 0.000 0.060 | 0.008 0.113 -0.025 | 0.027 -0.015 -0.013 | 0.002 -0.001 -0.002 |
| Br20 | 0.111 -0.052 0.017 | -0.119 0.018 0.021 | 0.029 0.065 0.024 | 0.022 -0.042 0.027 | -0.008 0.013 -0.003 |
| Br21 | 0.087 -0.045 0.068 | -0.104 -0.001 0.056 | 0.024 0.108 0.024 | -0.129 0.035 0.079 | 0.023 -0.006 -0.015 |
| Br22 | -0.092 0.043 0.011 | -0.120 0.004 0.030 | 0.038 0.112 0.071 | 0.158 0.063 0.109 | 0.037 0.023 0.029 |
| Sm1 | -0.102 0.046 -0.051 | -0.168 0.013 0.056 | 0.035 0.166 0.036 | -0.017 0.096 -0.039 | -0.001 0.010 -0.001 |
| Sm2 | 0.102 -0.046 0.051 | -0.168 0.013 0.056 | 0.035 0.166 0.036 | -0.017 0.096 -0.039 | 0.001 -0.010 0.001 |
| Sm3 | 0.108 -0.053 0.043 | -0.175 0.004 0.043 | 0.060 0.149 0.074 | -0.037 -0.105 -0.049 | 0.008 0.011 0.001 |
| Sm4 | -0.108 0.053 -0.043 | -0.175 0.004 0.043 | 0.060 0.149 0.074 | -0.037 -0.105 -0.049 | -0.008 -0.011 -0.001 |
| Sm5 | 0.180 -0.110 0.040 | 0.035 0.009 0.068 | -0.027 -0.048 0.050 | -0.074 0.090 0.027 | 0.027 -0.034 -0.023 |
| Sm6 | -0.180 0.110 -0.040 | 0.035 0.009 0.068 | -0.027 -0.048 0.050 | -0.074 0.090 0.027 | -0.027 0.034 0.023 |
| Sm7 | 0.044 -0.093 0.029 | 0.025 0.006 -0.007 | -0.079 -0.037 -0.158 | -0.049 -0.055 0.066 | 0.018 0.018 -0.025 |
| Sm8 | -0.044 0.093 -0.029 | 0.025 0.006 -0.007 | -0.079 -0.037 -0.158 | -0.049 -0.055 0.066 | -0.018 -0.018 0.025 |
| Au1 | -0.036 -0.262 0.174 | 0.175 0.028 -0.174 | -0.047 -0.037 0.231 | 0.096 0.095 0.210 | -0.117 -0.286 -0.487 |
| Au2 | 0.193 0.193 -0.288 | 0.296 -0.062 -0.244 | 0.017 -0.299 -0.225 | -0.007 -0.014 0.014 | -0.005 -0.003 0.006 |
| Au3 | 0.036 0.262 -0.174 | 0.175 0.028 -0.174 | -0.047 -0.037 0.231 | 0.096 0.095 0.210 | 0.117 0.286 0.487 |
| Au4 | -0.193 -0.193 0.288 | 0.296 -0.062 -0.244 | 0.017 -0.299 -0.225 | -0.007 -0.014 0.014 | 0.005 0.003 -0.006 |
| Au5 | 0.098 0.126 -0.051 | 0.266 -0.075 0.059 | -0.018 -0.284 -0.039 | -0.006 -0.001 0.008 | 0.005 0.000 0.001 |
| Au6 | -0.098 -0.126 0.051 | 0.266 -0.075 0.059 | -0.018 -0.284 -0.039 | -0.006 -0.001 0.008 | -0.005 0.000 -0.001 |

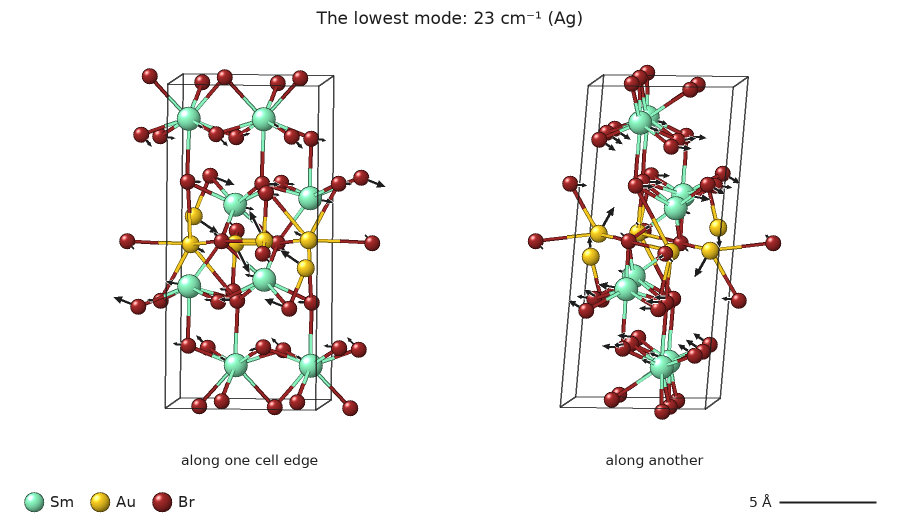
The lowest mode of polymorph S18 of Sm4Au3Br11, at 23 cm⁻¹ (Ag). Its kinetic energy and motion: Au 57%, Br 25%, Sm 18%. The arrows give the atoms' displacements, much enlarged and seen along two edges of the cell. Those under 15% of the largest are left out.

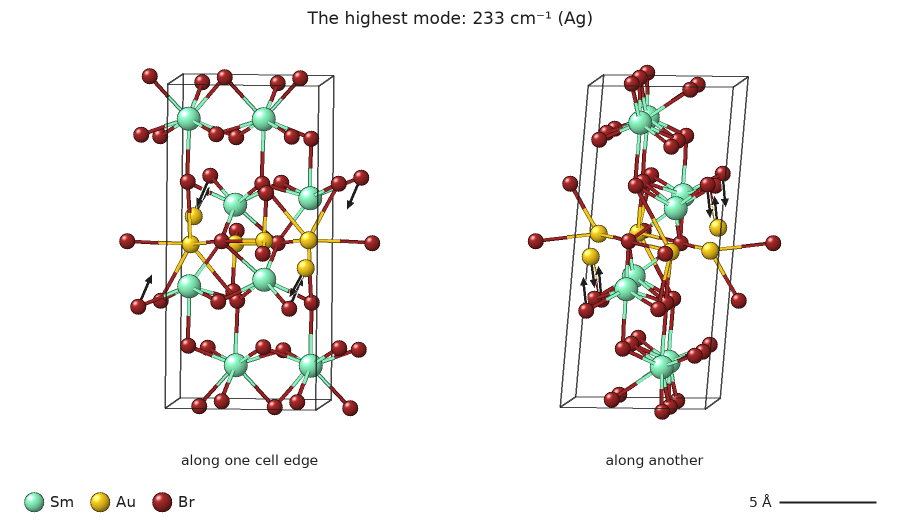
The highest mode of polymorph S18 of Sm4Au3Br11, at 233 cm⁻¹ (Ag). Its kinetic energy and motion: Au 67%, Br 33%; stretches Au–Br. The arrows give the atoms' displacements, much enlarged and seen along two edges of the cell. Those under 15% of the largest are left out.

### Convergence and error bars

To test the settings, a mode was frozen in, by 0.03 Å for the atom that moves most, in both senses. The table has its normal coordinate Q in Å √amu, and the returned forces projected on it, in eV/(Å √amu). The frequency is 521.47 times the root of (F₋ − F₊)/2Q.

| Mode | k-mesh | Cutoff (eV) | Q | F₊ | F₋ | cm⁻¹ |
| --- | --- | --- | --- | --- | --- | --- |
| 23 cm⁻¹ (Ag) | 5×5×2 | 500 | 1.06047 | -0.002151 | 0.002133 | 23.44 |
| 23 cm⁻¹ (Ag) | 7×7×3 | 500 | 1.06047 | -0.001410 | 0.002813 | 23.27 |
| 23 cm⁻¹ (Ag) | 5×5×2 | 650 | 1.06047 | -0.002144 | 0.002141 | 23.44 |
| 233 cm⁻¹ (Ag) | 5×5×2 | 500 | 0.67228 | -0.136372 | 0.135126 | 234.33 |
| 233 cm⁻¹ (Ag) | 7×7×3 | 500 | 0.67228 | -0.136392 | 0.135048 | 234.30 |
| 233 cm⁻¹ (Ag) | 5×5×2 | 650 | 0.67228 | -0.136320 | 0.135174 | 234.33 |

So the mode at 23 cm⁻¹ (Ag) moves by 0.17 for the finer mesh, 0.00 for the higher cutoff, 0.10 for freezing the mode in place of single atoms and 0.05 for the noise in the force constants, which add in quadrature to ±0.3 cm⁻¹.

So the mode at 233 cm⁻¹ (Ag) moves by 0.03 for the finer mesh, 0.00 for the higher cutoff, 0.96 for freezing the mode in place of single atoms and 0.01 for the noise in the force constants, which add in quadrature to ±1.0 cm⁻¹.

The error bars are numerical, and rounded up. They leave out the functional's own error, which is usually the larger, and all effects of temperature.

### Against the learned potential

The search kept no frequencies for this cell, so they can't be compared.


```
Our DFT code, r²SCAN+rVV10 with spin, a relaxation of the cell and the atoms: 36 atoms (P-1 at rest), 5×5×2 k-points, 500 eV, 40 s on one NVIDIA H100 GPU
Our DFT code, r²SCAN+rVV10 with spin, the forces and stress at rest: 36 atoms (P-1 at rest), 5×5×2 k-points, 500 eV, 5 s on one NVIDIA H100 GPU
Our DFT code, r²SCAN+rVV10 with spin, the forces of a displaced cell: 36 atoms (P-1 at rest), 5×5×2 k-points, 500 eV, 7 s (median of 108 runs) on one NVIDIA H100 GPU
Our DFT code, r²SCAN+rVV10 with spin, the forces of a frozen mode: 36 atoms (P-1 at rest), 5×5×2 k-points, 500 eV, 5 s (median of 4 runs) on one NVIDIA H100 GPU
Our DFT code, r²SCAN+rVV10 with spin, the forces of a frozen mode: 36 atoms (P-1 at rest), 7×7×3 k-points, 500 eV, 8 s (median of 4 runs) on one NVIDIA H100 GPU
Our DFT code, r²SCAN+rVV10 with spin, the forces of a frozen mode: 36 atoms (P-1 at rest), 5×5×2 k-points, 650 eV, 6 s (median of 4 runs) on one NVIDIA H100 GPU
```

### Limits

Only Γ was calculated, so these modes say nothing of distortions that enlarge the cell. They are harmonic, at 0 K.

## Isotope shifts of the vibrations: polymorph S18 of Sm4Au3Br11

The modes are from r²SCAN+rVV10, in our DFT code. The log of the vibrations tells of the spins and the 4f electrons.

Changing an isotope changes the masses and leaves the force constants alone, so the shifts show which atoms each line belongs to. The dynamical matrix was built again from the force constants that were calculated for the vibrations at Γ, with each of the elements below in turn given another mass, and modes were paired by the overlap of their eigenvectors. A star marks a pair whose squared overlap is under 0.7, where the new mass mixes neighbouring modes and the shift means little. The masses are physical constants.

| Element | Usual mass (amu) | Substituted mass (amu) |
| --- | --- | --- |
| Br | 79.904 | 80.916 |

| cm⁻¹ | Symmetry | Br's share (%), and shift with ⁸¹Br (cm⁻¹) |
| --- | --- | --- |
| 23.3 | Ag | 25, -0.04 |
| 23.8 | Au | 27, -0.04 |
| 28.1 | Au | 24, -0.04 |
| 30.5 | Ag | 36, -0.07 |
| 30.8 | Au | 28, -0.05 |
| 37.1 | Ag | 52, -0.12 |
| 40.1 | Ag | 14, -0.04 |
| 40.8 | Au | 26, -0.07 |
| 42.1 | Au | 26, -0.07 |
| 42.4 | Au | 29, -0.08 |
| 48.3 | Ag | 4, -0.01 |
| 50.5 | Au | 35, -0.11 |
| 50.5 | Ag | 40, -0.13 |
| 51.8 | Au | 50, -0.16 |
| 55.0 | Ag | 43, -0.15 |
| 55.2 | Au | 31, -0.11 |
| 56.1 | Ag | 48, -0.17 |
| 59.0 | Au | 44, -0.16 |
| 59.2 | Ag | 47, -0.18 |
| 60.7 | Ag | 40, -0.15 |
| 61.4 | Au | 31, -0.12 |
| 62.6 | Ag | 56, -0.22 |
| 63.2 | Au | 75, -0.29 |
| 64.6 | Au | 79, -0.32 |
| 65.4 | Ag | 58, -0.24 |
| 67.8 | Ag | 51, -0.22 |
| 70.0 | Au | 44, -0.19 |
| 72.3 | Ag | 47, -0.21 |
| 74.3 | Au | 63, -0.29 |
| 78.0 | Ag | 60, -0.30 |
| 78.8 | Au | 27, -0.14 |
| 79.5 | Ag | 51, -0.27 |
| 80.7 | Ag | 43, -0.20 |
| 81.5 | Au | 92, -0.48 |
| 81.7 | Au | 82, -0.41 |
| 84.3 | Au | 58, -0.31 |
| 86.4 | Ag | 79, -0.43 |
| 87.7 | Au | 75, -0.41 |
| 88.3 | Ag | 78, -0.44 |
| 88.6 | Ag | 65, -0.35 |
| 90.1 | Au | 81, -0.46 |
| 92.2 | Ag | 83, -0.48 |
| 95.3 | Au | 71, -0.42 |
| 95.3 | Ag | 69, -0.41 |
| 97.0 | Ag | 79, -0.48 |
| 97.5 | Au | 78, -0.48 |
| 99.9 | Au | 55, -0.34 |
| 102.4 | Au | 75, -0.48 |
| 103.1 | Ag | 82, -0.53 |
| 105.5 | Au | 62, -0.42 |
| 105.8 | Ag | 71, -0.48 |
| 106.6 | Au | 87, -0.58 |
| 107.3 | Ag | 64, -0.42 |
| 109.9 | Ag | 86, -0.59 |
| 110.8 | Ag | 71, -0.49 |
| 112.5 | Au | 83, -0.59 |
| 113.0 | Ag | 87, -0.62 |
| 113.5 | Au | 85, -0.60 |
| 116.5 | Au | 82, -0.60 |
| 119.6 | Ag | 85, -0.64 |
| 119.7 | Ag | 81, -0.61 |
| 119.8 | Au | 83, -0.62 |
| 121.7 | Au | 78, -0.60 |
| 122.8 | Ag | 82, -0.63 |
| 124.0 | Ag | 72, -0.56 |
| 126.4 | Au | 76, -0.60 |
| 127.7 | Au | 78, -0.63 |
| 128.4 | Au | 60, -0.48 |
| 128.5 | Ag | 80, -0.64 |
| 131.8 | Ag | 86, -0.71 |
| 132.8 | Ag | 81, -0.70 |
| 133.1 | Ag | 75, -0.60 |
| 134.1 | Au | 78, -0.66 |
| 134.2 | Au | 74, -0.62 |
| 137.3 | Ag | 79, -0.68 |
| 137.6 | Au | 68, -0.59 |
| 138.2 | Au | 83, -0.71 |
| 138.8 | Ag | 68, -0.60 |
| 140.9 | Ag | 26, -0.23 |
| 141.8 | Ag | 74, -0.66 |
| 142.8 | Au | 13, -0.23 |
| 143.4 | Au | 73, -0.55* |
| 145.8 | Ag | 83, -0.76 |
| 146.1 | Au | 83, -0.76 |
| 149.9 | Au | 79, -0.74 |
| 149.9 | Ag | 79, -0.74 |
| 151.0 | Ag | 77, -0.72 |
| 152.6 | Au | 66, -0.63 |
| 153.3 | Ag | 80, -0.77 |
| 155.5 | Au | 90, -0.88 |
| 155.5 | Ag | 82, -0.80 |
| 160.7 | Ag | 52, -0.52 |
| 164.2 | Ag | 49, -0.50 |
| 165.7 | Au | 72, -0.75 |
| 168.8 | Au | 56, -0.59 |
| 170.9 | Au | 67, -0.71 |
| 172.0 | Ag | 64, -0.70 |
| 172.5 | Ag | 64, -0.68 |
| 179.1 | Au | 62, -0.69 |
| 180.0 | Ag | 64, -0.72 |
| 184.7 | Au | 53, -0.61 |
| 184.8 | Ag | 58, -0.67 |
| 195.7 | Ag | 0, 0.00 |
| 199.7 | Au | 77, -0.97 |
| 233.4 | Ag | 33, -0.47 |

For a small change of mass, or a mode that the element dominates, and unless the mode mixes with a near one of its own symmetry, a shift is close to ω[√(1 − s(1 − m/m′)) − 1], where m and m′ are the two masses and s is the element's share of the kinetic energy. That is exact for a diatomic molecule, and for any mode to first order in the change of mass. For the mode at 200 cm⁻¹ (Au) with ⁸¹Br that is 199.7 × [√(1 − 0.774 × 0.0125) − 1] = -0.97 cm⁻¹, against -0.97 from the whole matrix. The shifts are harmonic, and leave out the change of volume and the disorder of a mixture of isotopes.

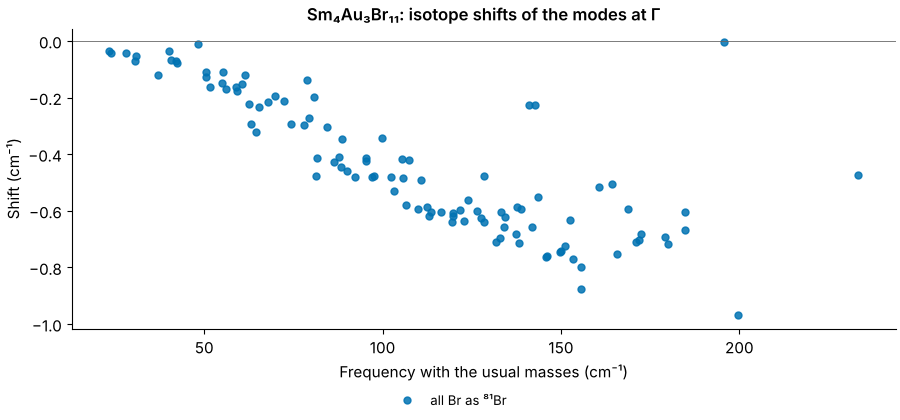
How far each real mode at Γ of polymorph S18 of Sm4Au3Br11 moves when all atoms of one element are given another isotope's mass.

## The vibrations under pressure: polymorph S18 of Sm4Au3Br11

The modes are from r²SCAN+rVV10, in our DFT code. The log of the vibrations tells of the spins and the 4f electrons.

Pressure shortens bonds and usually raises their frequencies, and a mode that falls instead may point to a coming distortion. The elastic constants and the atoms' shifts under strain, from strained cells, gave the cell and the atoms for a small pressure of each sign. Each of those cells then had its force constants calculated as the relaxed one had, by displacements of 0.015 Å in r²SCAN+rVV10, in our DFT code.

The relaxed cell was strained in each of the six ways, in both senses, with the atoms held at their fractional places. The stress in GPa, positive in tension, and the forces in eV/Å are from r²SCAN+rVV10 on a mesh of 5×5×3 k-points. Shears are engineering strains, and tensors are listed as xx, yy, zz, yz, xz and xy. Our DFT code returned:

```
strain xx +1%
stress 0.7385 0.4507 0.3242 0.0018 -0.0059 -0.0394
Br1 -0.05785 -0.00161 -0.01959
Br2 -0.05709 -0.00238 -0.02181
Br3 -0.02812 0.00909 -0.00653
Br4 0.02812 -0.00909 0.00653
Br5 -0.07654 0.01856 -0.00795
Br6 0.07654 -0.01856 0.00795
Br7 0.07842 0.01081 0.01244
Br8 -0.07842 -0.01081 -0.01244
Br9 -0.06823 0.00257 0.02441
Br10 0.06823 -0.00257 -0.02441
Br11 0.09347 0.00821 -0.03184
Br12 -0.09347 -0.00821 0.03184
Br13 -0.10597 0.00293 0.02121
Br14 -0.08681 0.00281 -0.01429
Br15 0.10363 -0.00226 -0.02594
Br16 0.08007 -0.00111 0.01286
Br17 0.05709 0.00238 0.02181
Br18 0.05785 0.00161 0.01959
Br19 -0.10363 0.00226 0.02594
Br20 -0.08007 0.00111 -0.01286
Br21 0.10597 -0.00293 -0.02121
Br22 0.08681 -0.00281 0.01429
Sm1 0.01965 0.00409 -0.03992
Sm2 -0.01965 -0.00409 0.03992
Sm3 -0.01360 0.00996 0.04418
Sm4 0.01360 -0.00996 -0.04418
Sm5 0.03164 -0.00343 -0.00575
Sm6 -0.03164 0.00343 0.00575
Sm7 0.02626 0.00060 0.00940
Sm8 -0.02626 -0.00060 -0.00940
Au1 -0.07847 0.00800 0.00679
Au2 0.01885 -0.00439 0.05732
Au3 0.07847 -0.00800 -0.00679
Au4 -0.01885 0.00439 -0.05732
Au5 0.02969 0.02303 0.04151
Au6 -0.02969 -0.02303 -0.04151

strain xx -1%
stress -0.8028 -0.5085 -0.3589 -0.0006 0.0074 0.0370
Br1 0.06285 0.00208 0.01864
Br2 0.06248 0.00147 0.02032
Br3 0.02964 -0.00891 0.00534
Br4 -0.02964 0.00891 -0.00534
Br5 0.08232 -0.01919 0.01147
Br6 -0.08232 0.01919 -0.01147
Br7 -0.08314 -0.01313 -0.01605
Br8 0.08314 0.01313 0.01605
Br9 0.07155 -0.00249 -0.02826
Br10 -0.07155 0.00249 0.02826
Br11 -0.09754 -0.00923 0.03465
Br12 0.09754 0.00923 -0.03465
Br13 0.11098 -0.00149 -0.02336
Br14 0.09340 -0.00193 0.01744
Br15 -0.10710 -0.00001 0.02832
Br16 -0.08602 0.00309 -0.01651
Br17 -0.06248 -0.00147 -0.02032
Br18 -0.06285 -0.00208 -0.01864
Br19 0.10710 0.00001 -0.02832
Br20 0.08602 -0.00309 0.01651
Br21 -0.11098 0.00149 0.02336
Br22 -0.09340 0.00193 -0.01744
Sm1 -0.01604 -0.00501 0.04175
Sm2 0.01604 0.00501 -0.04175
Sm3 0.00658 -0.00682 -0.04683
Sm4 -0.00658 0.00682 0.04683
Sm5 -0.03148 0.00645 0.00596
Sm6 0.03148 -0.00645 -0.00596
Sm7 -0.02470 -0.00080 -0.01648
Sm8 0.02470 0.00080 0.01648
Au1 0.08738 -0.00991 -0.00821
Au2 -0.02484 0.00576 -0.06316
Au3 -0.08738 0.00991 0.00821
Au4 0.02484 -0.00576 0.06316
Au5 -0.03380 -0.02062 -0.04513
Au6 0.03380 0.02062 0.04513

strain yy +1%
stress 0.4556 0.9014 0.3861 0.0064 0.0009 -0.0671
Br1 -0.03784 0.01031 -0.01536
Br2 -0.03804 0.00730 -0.01325
Br3 -0.02053 0.00209 -0.02124
Br4 0.02053 -0.00209 0.02124
Br5 -0.04281 0.02669 0.00365
Br6 0.04281 -0.02669 -0.00365
Br7 0.04084 -0.00035 -0.00383
Br8 -0.04084 0.00035 0.00383
Br9 -0.03211 0.01370 0.04917
Br10 0.03211 -0.01370 -0.04917
Br11 0.05318 -0.00862 -0.03703
Br12 -0.05318 0.00862 0.03703
Br13 -0.06556 0.01740 0.02068
Br14 -0.05096 0.01377 -0.01625
Br15 0.06432 -0.01679 -0.02035
Br16 0.04018 -0.00988 0.00505
Br17 0.03804 -0.00730 0.01325
Br18 0.03784 -0.01031 0.01536
Br19 -0.06432 0.01679 0.02035
Br20 -0.04018 0.00988 -0.00505
Br21 0.06556 -0.01740 -0.02068
Br22 0.05096 -0.01377 0.01625
Sm1 0.00166 0.01141 -0.03133
Sm2 -0.00166 -0.01141 0.03133
Sm3 0.00127 0.01468 0.03662
Sm4 -0.00127 -0.01468 -0.03662
Sm5 0.00541 0.02604 -0.00228
Sm6 -0.00541 -0.02604 0.00228
Sm7 0.01773 -0.02235 -0.02771
Sm8 -0.01773 0.02235 0.02771
Au1 -0.03881 0.00851 0.06349
Au2 -0.00159 0.00467 0.05246
Au3 0.03881 -0.00851 -0.06349
Au4 0.00159 -0.00467 -0.05246
Au5 -0.02433 0.04934 0.03089
Au6 0.02433 -0.04934 -0.03089

strain yy -1%
stress -0.5037 -0.9872 -0.4232 -0.0039 -0.0039 0.0728
Br1 0.03902 -0.01044 0.01904
Br2 0.03947 -0.00875 0.01624
Br3 0.02112 -0.00201 0.02602
Br4 -0.02112 0.00201 -0.02602
Br5 0.04838 -0.02875 0.00016
Br6 -0.04838 0.02875 -0.00016
Br7 -0.04432 -0.00015 0.00012
Br8 0.04432 0.00015 -0.00012
Br9 0.03488 -0.01481 -0.05393
Br10 -0.03488 0.01481 0.05393
Br11 -0.05731 0.01002 0.04030
Br12 0.05731 -0.01002 -0.04030
Br13 0.07067 -0.01876 -0.02325
Br14 0.05739 -0.01498 0.02029
Br15 -0.06805 0.01703 0.02310
Br16 -0.04548 0.01368 -0.00942
Br17 -0.03947 0.00875 -0.01624
Br18 -0.03902 0.01044 -0.01904
Br19 0.06805 -0.01703 -0.02310
Br20 0.04548 -0.01368 0.00942
Br21 -0.07067 0.01876 0.02325
Br22 -0.05739 0.01498 -0.02029
Sm1 -0.00116 -0.01163 0.03341
Sm2 0.00116 0.01163 -0.03341
Sm3 -0.00432 -0.01254 -0.03944
Sm4 0.00432 0.01254 0.03944
Sm5 -0.00434 -0.02472 0.00361
Sm6 0.00434 0.02472 -0.00361
Sm7 -0.01883 0.02412 0.02331
Sm8 0.01883 -0.02412 -0.02331
Au1 0.04289 -0.00685 -0.06830
Au2 0.00066 -0.00457 -0.06175
Au3 -0.04289 0.00685 0.06830
Au4 -0.00066 0.00457 0.06175
Au5 0.02903 -0.05489 -0.03319
Au6 -0.02903 0.05489 0.03319

strain zz +1%
stress 0.3241 0.3774 0.7687 0.0682 0.0100 0.0199
Br1 0.00620 -0.00135 -0.07685
Br2 0.00603 -0.00211 -0.07796
Br3 -0.00914 -0.00730 -0.05698
Br4 0.00914 0.00730 0.05698
Br5 -0.03467 -0.00373 -0.02995
Br6 0.03467 0.00373 0.02995
Br7 0.03109 -0.00365 0.03107
Br8 -0.03109 0.00365 -0.03107
Br9 0.00692 0.04671 0.12111
Br10 -0.00692 -0.04671 -0.12111
Br11 0.02530 -0.00628 -0.03809
Br12 -0.02530 0.00628 0.03809
Br13 -0.03124 -0.00044 0.01709
Br14 -0.02925 0.00286 -0.03908
Br15 0.03756 -0.00092 -0.02199
Br16 0.02898 0.00064 -0.00720
Br17 -0.00603 0.00211 0.07796
Br18 -0.00620 0.00135 0.07685
Br19 -0.03756 0.00092 0.02199
Br20 -0.02898 -0.00064 0.00720
Br21 0.03124 0.00044 -0.01709
Br22 0.02925 -0.00286 0.03908
Sm1 -0.02795 0.00386 0.05888
Sm2 0.02795 -0.00386 -0.05888
Sm3 0.02993 -0.00228 -0.06570
Sm4 -0.02993 0.00228 0.06570
Sm5 -0.01168 -0.00597 0.04162
Sm6 0.01168 0.00597 -0.04162
Sm7 0.00812 -0.00057 0.06857
Sm8 -0.00812 0.00057 -0.06857
Au1 -0.02235 0.04737 0.10271
Au2 0.01628 -0.00551 0.05500
Au3 0.02235 -0.04737 -0.10271
Au4 -0.01628 0.00551 -0.05500
Au5 0.00620 -0.02213 0.05692
Au6 -0.00620 0.02213 -0.05692

strain zz -1%
stress -0.3590 -0.4322 -0.8441 -0.0772 -0.0140 -0.0266
Br1 -0.00556 0.00173 0.08243
Br2 -0.00514 0.00124 0.08303
Br3 0.01015 0.00918 0.06308
Br4 -0.01015 -0.00918 -0.06308
Br5 0.03740 0.00409 0.03037
Br6 -0.03740 -0.00409 -0.03037
Br7 -0.03210 0.00226 -0.03137
Br8 0.03210 -0.00226 0.03137
Br9 -0.01113 -0.05251 -0.13435
Br10 0.01113 0.05251 0.13435
Br11 -0.02539 0.00690 0.04165
Br12 0.02539 -0.00690 -0.04165
Br13 0.03322 0.00110 -0.01890
Br14 0.03176 -0.00247 0.04099
Br15 -0.03861 -0.00075 0.02404
Br16 -0.03129 0.00155 0.01140
Br17 0.00514 -0.00124 -0.08303
Br18 0.00556 -0.00173 -0.08243
Br19 0.03861 0.00075 -0.02404
Br20 0.03129 -0.00155 -0.01140
Br21 -0.03322 -0.00110 0.01890
Br22 -0.03176 0.00247 -0.04099
Sm1 0.02952 -0.00442 -0.05810
Sm2 -0.02952 0.00442 0.05810
Sm3 -0.03441 0.00523 0.06503
Sm4 0.03441 -0.00523 -0.06503
Sm5 0.01337 0.00797 -0.04055
Sm6 -0.01337 -0.00797 0.04055
Sm7 -0.00995 0.00066 -0.07717
Sm8 0.00995 -0.00066 0.07717
Au1 0.02543 -0.05473 -0.10898
Au2 -0.02189 0.00596 -0.05976
Au3 -0.02543 0.05473 0.10898
Au4 0.02189 -0.00596 0.05976
Au5 -0.00655 0.02382 -0.06044
Au6 0.00655 -0.02382 0.06044

strain yz +2%
stress -0.0164 -0.0278 0.1010 0.5513 0.0402 0.0495
Br1 0.00025 -0.03045 0.00305
Br2 0.00019 -0.02652 0.00391
Br3 -0.01254 -0.05433 0.00489
Br4 0.01254 0.05433 -0.00489
Br5 0.01556 0.00005 -0.00685
Br6 -0.01556 -0.00005 0.00685
Br7 0.00794 -0.00468 -0.00195
Br8 -0.00794 0.00468 0.00195
Br9 0.04668 0.05985 0.07209
Br10 -0.04668 -0.05985 -0.07209
Br11 -0.00129 -0.03090 -0.01289
Br12 0.00129 0.03090 0.01289
Br13 -0.00162 -0.00020 -0.00078
Br14 0.00700 -0.03154 0.00632
Br15 0.00049 0.00025 -0.00227
Br16 -0.00120 0.01644 -0.00390
Br17 -0.00019 0.02652 -0.00391
Br18 -0.00025 0.03045 -0.00305
Br19 -0.00049 -0.00025 0.00227
Br20 0.00120 -0.01644 0.00390
Br21 0.00162 0.00020 0.00078
Br22 -0.00700 0.03154 -0.00632
Sm1 0.01669 -0.01153 -0.00072
Sm2 -0.01669 0.01153 0.00072
Sm3 -0.00838 0.02472 -0.00346
Sm4 0.00838 -0.02472 0.00346
Sm5 0.00374 0.01445 -0.02553
Sm6 -0.00374 -0.01445 0.02553
Sm7 0.02637 -0.04855 -0.00726
Sm8 -0.02637 0.04855 0.00726
Au1 0.05195 0.10643 0.13732
Au2 -0.03169 0.11782 0.00298
Au3 -0.05195 -0.10643 -0.13732
Au4 0.03169 -0.11782 -0.00298
Au5 -0.01907 0.05336 -0.02726
Au6 0.01907 -0.05336 0.02726

strain yz -2%
stress -0.0214 -0.0484 -0.1896 -0.5566 -0.0498 -0.0534
Br1 0.00330 0.03009 0.00800
Br2 0.00374 0.02470 0.00629
Br3 0.01339 0.05386 0.00629
Br4 -0.01339 -0.05386 -0.00629
Br5 -0.01017 0.00096 0.00841
Br6 0.01017 -0.00096 -0.00841
Br7 -0.01163 0.00498 -0.00095
Br8 0.01163 -0.00498 0.00095
Br9 -0.04567 -0.06574 -0.08719
Br10 0.04567 0.06574 0.08719
Br11 -0.00296 0.03346 0.01439
Br12 0.00296 -0.03346 -0.01439
Br13 0.00479 -0.00030 0.00158
Br14 -0.00222 0.03072 -0.00334
Br15 -0.00310 -0.00067 0.00139
Br16 -0.00306 -0.01391 -0.00066
Br17 -0.00374 -0.02470 -0.00629
Br18 -0.00330 -0.03009 -0.00800
Br19 0.00310 0.00067 -0.00139
Br20 0.00306 0.01391 0.00066
Br21 -0.00479 0.00030 -0.00158
Br22 0.00222 -0.03072 0.00334
Sm1 -0.01365 0.01099 -0.01208
Sm2 0.01365 -0.01099 0.01208
Sm3 0.00225 -0.02153 0.01516
Sm4 -0.00225 0.02153 -0.01516
Sm5 -0.00223 -0.01340 0.01303
Sm6 0.00223 0.01340 -0.01303
Sm7 -0.02681 0.05290 -0.00487
Sm8 0.02681 -0.05290 0.00487
Au1 -0.04926 -0.11369 -0.15653
Au2 0.03230 -0.11690 -0.00939
Au3 0.04926 0.11369 0.15653
Au4 -0.03230 0.11690 0.00939
Au5 0.01883 -0.05299 0.02039
Au6 -0.01883 0.05299 -0.02039

strain xz +2%
stress -0.0403 -0.0196 -0.0052 0.0429 0.5062 -0.0057
Br1 -0.03284 -0.00134 0.00107
Br2 -0.03870 -0.00258 -0.00064
Br3 0.00212 0.00085 -0.02605
Br4 -0.00212 -0.00085 0.02605
Br5 -0.01243 0.00929 -0.04613
Br6 0.01243 -0.00929 0.04613
Br7 0.00019 0.00511 0.04121
Br8 -0.00019 -0.00511 -0.04121
Br9 0.02147 0.05861 0.01938
Br10 -0.02147 -0.05861 -0.01938
Br11 -0.04384 -0.00269 0.04141
Br12 0.04384 0.00269 -0.04141
Br13 0.04831 -0.00177 -0.06148
Br14 -0.03186 0.00669 -0.03598
Br15 -0.05342 0.00087 0.07138
Br16 0.02397 0.00357 0.03668
Br17 0.03870 0.00258 0.00064
Br18 0.03284 0.00134 -0.00107
Br19 0.05342 -0.00087 -0.07138
Br20 -0.02397 -0.00357 -0.03668
Br21 -0.04831 0.00177 0.06148
Br22 0.03186 -0.00669 0.03598
Sm1 -0.09078 0.01374 -0.05326
Sm2 0.09078 -0.01374 0.05326
Sm3 0.09468 -0.00659 0.05730
Sm4 -0.09468 0.00659 -0.05730
Sm5 -0.04874 0.00291 -0.03937
Sm6 0.04874 -0.00291 0.03937
Sm7 -0.01043 0.01415 0.01835
Sm8 0.01043 -0.01415 -0.01835
Au1 -0.00699 0.02294 -0.01124
Au2 0.06286 -0.01805 0.03585
Au3 0.00699 -0.02294 0.01124
Au4 -0.06286 0.01805 -0.03585
Au5 0.04164 0.00076 -0.00337
Au6 -0.04164 -0.00076 0.00337

strain xz -2%
stress -0.0135 -0.0294 -0.0531 -0.0469 -0.5016 0.0013
Br1 0.03627 0.00240 -0.00067
Br2 0.04230 0.00188 0.00098
Br3 0.00388 -0.00095 0.02537
Br4 -0.00388 0.00095 -0.02537
Br5 0.01895 -0.00886 0.04857
Br6 -0.01895 0.00886 -0.04857
Br7 -0.00462 -0.00628 -0.04261
Br8 0.00462 0.00628 0.04261
Br9 -0.01969 -0.05938 -0.02635
Br10 0.01969 0.05938 0.02635
Br11 0.04130 0.00339 -0.03735
Br12 -0.04130 -0.00339 0.03735
Br13 -0.04653 0.00338 0.05982
Br14 0.03824 -0.00664 0.03703
Br15 0.05190 -0.00340 -0.06889
Br16 -0.03033 -0.00157 -0.03954
Br17 -0.04230 -0.00188 -0.00098
Br18 -0.03627 -0.00240 0.00067
Br19 -0.05190 0.00340 0.06889
Br20 0.03033 0.00157 0.03954
Br21 0.04653 -0.00338 -0.05982
Br22 -0.03824 0.00664 -0.03703
Sm1 0.09816 -0.01392 0.05203
Sm2 -0.09816 0.01392 -0.05203
Sm3 -0.10530 0.00975 -0.05668
Sm4 0.10530 -0.00975 0.05668
Sm5 0.05036 0.00199 0.03734
Sm6 -0.05036 -0.00199 -0.03734
Sm7 0.00879 -0.01654 -0.03357
Sm8 -0.00879 0.01654 0.03357
Au1 0.01881 -0.02372 0.01306
Au2 -0.07184 0.01610 -0.04496
Au3 -0.01881 0.02372 -0.01306
Au4 0.07184 -0.01610 0.04496
Au5 -0.04137 -0.00080 0.00331
Au6 0.04137 0.00080 -0.00331

strain xy +2%
stress -0.1201 -0.1936 0.0239 0.0509 -0.0059 0.7066
Br1 -0.00015 -0.08219 -0.00167
Br2 0.00004 -0.08200 -0.00249
Br3 0.03052 -0.04414 -0.00037
Br4 -0.03052 0.04414 0.00037
Br5 0.03249 -0.09902 0.02098
Br6 -0.03249 0.09902 -0.02098
Br7 0.00812 0.07802 0.00919
Br8 -0.00812 -0.07802 -0.00919
Br9 -0.00365 -0.06572 0.05020
Br10 0.00365 0.06572 -0.05020
Br11 0.00851 0.10881 -0.00469
Br12 -0.00851 -0.10881 0.00469
Br13 0.00891 -0.10273 -0.00291
Br14 0.01001 -0.09337 0.00931
Br15 -0.00722 0.09704 0.00188
Br16 -0.01086 0.08059 -0.00473
Br17 -0.00004 0.08200 0.00249
Br18 0.00015 0.08219 0.00167
Br19 0.00722 -0.09704 -0.00188
Br20 0.01086 -0.08059 0.00473
Br21 -0.00891 0.10273 0.00291
Br22 -0.01001 0.09337 -0.00931
Sm1 0.00341 0.01275 0.02169
Sm2 -0.00341 -0.01275 -0.02169
Sm3 0.01472 -0.00478 -0.01348
Sm4 -0.01472 0.00478 0.01348
Sm5 -0.00424 -0.00926 -0.01405
Sm6 0.00424 0.00926 0.01405
Sm7 0.00838 0.02024 0.01890
Sm8 -0.00838 -0.02024 -0.01890
Au1 0.02753 -0.03070 0.04967
Au2 0.00802 -0.02903 -0.03113
Au3 -0.02753 0.03070 -0.04967
Au4 -0.00802 0.02903 0.03113
Au5 0.02202 -0.04770 -0.01560
Au6 -0.02202 0.04770 0.01560

strain xy -2%
stress 0.0331 0.0868 -0.0688 -0.0519 0.0012 -0.6917
Br1 0.00636 0.08144 0.00289
Br2 0.00642 0.07987 0.00304
Br3 -0.02925 0.04414 0.00237
Br4 0.02925 -0.04414 -0.00237
Br5 -0.01935 0.09402 -0.01614
Br6 0.01935 -0.09402 0.01614
Br7 -0.01976 -0.08151 -0.01548
Br8 0.01976 0.08151 0.01548
Br9 0.01267 0.06364 -0.05830
Br10 -0.01267 -0.06364 0.05830
Br11 -0.02285 -0.11056 0.01171
Br12 0.02285 0.11056 -0.01171
Br13 0.00750 0.10158 -0.00380
Br14 0.00418 0.09247 -0.00314
Br15 -0.00701 -0.09715 0.00517
Br16 -0.00241 -0.07760 -0.00227
Br17 -0.00642 -0.07987 -0.00304
Br18 -0.00636 -0.08144 -0.00289
Br19 0.00701 0.09715 -0.00517
Br20 0.00241 0.07760 0.00227
Br21 -0.00750 -0.10158 0.00380
Br22 -0.00418 -0.09247 0.00314
Sm1 -0.00559 -0.01362 -0.00562
Sm2 0.00559 0.01362 0.00562
Sm3 -0.01632 0.00640 -0.00473
Sm4 0.01632 -0.00640 0.00473
Sm5 0.00270 0.00674 0.02563
Sm6 -0.00270 -0.00674 -0.02563
Sm7 -0.01003 -0.01685 -0.01169
Sm8 0.01003 0.01685 0.01169
Au1 -0.02024 0.02865 -0.04784
Au2 -0.01726 0.02953 0.02035
Au3 0.02024 -0.02865 0.04784
Au4 0.01726 -0.02953 -0.02035
Au5 -0.02115 0.03290 0.01347
Au6 0.02115 -0.03290 -0.01347
```

### The squeezed cell

Its vectors, as rows in Å, are:

```
 7.6930   0.7357  -0.0511
 0.5844   8.1315   0.0509
-1.4531  -0.1526  16.8030
```

It returned this stress in GPa, positive in tension:

```
-0.1597  -0.0004  -0.0036
-0.0004  -0.1389   0.0142
-0.0036   0.0142  -0.1361
```

So its pressure is +0.1421 GPa from the relaxed cell's 0.0028, at a volume -1.21% from it. The largest force left on an atom is 76.3 meV/Å. Its displaced cells returned these forces in eV/Å, with the shifts in Å:

```
at rest
Br1 -0.00072 0.00119 -0.00036
Br2 -0.00025 -0.00012 -0.00095
Br3 -0.00631 0.00243 -0.00246
Br4 0.00631 -0.00243 0.00246
Br5 -0.00235 0.00034 0.00025
Br6 0.00235 -0.00034 -0.00025
Br7 0.00551 -0.00066 -0.00275
Br8 -0.00551 0.00066 0.00275
Br9 -0.00533 -0.00130 -0.00569
Br10 0.00533 0.00130 0.00569
Br11 0.00396 -0.00035 0.00005
Br12 -0.00396 0.00035 -0.00005
Br13 -0.00083 0.00111 -0.00225
Br14 -0.00272 0.00008 0.00004
Br15 0.00336 -0.00063 0.00113
Br16 0.00322 0.00184 -0.00088
Br17 0.00025 0.00012 0.00095
Br18 0.00072 -0.00119 0.00036
Br19 -0.00336 0.00063 -0.00113
Br20 -0.00322 -0.00184 0.00088
Br21 0.00083 -0.00111 0.00225
Br22 0.00272 -0.00008 -0.00004
Sm1 0.00080 0.00024 -0.00026
Sm2 -0.00080 -0.00024 0.00026
Sm3 -0.00188 0.00180 -0.00077
Sm4 0.00188 -0.00180 0.00077
Sm5 0.00024 0.00152 -0.00060
Sm6 -0.00024 -0.00152 0.00060
Sm7 -0.00026 -0.00042 -0.00638
Sm8 0.00026 0.00042 0.00638
Au1 0.01774 0.03759 0.06401
Au2 -0.01496 0.02299 -0.00407
Au3 -0.01774 -0.03759 -0.06401
Au4 0.01496 -0.02299 0.00407
Au5 0.00840 -0.00336 0.00444
Au6 -0.00840 0.00336 -0.00444

Br1 moved by 0.01493 0.00143 -0.00010
Br1 -0.05152 -0.00303 0.00763
Br2 -0.00100 0.00129 -0.00053
Br3 -0.00626 0.00244 -0.00268
Br4 0.00638 -0.00239 0.00222
Br5 -0.00253 0.00035 0.00018
Br6 0.00226 -0.00026 -0.00050
Br7 0.00521 -0.00068 -0.00363
Br8 -0.00574 0.00066 0.00225
Br9 -0.00538 -0.00136 -0.00598
Br10 0.00527 0.00113 0.00556
Br11 0.00420 -0.00034 -0.00025
Br12 -0.00399 0.00037 -0.00029
Br13 -0.00119 0.00174 -0.00235
Br14 -0.00306 0.00205 -0.00247
Br15 0.00368 -0.00204 0.00122
Br16 0.00400 0.00153 0.00242
Br17 0.01113 0.00981 0.00238
Br18 0.00806 -0.01040 0.00147
Br19 0.00171 -0.00020 -0.01672
Br20 -0.00444 -0.00227 0.00020
Br21 0.00345 -0.00089 0.00394
Br22 0.00163 0.00066 -0.00036
Sm1 0.00707 -0.00394 0.00178
Sm2 0.01139 -0.00026 -0.00406
Sm3 -0.00015 0.00148 0.00102
Sm4 0.00924 0.00446 0.00583
Sm5 0.00038 0.00152 -0.00013
Sm6 -0.00003 -0.00174 0.00060
Sm7 -0.00011 -0.00043 -0.00569
Sm8 0.00039 0.00059 0.00697
Au1 0.01774 0.03766 0.06412
Au2 -0.01496 0.02294 -0.00409
Au3 -0.01773 -0.03753 -0.06390
Au4 0.01498 -0.02302 0.00410
Au5 0.00836 -0.00331 0.00432
Au6 -0.00843 0.00341 -0.00457

Br1 moved by -0.01493 -0.00143 0.00010
Br1 0.05126 0.00556 -0.00881
Br2 0.00050 -0.00151 -0.00139
Br3 -0.00635 0.00243 -0.00224
Br4 0.00624 -0.00248 0.00271
Br5 -0.00216 0.00033 0.00033
Br6 0.00243 -0.00041 0.00001
Br7 0.00582 -0.00064 -0.00184
Br8 -0.00528 0.00067 0.00326
Br9 -0.00528 -0.00125 -0.00540
Br10 0.00539 0.00148 0.00584
Br11 0.00371 -0.00036 0.00037
Br12 -0.00392 0.00033 0.00018
Br13 -0.00048 0.00048 -0.00216
Br14 -0.00237 -0.00189 0.00255
Br15 0.00304 0.00081 0.00103
Br16 0.00244 0.00214 -0.00419
Br17 -0.01097 -0.00986 -0.00054
Br18 -0.00678 0.00823 -0.00078
Br19 -0.00844 0.00143 0.01422
Br20 -0.00199 -0.00141 0.00152
Br21 -0.00174 -0.00137 0.00060
Br22 0.00384 -0.00081 0.00030
Sm1 -0.00541 0.00437 -0.00217
Sm2 -0.01384 -0.00019 0.00520
Sm3 -0.00363 0.00211 -0.00255
Sm4 -0.00541 -0.00809 -0.00424
Sm5 0.00011 0.00152 -0.00108
Sm6 -0.00046 -0.00130 0.00058
Sm7 -0.00042 -0.00040 -0.00707
Sm8 0.00013 0.00024 0.00576
Au1 0.01772 0.03751 0.06389
Au2 -0.01496 0.02304 -0.00405
Au3 -0.01774 -0.03765 -0.06412
Au4 0.01493 -0.02296 0.00404
Au5 0.00845 -0.00341 0.00457
Au6 -0.00838 0.00331 -0.00431

Br1 moved by 0.00108 0.01496 0.00009
Br1 -0.00327 -0.05172 -0.00061
Br2 0.00030 0.00772 -0.00099
Br3 -0.00632 0.00251 -0.00242
Br4 0.00633 -0.00245 0.00254
Br5 -0.00216 0.00026 0.00126
Br6 0.00237 0.00018 -0.00027
Br7 0.00547 -0.00082 -0.00281
Br8 -0.00565 0.00055 0.00162
Br9 -0.00530 -0.00134 -0.00569
Br10 0.00535 0.00130 0.00586
Br11 0.00397 -0.00034 -0.00003
Br12 -0.00394 0.00053 -0.00004
Br13 -0.00093 0.00448 -0.00226
Br14 -0.00033 0.00406 -0.00568
Br15 0.00349 -0.00111 0.00127
Br16 0.00317 -0.00010 -0.00076
Br17 0.01016 0.00623 0.00114
Br18 -0.00888 0.00629 0.00027
Br19 -0.00353 -0.00390 -0.00131
Br20 -0.00507 0.00209 0.00706
Br21 -0.00004 -0.00154 0.00164
Br22 0.00302 0.00425 -0.00002
Sm1 0.00005 0.01053 -0.00945
Sm2 -0.00045 0.00654 0.00029
Sm3 -0.00206 -0.00196 -0.00083
Sm4 0.00426 0.00758 0.01055
Sm5 0.00024 0.00167 -0.00139
Sm6 -0.00024 -0.00118 0.00050
Sm7 -0.00020 -0.00033 -0.00580
Sm8 0.00025 0.00010 0.00635
Au1 0.01777 0.03758 0.06402
Au2 -0.01495 0.02300 -0.00406
Au3 -0.01776 -0.03760 -0.06403
Au4 0.01493 -0.02300 0.00407
Au5 0.00840 -0.00338 0.00444
Au6 -0.00846 0.00332 -0.00441

Br1 moved by -0.00108 -0.01496 -0.00009
Br1 0.00253 0.05405 0.00120
Br2 -0.00083 -0.00794 -0.00091
Br3 -0.00629 0.00236 -0.00251
Br4 0.00628 -0.00241 0.00238
Br5 -0.00254 0.00042 -0.00079
Br6 0.00232 -0.00086 -0.00024
Br7 0.00554 -0.00051 -0.00270
Br8 -0.00537 0.00077 0.00384
Br9 -0.00537 -0.00127 -0.00570
Br10 0.00531 0.00131 0.00552
Br11 0.00394 -0.00036 0.00014
Br12 -0.00397 0.00017 -0.00007
Br13 -0.00071 -0.00226 -0.00224
Br14 -0.00515 -0.00391 0.00588
Br15 0.00322 -0.00017 0.00099
Br16 0.00328 0.00378 -0.00095
Br17 -0.00984 -0.00602 0.00074
Br18 0.01013 -0.00862 0.00044
Br19 -0.00321 0.00516 -0.00090
Br20 -0.00141 -0.00574 -0.00519
Br21 0.00170 -0.00064 0.00286
Br22 0.00240 -0.00442 -0.00006
Sm1 0.00153 -0.00944 0.00817
Sm2 -0.00122 -0.00702 0.00026
Sm3 -0.00168 0.00555 -0.00074
Sm4 -0.00061 -0.01177 -0.00981
Sm5 0.00025 0.00138 0.00021
Sm6 -0.00024 -0.00187 0.00071
Sm7 -0.00033 -0.00050 -0.00692
Sm8 0.00028 0.00073 0.00642
Au1 0.01770 0.03760 0.06400
Au2 -0.01497 0.02298 -0.00408
Au3 -0.01771 -0.03757 -0.06399
Au4 0.01499 -0.02299 0.00408
Au5 0.00841 -0.00334 0.00444
Au6 -0.00835 0.00340 -0.00448

Br1 moved by -0.00129 -0.00014 0.01494
Br1 0.01163 0.00064 -0.08164
Br2 0.00023 -0.00012 -0.00417
Br3 -0.00648 0.00245 -0.00155
Br4 0.00610 -0.00242 0.00343
Br5 -0.00201 0.00023 0.00151
Br6 0.00223 -0.00045 0.00138
Br7 0.00578 -0.00059 -0.00121
Br8 -0.00525 0.00077 0.00423
Br9 -0.00513 -0.00112 -0.00507
Br10 0.00558 0.00141 0.00669
Br11 0.00390 -0.00007 0.00110
Br12 -0.00364 0.00039 0.00083
Br13 -0.00269 0.00137 -0.00265
Br14 -0.00570 -0.00692 0.00754
Br15 0.00289 0.00112 0.00093
Br16 0.00610 0.00165 0.00476
Br17 0.00079 -0.00061 -0.00204
Br18 0.00125 -0.00057 -0.00276
Br19 -0.01427 0.00098 0.01723
Br20 -0.00538 0.00515 0.00925
Br21 0.00206 -0.00349 0.00271
Br22 0.00563 -0.00026 0.00031
Sm1 -0.00047 -0.00800 0.02159
Sm2 -0.00181 -0.00033 0.00383
Sm3 -0.00184 0.00223 0.00225
Sm4 0.00202 0.00699 0.02361
Sm5 -0.00024 0.00238 -0.00420
Sm6 -0.00034 -0.00093 -0.00274
Sm7 -0.00083 -0.00085 -0.00940
Sm8 -0.00004 0.00005 0.00398
Au1 0.01771 0.03719 0.06354
Au2 -0.01499 0.02316 -0.00406
Au3 -0.01777 -0.03797 -0.06450
Au4 0.01494 -0.02283 0.00406
Au5 0.00845 -0.00368 0.00506
Au6 -0.00839 0.00303 -0.00383

Br1 moved by 0.00129 0.00014 -0.01494
Br1 -0.01280 0.00172 0.08265
Br2 -0.00072 -0.00012 0.00228
Br3 -0.00614 0.00242 -0.00337
Br4 0.00652 -0.00245 0.00150
Br5 -0.00268 0.00045 -0.00099
Br6 0.00245 -0.00023 -0.00186
Br7 0.00524 -0.00073 -0.00428
Br8 -0.00576 0.00055 0.00128
Br9 -0.00553 -0.00149 -0.00632
Br10 0.00509 0.00120 0.00470
Br11 0.00401 -0.00063 -0.00099
Br12 -0.00427 0.00031 -0.00094
Br13 0.00105 0.00085 -0.00185
Br14 0.00015 0.00687 -0.00726
Br15 0.00381 -0.00235 0.00133
Br16 0.00028 0.00202 -0.00661
Br17 -0.00020 0.00090 0.00391
Br18 0.00027 -0.00188 0.00346
Br19 0.00795 0.00025 -0.02007
Br20 -0.00114 -0.00860 -0.00727
Br21 -0.00038 0.00123 0.00179
Br22 -0.00022 0.00010 -0.00039
Sm1 0.00201 0.00942 -0.02302
Sm2 -0.00015 -0.00012 -0.00302
Sm3 -0.00189 0.00135 -0.00371
Sm4 0.00155 -0.01152 -0.02298
Sm5 0.00073 0.00068 0.00298
Sm6 -0.00016 -0.00211 0.00393
Sm7 0.00029 0.00002 -0.00336
Sm8 0.00056 0.00078 0.00875
Au1 0.01776 0.03798 0.06448
Au2 -0.01493 0.02282 -0.00409
Au3 -0.01770 -0.03720 -0.06351
Au4 0.01498 -0.02315 0.00409
Au5 0.00836 -0.00304 0.00383
Au6 -0.00842 0.00369 -0.00505

Br2 moved by 0.01493 0.00143 -0.00010
Br1 -0.00146 0.00256 0.00007
Br2 -0.05273 -0.00476 0.00932
Br3 -0.00629 0.00243 -0.00273
Br4 0.00633 -0.00244 0.00219
Br5 -0.00261 0.00038 -0.00018
Br6 0.00201 -0.00030 -0.00103
Br7 0.00546 -0.00062 -0.00307
Br8 -0.00560 0.00063 0.00269
Br9 -0.00542 -0.00134 -0.00601
Br10 0.00552 0.00124 0.00520
Br11 0.00393 -0.00050 0.00000
Br12 -0.00399 0.00034 -0.00026
Br13 0.00537 0.00031 -0.01967
Br14 -0.00418 -0.00049 -0.00075
Br15 0.00554 -0.00016 0.00246
Br16 0.00223 0.00253 -0.00122
Br17 0.00719 -0.00887 0.00214
Br18 0.01160 0.00844 0.00182
Br19 -0.00372 0.00128 -0.00122
Br20 -0.00351 0.00015 -0.00205
Br21 0.00117 -0.00266 0.00243
Br22 0.00364 -0.00059 0.00373
Sm1 0.00845 0.00652 0.00507
Sm2 0.00096 -0.00069 0.00205
Sm3 0.01124 0.00208 -0.00560
Sm4 0.00826 -0.00564 0.00266
Sm5 0.00039 0.00133 0.00021
Sm6 -0.00012 -0.00152 0.00120
Sm7 -0.00012 -0.00028 -0.00586
Sm8 0.00036 0.00032 0.00649
Au1 0.01773 0.03769 0.06414
Au2 -0.01492 0.02295 -0.00409
Au3 -0.01766 -0.03745 -0.06385
Au4 0.01496 -0.02304 0.00404
Au5 0.00841 -0.00327 0.00427
Au6 -0.00841 0.00345 -0.00459

Br2 moved by -0.01493 -0.00143 0.00010
Br1 0.00003 -0.00017 -0.00082
Br2 0.05343 0.00465 -0.01164
Br3 -0.00633 0.00244 -0.00219
Br4 0.00629 -0.00243 0.00275
Br5 -0.00208 0.00030 0.00069
Br6 0.00269 -0.00038 0.00055
Br7 0.00556 -0.00070 -0.00242
Br8 -0.00541 0.00069 0.00282
Br9 -0.00524 -0.00127 -0.00537
Br10 0.00514 0.00137 0.00620
Br11 0.00398 -0.00020 0.00011
Br12 -0.00392 0.00037 0.00016
Br13 -0.00703 0.00189 0.01488
Br14 -0.00125 0.00065 0.00079
Br15 0.00122 -0.00112 -0.00017
Br16 0.00424 0.00116 -0.00051
Br17 -0.00683 0.00931 -0.00027
Br18 -0.01051 -0.01109 -0.00115
Br19 -0.00301 -0.00003 -0.00104
Br20 -0.00291 -0.00382 0.00381
Br21 0.00049 0.00047 0.00206
Br22 0.00180 0.00042 -0.00383
Sm1 -0.00678 -0.00608 -0.00555
Sm2 -0.00259 0.00021 -0.00152
Sm3 -0.01589 0.00157 0.00470
Sm4 -0.00444 0.00201 -0.00100
Sm5 0.00009 0.00172 -0.00142
Sm6 -0.00038 -0.00152 -0.00002
Sm7 -0.00041 -0.00056 -0.00691
Sm8 0.00017 0.00051 0.00624
Au1 0.01774 0.03747 0.06387
Au2 -0.01500 0.02303 -0.00406
Au3 -0.01781 -0.03773 -0.06417
Au4 0.01496 -0.02294 0.00411
Au5 0.00840 -0.00345 0.00462
Au6 -0.00839 0.00327 -0.00429

Br2 moved by 0.00108 0.01496 0.00009
Br1 -0.00013 0.00900 -0.00023
Br2 -0.00331 -0.05322 -0.00152
Br3 -0.00629 0.00233 -0.00252
Br4 0.00628 -0.00239 0.00239
Br5 -0.00254 0.00027 -0.00076
Br6 0.00235 -0.00051 -0.00027
Br7 0.00555 -0.00010 -0.00267
Br8 -0.00540 0.00055 0.00397
Br9 -0.00537 -0.00115 -0.00570
Br10 0.00533 0.00136 0.00552
Br11 0.00396 -0.00032 0.00014
Br12 -0.00397 0.00026 -0.00006
Br13 -0.00090 -0.00378 -0.00262
Br14 -0.00488 0.00485 0.00708
Br15 0.00269 -0.00105 0.00062
Br16 0.00327 0.00536 -0.00082
Br17 -0.00917 0.00775 0.00085
Br18 0.01069 0.00492 0.00055
Br19 -0.00333 0.00399 -0.00112
Br20 -0.00080 0.00207 -0.00582
Br21 0.00099 -0.00163 0.00238
Br22 0.00254 -0.00248 -0.00008
Sm1 0.00393 0.01055 0.00941
Sm2 -0.00092 -0.00398 0.00028
Sm3 -0.00164 0.00868 -0.00080
Sm4 0.00104 0.00851 -0.00839
Sm5 0.00030 0.00168 0.00024
Sm6 -0.00027 -0.00192 0.00066
Sm7 -0.00032 -0.00038 -0.00704
Sm8 0.00025 0.00071 0.00640
Au1 0.01769 0.03760 0.06397
Au2 -0.01496 0.02299 -0.00408
Au3 -0.01772 -0.03758 -0.06399
Au4 0.01500 -0.02299 0.00408
Au5 0.00842 -0.00334 0.00444
Au6 -0.00835 0.00339 -0.00447

Br2 moved by -0.00108 -0.01496 -0.00009
Br1 -0.00134 -0.00665 -0.00050
Br2 0.00350 0.05293 0.00090
Br3 -0.00632 0.00254 -0.00242
Br4 0.00634 -0.00247 0.00253
Br5 -0.00216 0.00041 0.00122
Br6 0.00234 -0.00017 -0.00025
Br7 0.00546 -0.00122 -0.00283
Br8 -0.00562 0.00077 0.00149
Br9 -0.00529 -0.00146 -0.00570
Br10 0.00533 0.00125 0.00587
Br11 0.00395 -0.00038 -0.00004
Br12 -0.00394 0.00045 -0.00005
Br13 -0.00078 0.00600 -0.00184
Br14 -0.00060 -0.00465 -0.00686
Br15 0.00402 -0.00016 0.00164
Br16 0.00316 -0.00168 -0.00093
Br17 0.00948 -0.00746 0.00104
Br18 -0.00945 -0.00732 0.00017
Br19 -0.00337 -0.00274 -0.00113
Br20 -0.00569 -0.00576 0.00771
Br21 0.00067 -0.00063 0.00213
Br22 0.00291 0.00231 0.00006
Sm1 -0.00245 -0.01066 -0.01073
Sm2 -0.00067 0.00350 0.00021
Sm3 -0.00219 -0.00507 -0.00071
Sm4 0.00271 -0.01150 0.00917
Sm5 0.00020 0.00136 -0.00141
Sm6 -0.00021 -0.00113 0.00056
Sm7 -0.00020 -0.00044 -0.00569
Sm8 0.00028 0.00012 0.00636
Au1 0.01778 0.03757 0.06405
Au2 -0.01496 0.02299 -0.00406
Au3 -0.01775 -0.03759 -0.06402
Au4 0.01492 -0.02300 0.00407
Au5 0.00839 -0.00338 0.00444
Au6 -0.00846 0.00334 -0.00442

Br2 moved by -0.00129 -0.00014 0.01494
Br1 -0.00023 0.00101 -0.00358
Br2 0.01451 -0.00106 -0.08732
Br3 -0.00649 0.00248 -0.00153
Br4 0.00614 -0.00246 0.00339
Br5 -0.00198 0.00027 0.00147
Br6 0.00271 -0.00040 0.00101
Br7 0.00529 -0.00053 -0.00090
Br8 -0.00532 0.00069 0.00424
Br9 -0.00497 -0.00107 -0.00456
Br10 0.00537 0.00181 0.00707
Br11 0.00416 -0.00049 0.00091
Br12 -0.00375 0.00039 0.00053
Br13 -0.01329 0.00137 0.01745
Br14 -0.00516 0.00845 0.00910
Br15 0.00432 -0.00278 0.00152
Br16 0.00565 0.00167 -0.00035
Br17 0.00090 0.00070 -0.00195
Br18 0.00123 -0.00189 -0.00262
Br19 -0.00522 0.00081 -0.00149
Br20 -0.00635 -0.00897 0.01004
Br21 0.00032 0.00083 0.00201
Br22 0.00616 -0.00031 0.00617
Sm1 0.00153 0.00936 0.02299
Sm2 -0.00082 -0.00010 0.00316
Sm3 -0.00369 0.00119 0.00321
Sm4 0.00071 -0.00999 0.02241
Sm5 -0.00033 0.00152 -0.00426
Sm6 -0.00054 -0.00124 -0.00204
Sm7 -0.00082 -0.00039 -0.00946
Sm8 0.00002 0.00033 0.00338
Au1 0.01775 0.03713 0.06345
Au2 -0.01496 0.02316 -0.00402
Au3 -0.01788 -0.03802 -0.06462
Au4 0.01495 -0.02282 0.00411
Au5 0.00845 -0.00369 0.00498
Au6 -0.00837 0.00304 -0.00388

Br2 moved by 0.00129 0.00014 -0.01494
Br1 -0.00119 0.00136 0.00287
Br2 -0.01476 0.00083 0.08719
Br3 -0.00613 0.00239 -0.00339
Br4 0.00648 -0.00240 0.00155
Br5 -0.00271 0.00040 -0.00095
Br6 0.00198 -0.00028 -0.00150
Br7 0.00572 -0.00080 -0.00458
Br8 -0.00569 0.00064 0.00127
Br9 -0.00569 -0.00154 -0.00682
Br10 0.00530 0.00080 0.00432
Br11 0.00375 -0.00021 -0.00080
Br12 -0.00415 0.00031 -0.00064
Br13 0.01207 0.00083 -0.02258
Br14 -0.00038 -0.00803 -0.00878
Br15 0.00241 0.00149 0.00073
Br16 0.00077 0.00200 -0.00139
Br17 -0.00031 -0.00053 0.00382
Br18 0.00029 -0.00042 0.00333
Br19 -0.00147 0.00044 -0.00076
Br20 -0.00021 0.00507 -0.00804
Br21 0.00134 -0.00302 0.00249
Br22 -0.00078 0.00014 -0.00636
Sm1 -0.00013 -0.00983 -0.02448
Sm2 -0.00077 -0.00038 -0.00255
Sm3 -0.00044 0.00242 -0.00447
Sm4 0.00300 0.00734 -0.02178
Sm5 0.00081 0.00151 0.00304
Sm6 0.00004 -0.00180 0.00323
Sm7 0.00029 -0.00043 -0.00330
Sm8 0.00050 0.00050 0.00936
Au1 0.01772 0.03804 0.06456
Au2 -0.01495 0.02282 -0.00413
Au3 -0.01758 -0.03716 -0.06339
Au4 0.01496 -0.02316 0.00404
Au5 0.00836 -0.00304 0.00391
Au6 -0.00844 0.00368 -0.00500

Br3 moved by 0.01493 0.00143 -0.00010
Br1 -0.00067 0.00118 -0.00053
Br2 -0.00023 -0.00011 -0.00112
Br3 -0.07268 -0.00701 0.01344
Br4 0.01613 -0.01289 0.00224
Br5 -0.00301 -0.00020 0.00045
Br6 0.00363 -0.00099 0.00412
Br7 0.00481 -0.00050 -0.00227
Br8 -0.00562 0.00184 0.00169
Br9 -0.00574 -0.00078 -0.00533
Br10 0.00625 0.00294 0.00629
Br11 0.00438 -0.00236 0.00035
Br12 0.00058 0.00181 -0.00872
Br13 -0.00080 0.00110 -0.00230
Br14 -0.00286 0.00010 -0.00006
Br15 0.00363 -0.00061 0.00100
Br16 0.00318 0.00187 -0.00102
Br17 0.00027 0.00009 0.00078
Br18 0.00079 -0.00117 0.00016
Br19 -0.00332 0.00064 -0.00124
Br20 -0.00331 -0.00177 0.00052
Br21 0.00086 -0.00124 0.00230
Br22 0.00260 -0.00010 -0.00029
Sm1 0.00079 0.00025 0.00015
Sm2 -0.00076 -0.00004 0.00053
Sm3 -0.00174 0.00159 -0.00093
Sm4 0.00188 -0.00179 0.00107
Sm5 0.00393 0.00674 0.00398
Sm6 -0.00059 0.00001 0.00046
Sm7 0.00261 -0.00079 -0.00871
Sm8 0.01976 -0.00106 -0.00767
Au1 0.01953 0.03558 0.06264
Au2 -0.00524 0.02615 -0.00467
Au3 -0.01300 -0.04112 -0.06336
Au4 0.01794 -0.01414 0.00508
Au5 0.01509 0.00281 0.00536
Au6 -0.00907 0.00399 -0.00439

Br3 moved by -0.01493 -0.00143 0.00010
Br1 -0.00076 0.00120 -0.00018
Br2 -0.00027 -0.00012 -0.00077
Br3 0.06068 0.01160 -0.01921
Br4 -0.00359 0.00823 0.00270
Br5 -0.00167 0.00088 0.00004
Br6 0.00108 0.00032 -0.00465
Br7 0.00622 -0.00081 -0.00323
Br8 -0.00539 -0.00053 0.00382
Br9 -0.00496 -0.00184 -0.00607
Br10 0.00441 -0.00034 0.00511
Br11 0.00351 0.00167 -0.00026
Br12 -0.00847 -0.00109 0.00843
Br13 -0.00086 0.00112 -0.00220
Br14 -0.00258 0.00007 0.00014
Br15 0.00308 -0.00064 0.00126
Br16 0.00326 0.00180 -0.00072
Br17 0.00023 0.00014 0.00113
Br18 0.00064 -0.00120 0.00058
Br19 -0.00339 0.00061 -0.00101
Br20 -0.00313 -0.00190 0.00125
Br21 0.00079 -0.00098 0.00221
Br22 0.00285 -0.00006 0.00023
Sm1 0.00080 0.00023 -0.00069
Sm2 -0.00083 -0.00044 -0.00003
Sm3 -0.00201 0.00201 -0.00064
Sm4 0.00187 -0.00180 0.00046
Sm5 -0.00333 -0.00375 -0.00514
Sm6 0.00008 -0.00305 0.00075
Sm7 -0.00312 0.00003 -0.00404
Sm8 -0.02024 0.00200 0.02138
Au1 0.01595 0.03957 0.06539
Au2 -0.02440 0.01983 -0.00351
Au3 -0.02235 -0.03419 -0.06460
Au4 0.01201 -0.03164 0.00310
Au5 0.00160 -0.00968 0.00352
Au6 -0.00773 0.00277 -0.00453

Br3 moved by 0.00108 0.01496 0.00009
Br1 -0.00072 0.00126 -0.00035
Br2 -0.00024 -0.00022 -0.00092
Br3 -0.01331 -0.06981 -0.00350
Br4 -0.00521 0.01305 0.00233
Br5 -0.00347 0.00329 0.00458
Br6 0.00173 -0.00185 -0.00139
Br7 0.00543 0.00094 -0.00236
Br8 -0.00382 0.00263 -0.00074
Br9 -0.00434 0.00084 -0.00566
Br10 0.00502 0.00049 0.00611
Br11 0.00371 -0.00003 0.00010
Br12 -0.00369 -0.00082 -0.00162
Br13 -0.00081 0.00108 -0.00226
Br14 -0.00280 0.00018 -0.00017
Br15 0.00343 -0.00071 0.00100
Br16 0.00318 0.00215 -0.00099
Br17 0.00024 0.00015 0.00091
Br18 0.00076 -0.00121 0.00037
Br19 -0.00334 0.00075 -0.00111
Br20 -0.00301 -0.00203 0.00202
Br21 0.00089 -0.00107 0.00223
Br22 0.00272 -0.00014 0.00005
Sm1 0.00085 0.00034 0.00008
Sm2 -0.00100 -0.00048 0.00017
Sm3 -0.00212 0.00205 -0.00049
Sm4 0.00189 -0.00177 0.00035
Sm5 0.00401 0.01489 0.01460
Sm6 0.00125 -0.00384 0.00038
Sm7 -0.00173 0.01094 -0.01793
Sm8 0.00270 0.00330 0.00409
Au1 0.01651 0.03887 0.06377
Au2 -0.01314 0.02352 -0.00483
Au3 -0.01989 -0.03426 -0.06604
Au4 0.02061 -0.01352 0.00554
Au5 0.01543 0.00037 0.00604
Au6 -0.00770 0.01067 -0.00438

Br3 moved by -0.00108 -0.01496 -0.00009
Br1 -0.00072 0.00111 -0.00038
Br2 -0.00026 -0.00002 -0.00099
Br3 0.00098 0.07436 0.00012
Br4 0.01749 -0.01772 0.00256
Br5 -0.00124 -0.00260 -0.00400
Br6 0.00298 0.00116 0.00094
Br7 0.00558 -0.00225 -0.00313
Br8 -0.00720 -0.00130 0.00631
Br9 -0.00630 -0.00343 -0.00574
Br10 0.00565 0.00214 0.00528
Br11 0.00421 -0.00071 0.00000
Br12 -0.00423 0.00150 0.00154
Br13 -0.00084 0.00114 -0.00224
Br14 -0.00264 -0.00001 0.00023
Br15 0.00328 -0.00054 0.00126
Br16 0.00327 0.00153 -0.00076
Br17 0.00026 0.00008 0.00098
Br18 0.00067 -0.00116 0.00035
Br19 -0.00337 0.00050 -0.00115
Br20 -0.00344 -0.00163 -0.00030
Br21 0.00077 -0.00116 0.00227
Br22 0.00272 -0.00003 -0.00013
Sm1 0.00075 0.00014 -0.00059
Sm2 -0.00060 0.00001 0.00036
Sm3 -0.00163 0.00154 -0.00106
Sm4 0.00186 -0.00182 0.00120
Sm5 -0.00355 -0.01233 -0.01665
Sm6 -0.00176 0.00077 0.00080
Sm7 0.00121 -0.01089 0.00433
Sm8 -0.00222 -0.00242 0.00863
Au1 0.01900 0.03624 0.06426
Au2 -0.01674 0.02245 -0.00330
Au3 -0.01549 -0.04095 -0.06195
Au4 0.00946 -0.03232 0.00262
Au5 0.00118 -0.00715 0.00279
Au6 -0.00908 -0.00423 -0.00449

Br3 moved by -0.00129 -0.00014 0.01494
Br1 -0.00094 0.00124 0.00054
Br2 -0.00051 -0.00016 -0.00003
Br3 0.01593 0.00087 -0.07154
Br4 0.00528 -0.00167 -0.00081
Br5 -0.00340 0.00553 0.00664
Br6 0.00648 -0.00115 0.00722
Br7 0.00752 -0.00058 -0.00343
Br8 -0.00766 -0.00447 0.00907
Br9 -0.00799 -0.00135 -0.00634
Br10 0.00442 -0.00093 0.00564
Br11 0.00268 0.00204 -0.00020
Br12 -0.01217 -0.00095 0.01016
Br13 -0.00091 0.00108 -0.00196
Br14 -0.00265 -0.00005 0.00042
Br15 0.00305 -0.00027 0.00174
Br16 0.00300 0.00176 0.00008
Br17 -0.00002 0.00006 0.00186
Br18 0.00046 -0.00110 0.00133
Br19 -0.00336 0.00061 -0.00054
Br20 -0.00299 -0.00199 0.00251
Br21 0.00071 -0.00141 0.00278
Br22 0.00284 -0.00010 0.00053
Sm1 0.00094 -0.00018 -0.00295
Sm2 -0.00054 -0.00064 -0.00136
Sm3 -0.00139 0.00210 -0.00359
Sm4 0.00205 -0.00140 -0.00188
Sm5 0.00172 0.01037 0.02323
Sm6 0.00036 -0.00244 0.00315
Sm7 -0.00052 -0.00765 0.00905
Sm8 -0.00875 0.00119 0.01666
Au1 0.01693 0.03886 0.06457
Au2 -0.01579 0.02237 -0.00558
Au3 -0.01835 -0.03617 -0.06326
Au4 0.01450 -0.02535 0.00223
Au5 0.00754 -0.00267 0.00089
Au6 -0.00847 0.00459 -0.00684

Br3 moved by 0.00129 0.00014 -0.01494
Br1 -0.00050 0.00113 -0.00127
Br2 0.00001 -0.00008 -0.00187
Br3 -0.02783 0.00423 0.06810
Br4 0.00745 -0.00332 0.00572
Br5 -0.00135 -0.00467 -0.00594
Br6 -0.00190 0.00050 -0.00789
Br7 0.00346 -0.00075 -0.00205
Br8 -0.00344 0.00562 -0.00335
Br9 -0.00262 -0.00128 -0.00503
Br10 0.00624 0.00351 0.00576
Br11 0.00522 -0.00270 0.00031
Br12 0.00451 0.00169 -0.01063
Br13 -0.00075 0.00114 -0.00255
Br14 -0.00279 0.00022 -0.00033
Br15 0.00367 -0.00098 0.00051
Br16 0.00343 0.00191 -0.00183
Br17 0.00052 0.00017 0.00004
Br18 0.00097 -0.00127 -0.00060
Br19 -0.00335 0.00064 -0.00172
Br20 -0.00345 -0.00167 -0.00075
Br21 0.00095 -0.00081 0.00172
Br22 0.00260 -0.00007 -0.00061
Sm1 0.00065 0.00065 0.00242
Sm2 -0.00107 0.00016 0.00187
Sm3 -0.00237 0.00148 0.00205
Sm4 0.00171 -0.00218 0.00341
Sm5 -0.00135 -0.00836 -0.02577
Sm6 -0.00080 -0.00062 -0.00184
Sm7 0.00005 0.00758 -0.02243
Sm8 0.00857 -0.00033 -0.00341
Au1 0.01854 0.03632 0.06342
Au2 -0.01418 0.02360 -0.00259
Au3 -0.01713 -0.03899 -0.06475
Au4 0.01535 -0.02070 0.00594
Au5 0.00933 -0.00400 0.00798
Au6 -0.00833 0.00222 -0.00204

Br5 moved by 0.01493 0.00143 -0.00010
Br1 -0.00092 0.00137 -0.00007
Br2 -0.00049 -0.00029 -0.00062
Br3 -0.00696 0.00163 -0.00309
Br4 0.00761 -0.00331 0.00662
Br5 -0.06326 0.00675 -0.01037
Br6 0.00238 -0.00022 -0.00003
Br7 0.00537 -0.00067 -0.00229
Br8 -0.00686 0.00148 0.00169
Br9 -0.00529 -0.00124 -0.00580
Br10 0.00611 0.00139 0.00502
Br11 0.01600 -0.00071 0.00106
Br12 -0.00349 0.00055 0.00047
Br13 -0.00027 -0.00209 0.00077
Br14 -0.00265 0.00011 0.00032
Br15 0.00336 -0.00063 0.00121
Br16 0.00395 -0.00095 -0.00425
Br17 -0.00007 0.00013 0.00127
Br18 0.00063 -0.00110 0.00022
Br19 -0.00182 0.00448 0.00272
Br20 -0.00318 -0.00182 0.00116
Br21 0.00083 -0.00110 0.00239
Br22 0.00550 0.00420 -0.00572
Sm1 0.00383 -0.00047 -0.00027
Sm2 -0.00068 -0.00036 -0.00048
Sm3 -0.00174 0.00190 -0.00143
Sm4 0.00605 -0.00158 -0.00507
Sm5 0.00029 0.00130 -0.00055
Sm6 0.01823 -0.01842 0.00870
Sm7 0.00006 -0.00029 -0.00724
Sm8 0.01620 0.01048 0.01209
Au1 0.01745 0.03705 0.06419
Au2 -0.01362 0.02256 -0.00312
Au3 -0.01749 -0.03790 -0.06342
Au4 0.01520 -0.02325 0.00318
Au5 0.00820 -0.00288 0.00570
Au6 -0.00845 0.00393 -0.00494

Br5 moved by -0.01493 -0.00143 0.00010
Br1 -0.00052 0.00099 -0.00067
Br2 -0.00001 0.00006 -0.00128
Br3 -0.00566 0.00325 -0.00182
Br4 0.00501 -0.00155 -0.00171
Br5 0.05965 -0.00608 0.01141
Br6 0.00232 -0.00046 -0.00047
Br7 0.00565 -0.00065 -0.00321
Br8 -0.00415 -0.00014 0.00382
Br9 -0.00537 -0.00137 -0.00559
Br10 0.00454 0.00121 0.00637
Br11 -0.00829 0.00006 -0.00100
Br12 -0.00442 0.00015 -0.00058
Br13 -0.00141 0.00429 -0.00524
Br14 -0.00279 0.00006 -0.00025
Br15 0.00336 -0.00062 0.00105
Br16 0.00251 0.00463 0.00250
Br17 0.00058 0.00011 0.00062
Br18 0.00080 -0.00127 0.00050
Br19 -0.00489 -0.00317 -0.00490
Br20 -0.00327 -0.00185 0.00059
Br21 0.00083 -0.00112 0.00211
Br22 -0.00011 -0.00444 0.00574
Sm1 -0.00220 0.00095 -0.00025
Sm2 -0.00092 -0.00012 0.00101
Sm3 -0.00202 0.00169 -0.00010
Sm4 -0.00221 -0.00201 0.00670
Sm5 0.00020 0.00175 -0.00064
Sm6 -0.01903 0.01610 -0.00781
Sm7 -0.00058 -0.00054 -0.00550
Sm8 -0.01634 -0.01037 0.00014
Au1 0.01802 0.03810 0.06383
Au2 -0.01630 0.02343 -0.00503
Au3 -0.01796 -0.03728 -0.06458
Au4 0.01472 -0.02275 0.00498
Au5 0.00861 -0.00384 0.00317
Au6 -0.00836 0.00278 -0.00394

Br5 moved by 0.00108 0.01496 0.00009
Br1 -0.00071 0.00112 -0.00044
Br2 -0.00022 -0.00020 -0.00099
Br3 -0.00714 0.00534 0.00252
Br4 0.00592 -0.00396 0.00195
Br5 0.00585 -0.05640 0.00251
Br6 0.00246 -0.00025 -0.00033
Br7 0.00550 -0.00068 -0.00288
Br8 -0.00487 0.00726 0.00297
Br9 -0.00552 -0.00148 -0.00609
Br10 0.00519 0.00338 0.00557
Br11 0.00469 -0.00235 0.00004
Br12 -0.00333 0.00067 0.00083
Br13 -0.00221 0.00383 -0.00561
Br14 -0.00274 0.00007 -0.00005
Br15 0.00334 -0.00062 0.00110
Br16 0.00018 0.00615 0.00431
Br17 0.00028 -0.00005 0.00092
Br18 0.00074 -0.00066 0.00026
Br19 -0.00159 0.00313 0.00212
Br20 -0.00320 -0.00182 0.00086
Br21 0.00087 -0.00112 0.00222
Br22 0.00678 0.00450 -0.00613
Sm1 0.00069 -0.00318 -0.00035
Sm2 -0.00077 -0.00039 0.00044
Sm3 -0.00196 0.00190 -0.00058
Sm4 0.00191 0.00259 0.00177
Sm5 -0.00012 -0.00016 0.00011
Sm6 -0.01593 0.02040 -0.00415
Sm7 -0.00046 0.00061 -0.00685
Sm8 0.00535 0.00964 0.00609
Au1 0.01775 0.03773 0.06429
Au2 -0.01258 0.02237 -0.00174
Au3 -0.02032 -0.03721 -0.06519
Au4 0.01581 -0.02266 0.00316
Au5 0.00892 -0.00222 0.00411
Au6 -0.00858 0.00473 -0.00677

Br5 moved by -0.00108 -0.01496 -0.00009
Br1 -0.00072 0.00124 -0.00029
Br2 -0.00028 -0.00002 -0.00092
Br3 -0.00548 -0.00050 -0.00753
Br4 0.00671 -0.00091 0.00300
Br5 -0.00886 0.05665 -0.00149
Br6 0.00223 -0.00043 -0.00018
Br7 0.00551 -0.00064 -0.00262
Br8 -0.00618 -0.00598 0.00254
Br9 -0.00514 -0.00113 -0.00530
Br10 0.00546 -0.00077 0.00582
Br11 0.00328 0.00164 0.00009
Br12 -0.00458 0.00003 -0.00095
Br13 0.00058 -0.00160 0.00115
Br14 -0.00271 0.00010 0.00011
Br15 0.00337 -0.00063 0.00116
Br16 0.00620 -0.00246 -0.00597
Br17 0.00023 0.00029 0.00097
Br18 0.00070 -0.00171 0.00046
Br19 -0.00509 -0.00187 -0.00433
Br20 -0.00325 -0.00186 0.00088
Br21 0.00079 -0.00110 0.00228
Br22 -0.00141 -0.00467 0.00616
Sm1 0.00089 0.00366 -0.00018
Sm2 -0.00083 -0.00009 0.00010
Sm3 -0.00180 0.00169 -0.00094
Sm4 0.00182 -0.00619 -0.00007
Sm5 0.00061 0.00320 -0.00129
Sm6 0.01445 -0.02248 0.00487
Sm7 -0.00006 -0.00144 -0.00589
Sm8 -0.00539 -0.00930 0.00629
Au1 0.01771 0.03745 0.06373
Au2 -0.01736 0.02360 -0.00643
Au3 -0.01519 -0.03793 -0.06285
Au4 0.01412 -0.02334 0.00497
Au5 0.00789 -0.00449 0.00476
Au6 -0.00823 0.00201 -0.00214

Br5 moved by -0.00129 -0.00014 0.01494
Br1 -0.00086 0.00221 0.00086
Br2 -0.00056 -0.00109 0.00020
Br3 -0.00641 0.00668 0.00382
Br4 0.01072 -0.00389 0.00995
Br5 -0.00832 0.00300 -0.03896
Br6 0.00259 -0.00045 0.00102
Br7 0.00572 -0.00071 -0.00153
Br8 -0.00634 0.00067 0.00054
Br9 -0.00542 -0.00137 -0.00499
Br10 0.00651 0.00072 0.00376
Br11 0.00358 -0.00074 -0.00181
Br12 -0.00405 0.00028 0.00052
Br13 0.00150 -0.00347 0.00101
Br14 -0.00236 0.00008 0.00113
Br15 0.00318 -0.00062 0.00174
Br16 -0.00104 0.00836 0.00197
Br17 -0.00051 0.00016 0.00211
Br18 0.00048 -0.00120 0.00197
Br19 -0.00086 0.00454 0.00177
Br20 -0.00292 -0.00189 0.00234
Br21 0.00062 -0.00110 0.00286
Br22 -0.00308 -0.00679 0.00418
Sm1 0.00071 0.00026 -0.00008
Sm2 -0.00057 -0.00015 -0.00299
Sm3 -0.00165 0.00169 -0.00395
Sm4 0.00130 -0.00147 -0.00413
Sm5 -0.00023 0.00162 -0.00401
Sm6 0.00591 -0.00628 0.01012
Sm7 0.00036 -0.00017 -0.00833
Sm8 0.00310 0.00184 0.01429
Au1 0.01752 0.03826 0.06327
Au2 -0.01514 0.02303 -0.00375
Au3 -0.01731 -0.03739 -0.06305
Au4 0.01358 -0.02281 0.00612
Au5 0.00845 -0.00362 0.00415
Au6 -0.00818 0.00179 -0.00213

Br5 moved by 0.00129 0.00014 -0.01494
Br1 -0.00057 0.00019 -0.00158
Br2 0.00006 0.00082 -0.00209
Br3 -0.00620 -0.00197 -0.00890
Br4 0.00176 -0.00095 -0.00519
Br5 0.00395 -0.00211 0.03902
Br6 0.00211 -0.00023 -0.00150
Br7 0.00530 -0.00062 -0.00395
Br8 -0.00468 0.00065 0.00493
Br9 -0.00524 -0.00124 -0.00640
Br10 0.00415 0.00189 0.00763
Br11 0.00440 0.00004 0.00192
Br12 -0.00385 0.00043 -0.00061
Br13 -0.00310 0.00559 -0.00545
Br14 -0.00307 0.00009 -0.00105
Br15 0.00353 -0.00063 0.00052
Br16 0.00740 -0.00457 -0.00368
Br17 0.00100 0.00008 -0.00020
Br18 0.00095 -0.00117 -0.00124
Br19 -0.00579 -0.00321 -0.00397
Br20 -0.00352 -0.00179 -0.00057
Br21 0.00104 -0.00112 0.00165
Br22 0.00839 0.00649 -0.00419
Sm1 0.00090 0.00022 -0.00040
Sm2 -0.00102 -0.00033 0.00347
Sm3 -0.00210 0.00190 0.00238
Sm4 0.00241 -0.00211 0.00618
Sm5 0.00072 0.00142 0.00279
Sm6 -0.00646 0.00329 -0.00881
Sm7 -0.00090 -0.00066 -0.00447
Sm8 -0.00272 -0.00115 -0.00159
Au1 0.01795 0.03689 0.06474
Au2 -0.01476 0.02295 -0.00439
Au3 -0.01814 -0.03780 -0.06495
Au4 0.01639 -0.02316 0.00198
Au5 0.00835 -0.00310 0.00475
Au6 -0.00863 0.00496 -0.00678

Br7 moved by 0.01493 0.00143 -0.00010
Br1 -0.00102 0.00116 -0.00012
Br2 -0.00031 -0.00002 -0.00116
Br3 -0.00700 0.00255 -0.00047
Br4 0.00612 -0.00051 -0.00016
Br5 -0.00249 0.00034 0.00044
Br6 0.00093 0.00105 -0.00118
Br7 -0.05811 -0.01276 -0.01418
Br8 -0.00573 0.00079 0.00309
Br9 0.00756 -0.00129 -0.00501
Br10 0.00549 0.00139 0.00568
Br11 0.00419 -0.00038 0.00012
Br12 -0.00227 0.00188 -0.00143
Br13 -0.00080 0.00111 -0.00222
Br14 -0.00153 -0.00292 -0.00340
Br15 0.00416 -0.00448 0.00479
Br16 0.00326 0.00184 -0.00066
Br17 0.00015 0.00022 0.00112
Br18 0.00050 -0.00132 0.00061
Br19 -0.00335 0.00063 -0.00103
Br20 -0.00061 0.00248 -0.00433
Br21 0.00245 0.00235 0.00578
Br22 0.00275 -0.00007 0.00018
Sm1 0.00091 0.00036 -0.00079
Sm2 0.00316 0.00006 -0.00535
Sm3 0.00100 0.00120 -0.00064
Sm4 0.00194 -0.00193 0.00027
Sm5 0.02388 0.01917 0.00972
Sm6 -0.00020 -0.00154 0.00042
Sm7 0.01394 -0.01079 0.00063
Sm8 0.00050 0.00052 0.00629
Au1 0.01841 0.03677 0.06354
Au2 -0.01521 0.02309 -0.00430
Au3 -0.01750 -0.03798 -0.06437
Au4 0.01485 -0.02261 0.00444
Au5 0.00781 -0.00330 0.00589
Au6 -0.00782 0.00293 -0.00223

Br7 moved by -0.01493 -0.00143 0.00010
Br1 -0.00042 0.00122 -0.00060
Br2 -0.00020 -0.00022 -0.00073
Br3 -0.00563 0.00232 -0.00443
Br4 0.00651 -0.00436 0.00510
Br5 -0.00220 0.00033 0.00006
Br6 0.00376 -0.00173 0.00067
Br7 0.06778 0.01076 0.00813
Br8 -0.00528 0.00053 0.00241
Br9 -0.01797 -0.00139 -0.00639
Br10 0.00517 0.00122 0.00571
Br11 0.00371 -0.00032 -0.00001
Br12 -0.00562 -0.00116 0.00131
Br13 -0.00086 0.00111 -0.00228
Br14 -0.00392 0.00308 0.00346
Br15 0.00257 0.00326 -0.00257
Br16 0.00319 0.00183 -0.00109
Br17 0.00036 0.00003 0.00078
Br18 0.00093 -0.00107 0.00013
Br19 -0.00336 0.00063 -0.00122
Br20 -0.00579 -0.00608 0.00601
Br21 -0.00079 -0.00462 -0.00135
Br22 0.00270 -0.00009 -0.00025
Sm1 0.00069 0.00012 0.00026
Sm2 -0.00484 -0.00055 0.00579
Sm3 -0.00479 0.00239 -0.00090
Sm4 0.00181 -0.00167 0.00126
Sm5 -0.02245 -0.01499 -0.01034
Sm6 -0.00029 -0.00151 0.00076
Sm7 -0.01425 0.00953 -0.01308
Sm8 0.00004 0.00031 0.00645
Au1 0.01705 0.03841 0.06448
Au2 -0.01470 0.02289 -0.00385
Au3 -0.01797 -0.03719 -0.06364
Au4 0.01506 -0.02338 0.00369
Au5 0.00900 -0.00343 0.00295
Au6 -0.00899 0.00379 -0.00665

Br7 moved by 0.00108 0.01496 0.00009
Br1 -0.00075 0.00103 -0.00026
Br2 -0.00028 0.00045 -0.00081
Br3 -0.00635 0.00403 -0.00222
Br4 0.00725 -0.00041 -0.00257
Br5 -0.00236 0.00032 0.00023
Br6 0.00243 0.00630 -0.00025
Br7 -0.00649 -0.05493 -0.00378
Br8 -0.00539 0.00072 0.00305
Br9 -0.00516 -0.00277 -0.00560
Br10 0.00528 0.00140 0.00601
Br11 0.00360 -0.00048 -0.00056
Br12 -0.00283 0.00423 -0.00053
Br13 -0.00089 0.00113 -0.00219
Br14 -0.00613 0.00542 0.00624
Br15 0.00149 0.00264 -0.00301
Br16 0.00323 0.00183 -0.00078
Br17 0.00022 0.00003 0.00099
Br18 0.00070 -0.00132 0.00051
Br19 -0.00334 0.00061 -0.00108
Br20 0.00061 0.00218 -0.00450
Br21 0.00247 0.00144 0.00545
Br22 0.00274 -0.00006 0.00004
Sm1 0.00077 0.00030 -0.00054
Sm2 -0.00049 0.00416 -0.00120
Sm3 -0.00216 -0.00161 -0.00086
Sm4 0.00194 -0.00189 0.00056
Sm5 0.01669 0.01781 0.00644
Sm6 -0.00013 0.00047 0.00047
Sm7 -0.00571 0.01009 -0.00925
Sm8 0.00030 -0.00162 0.00655
Au1 0.01798 0.03704 0.06445
Au2 -0.01496 0.02288 -0.00385
Au3 -0.01796 -0.03766 -0.06401
Au4 0.01362 -0.02398 0.00266
Au5 0.00848 -0.00263 0.00786
Au6 -0.00841 0.00288 -0.00364

Br7 moved by -0.00108 -0.01496 -0.00009
Br1 -0.00069 0.00134 -0.00045
Br2 -0.00023 -0.00068 -0.00108
Br3 -0.00627 0.00084 -0.00269
Br4 0.00537 -0.00447 0.00756
Br5 -0.00233 0.00036 0.00028
Br6 0.00229 -0.00702 -0.00026
Br7 0.01593 0.05347 -0.00229
Br8 -0.00562 0.00061 0.00245
Br9 -0.00556 0.00016 -0.00580
Br10 0.00538 0.00121 0.00539
Br11 0.00431 -0.00022 0.00068
Br12 -0.00506 -0.00352 0.00040
Br13 -0.00077 0.00109 -0.00231
Br14 0.00076 -0.00529 -0.00629
Br15 0.00518 -0.00388 0.00521
Br16 0.00322 0.00185 -0.00096
Br17 0.00028 0.00022 0.00092
Br18 0.00072 -0.00107 0.00023
Br19 -0.00337 0.00065 -0.00117
Br20 -0.00698 -0.00584 0.00617
Br21 -0.00084 -0.00366 -0.00099
Br22 0.00270 -0.00010 -0.00010
Sm1 0.00083 0.00019 0.00000
Sm2 -0.00109 -0.00465 0.00159
Sm3 -0.00158 0.00521 -0.00067
Sm4 0.00182 -0.00170 0.00096
Sm5 -0.01521 -0.01401 -0.00716
Sm6 -0.00036 -0.00352 0.00071
Sm7 0.00570 -0.01147 -0.00311
Sm8 0.00022 0.00246 0.00619
Au1 0.01750 0.03812 0.06358
Au2 -0.01497 0.02311 -0.00430
Au3 -0.01750 -0.03751 -0.06401
Au4 0.01630 -0.02198 0.00551
Au5 0.00832 -0.00411 0.00107
Au6 -0.00840 0.00383 -0.00525

Br7 moved by -0.00129 -0.00014 0.01494
Br1 -0.00157 0.00119 0.00107
Br2 -0.00057 -0.00004 0.00089
Br3 -0.00580 0.00278 -0.00330
Br4 0.00563 -0.00619 0.00890
Br5 -0.00185 0.00017 0.00148
Br6 0.00136 -0.00015 -0.00245
Br7 -0.00070 0.00085 -0.04953
Br8 -0.00515 0.00091 0.00557
Br9 -0.00653 -0.00138 -0.00814
Br10 0.00484 0.00118 0.00638
Br11 0.00336 -0.00026 0.00066
Br12 -0.00261 0.00014 -0.00258
Br13 -0.00108 0.00123 -0.00151
Br14 -0.00723 0.00718 0.00403
Br15 0.00591 -0.00598 0.00500
Br16 0.00360 0.00177 0.00059
Br17 0.00008 0.00133 0.00241
Br18 0.00034 -0.00225 0.00177
Br19 -0.00357 0.00056 -0.00039
Br20 -0.00870 -0.00815 0.00405
Br21 0.00342 0.00269 0.00509
Br22 0.00303 0.00004 0.00136
Sm1 0.00118 0.00017 -0.00429
Sm2 -0.00171 -0.00068 -0.00300
Sm3 -0.00188 0.00193 -0.00089
Sm4 0.00220 -0.00173 -0.00279
Sm5 0.00732 0.00589 0.01151
Sm6 -0.00002 -0.00029 -0.00157
Sm7 0.00580 -0.00574 0.00441
Sm8 0.00016 -0.00164 0.00323
Au1 0.01669 0.03775 0.06526
Au2 -0.01526 0.02400 -0.00329
Au3 -0.01816 -0.03746 -0.06399
Au4 0.01457 -0.02306 0.00364
Au5 0.00936 -0.00051 0.01061
Au6 -0.00650 0.00375 -0.00016

Br7 moved by 0.00129 0.00014 -0.01494
Br1 0.00015 0.00118 -0.00180
Br2 0.00007 -0.00020 -0.00279
Br3 -0.00680 0.00209 -0.00166
Br4 0.00697 0.00116 -0.00379
Br5 -0.00284 0.00051 -0.00099
Br6 0.00334 -0.00052 0.00197
Br7 0.01140 -0.00204 0.04454
Br8 -0.00586 0.00042 -0.00007
Br9 -0.00420 -0.00123 -0.00324
Br10 0.00581 0.00142 0.00501
Br11 0.00453 -0.00044 -0.00056
Br12 -0.00532 0.00055 0.00247
Br13 -0.00058 0.00099 -0.00300
Br14 0.00189 -0.00714 -0.00400
Br15 0.00074 0.00484 -0.00281
Br16 0.00284 0.00191 -0.00234
Br17 0.00042 -0.00113 -0.00052
Br18 0.00109 -0.00009 -0.00105
Br19 -0.00314 0.00069 -0.00188
Br20 0.00237 0.00459 -0.00234
Br21 -0.00182 -0.00499 -0.00063
Br22 0.00240 -0.00021 -0.00144
Sm1 0.00041 0.00031 0.00380
Sm2 0.00018 0.00021 0.00278
Sm3 -0.00188 0.00166 -0.00070
Sm4 0.00155 -0.00186 0.00436
Sm5 -0.00673 -0.00274 -0.01279
Sm6 -0.00047 -0.00275 0.00283
Sm7 -0.00613 0.00467 -0.01709
Sm8 0.00037 0.00244 0.00954
Au1 0.01873 0.03743 0.06277
Au2 -0.01467 0.02200 -0.00485
Au3 -0.01731 -0.03771 -0.06401
Au4 0.01534 -0.02294 0.00450
Au5 0.00743 -0.00606 -0.00154
Au6 -0.01024 0.00298 -0.00863

Br9 moved by 0.01493 0.00143 -0.00010
Br1 -0.00077 0.00122 -0.00016
Br2 -0.00033 -0.00014 -0.00058
Br3 -0.00679 0.00365 -0.00516
Br4 0.00742 -0.00290 0.00145
Br5 -0.00228 0.00013 0.00016
Br6 0.00315 -0.00034 0.00095
Br7 0.01822 -0.00150 -0.00280
Br8 -0.00534 0.00061 0.00226
Br9 -0.06230 -0.01781 -0.01407
Br10 0.00755 0.00344 0.00824
Br11 0.00412 -0.00074 -0.00019
Br12 -0.00535 0.00125 0.00058
Br13 -0.00092 0.00109 -0.00217
Br14 0.00263 0.00544 0.00713
Br15 0.00328 -0.00065 0.00143
Br16 0.00332 0.00181 -0.00075
Br17 0.00044 0.00011 0.00104
Br18 0.00064 -0.00117 0.00060
Br19 -0.00336 0.00065 -0.00110
Br20 -0.00166 -0.00549 0.00423
Br21 0.00582 -0.00383 -0.00451
Br22 0.00309 0.00006 0.00032
Sm1 0.00076 0.00032 -0.00064
Sm2 -0.00039 -0.00034 -0.00059
Sm3 -0.00218 0.00200 -0.00147
Sm4 0.00178 -0.00188 0.00038
Sm5 0.00885 -0.00382 -0.00400
Sm6 -0.00229 -0.00076 0.00087
Sm7 0.01927 0.01130 -0.01557
Sm8 -0.00091 0.00012 0.00753
Au1 0.02484 0.04970 0.08355
Au2 -0.01535 0.02276 -0.00370
Au3 -0.01947 -0.04059 -0.06456
Au4 0.01366 -0.02386 0.00376
Au5 0.00827 -0.00326 0.00413
Au6 -0.00740 0.00342 -0.00656

Br9 moved by -0.01493 -0.00143 0.00010
Br1 -0.00066 0.00115 -0.00057
Br2 -0.00017 -0.00010 -0.00132
Br3 -0.00583 0.00118 0.00026
Br4 0.00520 -0.00197 0.00350
Br5 -0.00241 0.00055 0.00034
Br6 0.00154 -0.00035 -0.00146
Br7 -0.00747 0.00023 -0.00269
Br8 -0.00568 0.00072 0.00324
Br9 0.05302 0.01560 0.00184
Br10 0.00311 -0.00085 0.00313
Br11 0.00379 0.00005 0.00030
Br12 -0.00254 -0.00052 -0.00069
Br13 -0.00074 0.00113 -0.00234
Br14 -0.00819 -0.00544 -0.00726
Br15 0.00344 -0.00060 0.00083
Br16 0.00312 0.00186 -0.00100
Br17 0.00006 0.00013 0.00086
Br18 0.00080 -0.00120 0.00012
Br19 -0.00335 0.00060 -0.00116
Br20 -0.00474 0.00183 -0.00248
Br21 -0.00411 0.00154 0.00885
Br22 0.00235 -0.00022 -0.00040
Sm1 0.00084 0.00016 0.00013
Sm2 -0.00123 -0.00014 0.00110
Sm3 -0.00158 0.00161 -0.00008
Sm4 0.00197 -0.00171 0.00117
Sm5 -0.00852 0.00724 0.00300
Sm6 0.00182 -0.00229 0.00033
Sm7 -0.02057 -0.01293 0.00349
Sm8 0.00144 0.00071 0.00520
Au1 0.01051 0.02559 0.04476
Au2 -0.01456 0.02322 -0.00445
Au3 -0.01608 -0.03451 -0.06338
Au4 0.01629 -0.02211 0.00435
Au5 0.00854 -0.00345 0.00476
Au6 -0.00940 0.00332 -0.00232

Br9 moved by 0.00108 0.01496 0.00009
Br1 -0.00077 0.00115 -0.00016
Br2 -0.00031 0.00003 -0.00068
Br3 -0.00601 0.00461 -0.00264
Br4 0.00808 -0.00339 0.00033
Br5 -0.00226 0.00015 0.00019
Br6 0.00228 0.00174 -0.00076
Br7 0.00667 -0.00220 -0.00284
Br8 -0.00542 0.00074 0.00260
Br9 -0.02033 -0.05963 -0.04243
Br10 0.00741 0.00404 0.00851
Br11 0.00365 -0.00115 -0.00046
Br12 -0.00283 0.00802 -0.00045
Br13 -0.00095 0.00113 -0.00217
Br14 0.00416 0.00505 0.00753
Br15 0.00323 -0.00067 0.00127
Br16 0.00327 0.00177 -0.00075
Br17 0.00020 0.00017 0.00146
Br18 0.00054 -0.00118 0.00047
Br19 -0.00335 0.00062 -0.00108
Br20 -0.00927 0.00415 -0.00592
Br21 -0.00154 -0.00127 0.00467
Br22 0.00311 0.00013 0.00036
Sm1 0.00074 0.00045 -0.00074
Sm2 -0.00071 0.00146 -0.00022
Sm3 -0.00183 -0.00016 -0.00107
Sm4 0.00193 -0.00202 0.00032
Sm5 -0.01049 0.01390 0.00296
Sm6 -0.00214 0.00015 0.00035
Sm7 0.00849 0.00951 -0.01156
Sm8 -0.00021 -0.00041 0.00762
Au1 0.03219 0.05635 0.10023
Au2 -0.01493 0.02228 -0.00407
Au3 -0.01682 -0.04250 -0.06293
Au4 0.01484 -0.02269 0.00111
Au5 0.00831 -0.00373 0.00509
Au6 -0.00894 0.00339 -0.00416

Br9 moved by -0.00108 -0.01496 -0.00009
Br1 -0.00066 0.00122 -0.00056
Br2 -0.00019 -0.00027 -0.00121
Br3 -0.00660 0.00024 -0.00227
Br4 0.00450 -0.00147 0.00462
Br5 -0.00243 0.00053 0.00031
Br6 0.00240 -0.00241 0.00024
Br7 0.00443 0.00087 -0.00266
Br8 -0.00560 0.00058 0.00289
Br9 0.01086 0.05697 0.02957
Br10 0.00324 -0.00143 0.00287
Br11 0.00426 0.00045 0.00057
Br12 -0.00513 -0.00749 0.00038
Br13 -0.00071 0.00109 -0.00234
Br14 -0.00977 -0.00497 -0.00765
Br15 0.00348 -0.00059 0.00099
Br16 0.00317 0.00190 -0.00100
Br17 0.00031 0.00007 0.00043
Br18 0.00090 -0.00119 0.00025
Br19 -0.00336 0.00063 -0.00118
Br20 0.00273 -0.00778 0.00755
Br21 0.00318 -0.00091 -0.00014
Br22 0.00233 -0.00030 -0.00044
Sm1 0.00086 0.00003 0.00023
Sm2 -0.00088 -0.00196 0.00072
Sm3 -0.00192 0.00378 -0.00047
Sm4 0.00182 -0.00157 0.00123
Sm5 0.01038 -0.01009 -0.00382
Sm6 0.00165 -0.00320 0.00085
Sm7 -0.00964 -0.01082 -0.00075
Sm8 0.00074 0.00124 0.00513
Au1 0.00360 0.01872 0.02862
Au2 -0.01499 0.02369 -0.00409
Au3 -0.01868 -0.03265 -0.06498
Au4 0.01510 -0.02327 0.00704
Au5 0.00850 -0.00299 0.00383
Au6 -0.00787 0.00334 -0.00473

Br9 moved by -0.00129 -0.00014 0.01494
Br1 -0.00100 0.00121 0.00022
Br2 -0.00056 -0.00010 0.00011
Br3 -0.00591 0.00234 -0.00285
Br4 0.00677 -0.00202 0.00255
Br5 -0.00242 -0.00004 0.00095
Br6 0.00160 -0.00041 -0.00234
Br7 0.00509 -0.00052 -0.00512
Br8 -0.00556 0.00098 0.00347
Br9 -0.00637 -0.03542 -0.13404
Br10 0.00748 0.00375 0.00935
Br11 0.00475 -0.00078 0.00079
Br12 -0.00327 0.00031 -0.00136
Br13 -0.00104 0.00114 -0.00185
Br14 0.00493 0.00644 0.00669
Br15 0.00371 -0.00031 0.00091
Br16 0.00343 0.00177 -0.00014
Br17 -0.00024 -0.00003 0.00226
Br18 0.00058 -0.00101 0.00132
Br19 -0.00346 0.00061 -0.00081
Br20 0.00266 -0.00886 0.00588
Br21 -0.00702 0.00190 0.01000
Br22 0.00327 0.00012 0.00101
Sm1 0.00085 0.00034 -0.00240
Sm2 -0.00079 0.00032 -0.00043
Sm3 -0.00264 0.00137 -0.00061
Sm4 0.00203 -0.00193 -0.00136
Sm5 -0.01211 0.01357 0.00924
Sm6 -0.00204 -0.00080 -0.00039
Sm7 -0.01715 -0.01412 0.00979
Sm8 -0.00010 0.00028 0.00678
Au1 0.04439 0.07318 0.13829
Au2 -0.01535 0.02344 -0.00336
Au3 -0.01549 -0.03925 -0.06614
Au4 0.01233 -0.02634 0.01072
Au5 0.00844 -0.00383 0.00368
Au6 -0.00978 0.00270 -0.00083

Br9 moved by 0.00129 0.00014 -0.01494
Br1 -0.00043 0.00116 -0.00095
Br2 0.00006 -0.00014 -0.00202
Br3 -0.00671 0.00252 -0.00208
Br4 0.00585 -0.00285 0.00238
Br5 -0.00228 0.00071 -0.00046
Br6 0.00310 -0.00028 0.00185
Br7 0.00598 -0.00081 -0.00035
Br8 -0.00546 0.00035 0.00202
Br9 -0.00537 0.03112 0.11909
Br10 0.00321 -0.00113 0.00209
Br11 0.00316 0.00009 -0.00069
Br12 -0.00463 0.00040 0.00127
Br13 -0.00062 0.00107 -0.00267
Br14 -0.01056 -0.00644 -0.00672
Br15 0.00300 -0.00095 0.00135
Br16 0.00301 0.00191 -0.00163
Br17 0.00075 0.00027 -0.00039
Br18 0.00086 -0.00137 -0.00061
Br19 -0.00325 0.00064 -0.00145
Br20 -0.00921 0.00534 -0.00417
Br21 0.00898 -0.00423 -0.00574
Br22 0.00217 -0.00029 -0.00110
Sm1 0.00075 0.00014 0.00192
Sm2 -0.00082 -0.00083 0.00094
Sm3 -0.00111 0.00225 -0.00095
Sm4 0.00172 -0.00167 0.00294
Sm5 0.01240 -0.01030 -0.01058
Sm6 0.00157 -0.00225 0.00162
Sm7 0.01614 0.01287 -0.02243
Sm8 0.00064 0.00055 0.00601
Au1 -0.00715 0.00399 -0.00680
Au2 -0.01458 0.02254 -0.00479
Au3 -0.01995 -0.03577 -0.06179
Au4 0.01756 -0.01974 -0.00239
Au5 0.00837 -0.00289 0.00520
Au6 -0.00712 0.00401 -0.00793

Br11 moved by 0.01493 0.00143 -0.00010
Br1 -0.00047 0.00119 -0.00038
Br2 -0.00029 -0.00011 -0.00077
Br3 -0.00606 0.00221 -0.00348
Br4 0.01099 -0.00255 -0.00570
Br5 0.00990 -0.00005 0.00086
Br6 0.00277 0.00028 -0.00032
Br7 0.00578 -0.00104 -0.00331
Br8 -0.00379 0.00202 0.00427
Br9 -0.00516 -0.00169 -0.00494
Br10 0.00382 0.00331 0.00627
Br11 -0.06753 -0.00830 0.01946
Br12 -0.00332 0.00101 0.00043
Br13 -0.00081 0.00108 -0.00188
Br14 -0.00258 0.00007 0.00025
Br15 0.00333 -0.00061 0.00121
Br16 0.00575 0.00452 0.00288
Br17 0.00022 0.00010 0.00114
Br18 0.00068 -0.00116 0.00067
Br19 -0.00051 -0.00082 -0.00408
Br20 -0.00310 -0.00184 0.00098
Br21 0.00078 -0.00111 0.00228
Br22 0.00440 -0.00264 0.00329
Sm1 0.00000 0.00061 -0.00101
Sm2 -0.00090 -0.00012 0.00012
Sm3 -0.00191 0.00168 -0.00112
Sm4 0.00141 -0.00205 -0.00044
Sm5 -0.00065 0.00135 0.00004
Sm6 0.02767 0.01871 -0.00761
Sm7 -0.00385 -0.00042 -0.00569
Sm8 0.02087 -0.01452 -0.00230
Au1 0.01819 0.03732 0.06416
Au2 -0.01547 0.02278 -0.00308
Au3 -0.01862 -0.03730 -0.06396
Au4 0.01790 -0.02296 0.00483
Au5 0.00884 -0.00337 0.00215
Au6 -0.00828 0.00446 -0.00524

Br11 moved by -0.01493 -0.00143 0.00010
Br1 -0.00097 0.00118 -0.00035
Br2 -0.00022 -0.00012 -0.00113
Br3 -0.00657 0.00266 -0.00143
Br4 0.00164 -0.00232 0.01055
Br5 -0.01439 0.00068 -0.00035
Br6 0.00192 -0.00096 -0.00018
Br7 0.00524 -0.00029 -0.00219
Br8 -0.00721 -0.00068 0.00124
Br9 -0.00550 -0.00091 -0.00645
Br10 0.00685 -0.00069 0.00512
Br11 0.07372 0.00686 -0.01851
Br12 -0.00458 -0.00031 -0.00054
Br13 -0.00086 0.00114 -0.00263
Br14 -0.00286 0.00010 -0.00017
Br15 0.00338 -0.00064 0.00105
Br16 0.00070 -0.00081 -0.00458
Br17 0.00028 0.00014 0.00075
Br18 0.00075 -0.00121 0.00005
Br19 -0.00625 0.00210 0.00190
Br20 -0.00335 -0.00184 0.00077
Br21 0.00088 -0.00111 0.00222
Br22 0.00100 0.00247 -0.00336
Sm1 0.00162 -0.00015 0.00049
Sm2 -0.00070 -0.00036 0.00040
Sm3 -0.00184 0.00191 -0.00042
Sm4 0.00238 -0.00153 0.00198
Sm5 0.00114 0.00169 -0.00124
Sm6 -0.02698 -0.02031 0.00829
Sm7 0.00333 -0.00040 -0.00709
Sm8 -0.02000 0.01463 0.01468
Au1 0.01728 0.03784 0.06387
Au2 -0.01443 0.02322 -0.00506
Au3 -0.01684 -0.03790 -0.06404
Au4 0.01199 -0.02304 0.00330
Au5 0.00797 -0.00333 0.00671
Au6 -0.00853 0.00227 -0.00365

Br11 moved by 0.00108 0.01496 0.00009
Br1 -0.00068 0.00120 -0.00008
Br2 -0.00041 -0.00008 -0.00108
Br3 -0.00830 0.00290 -0.00037
Br4 0.00811 -0.00371 0.00079
Br5 -0.00169 -0.00166 -0.00014
Br6 0.00255 0.00002 -0.00031
Br7 0.00551 -0.00082 -0.00270
Br8 -0.00423 0.00453 0.00278
Br9 -0.00565 -0.00212 -0.00610
Br10 0.00538 0.00906 0.00577
Br11 -0.00419 -0.05819 -0.00235
Br12 -0.00328 0.00079 0.00090
Br13 -0.00083 0.00115 -0.00210
Br14 -0.00274 0.00003 0.00007
Br15 0.00332 -0.00061 0.00117
Br16 0.00744 0.00472 0.00366
Br17 0.00024 0.00002 0.00101
Br18 0.00071 -0.00101 0.00043
Br19 -0.00468 0.00085 0.00038
Br20 -0.00317 -0.00182 0.00093
Br21 0.00085 -0.00112 0.00226
Br22 -0.00142 0.00348 -0.00524
Sm1 0.00074 -0.00202 -0.00040
Sm2 -0.00072 -0.00031 0.00012
Sm3 -0.00194 0.00185 -0.00087
Sm4 0.00203 0.00026 0.00079
Sm5 0.00005 0.00033 -0.00003
Sm6 0.01888 0.01602 -0.00442
Sm7 -0.00130 -0.00015 -0.00630
Sm8 -0.01186 0.01835 0.01321
Au1 0.01823 0.03869 0.06328
Au2 -0.01479 0.02539 -0.00057
Au3 -0.01927 -0.03443 -0.06692
Au4 0.01617 -0.02232 0.00505
Au5 0.00877 -0.00271 0.00383
Au6 -0.00785 0.00342 -0.00645

Br11 moved by -0.00108 -0.01496 -0.00009
Br1 -0.00074 0.00118 -0.00065
Br2 -0.00010 -0.00016 -0.00081
Br3 -0.00428 0.00199 -0.00460
Br4 0.00445 -0.00116 0.00421
Br5 -0.00306 0.00233 0.00064
Br6 0.00215 -0.00069 -0.00019
Br7 0.00550 -0.00051 -0.00280
Br8 -0.00677 -0.00319 0.00274
Br9 -0.00502 -0.00051 -0.00528
Br10 0.00530 -0.00661 0.00562
Br11 0.00989 0.05755 0.00328
Br12 -0.00463 -0.00006 -0.00100
Br13 -0.00083 0.00107 -0.00241
Br14 -0.00271 0.00014 0.00000
Br15 0.00340 -0.00064 0.00108
Br16 -0.00092 -0.00102 -0.00532
Br17 0.00026 0.00021 0.00089
Br18 0.00072 -0.00136 0.00029
Br19 -0.00202 0.00038 -0.00264
Br20 -0.00327 -0.00185 0.00082
Br21 0.00081 -0.00110 0.00224
Br22 0.00692 -0.00367 0.00525
Sm1 0.00085 0.00250 -0.00012
Sm2 -0.00087 -0.00017 0.00040
Sm3 -0.00182 0.00174 -0.00067
Sm4 0.00172 -0.00385 0.00077
Sm5 0.00045 0.00271 -0.00114
Sm6 -0.01814 -0.01810 0.00524
Sm7 0.00077 -0.00068 -0.00646
Sm8 0.01327 -0.01846 -0.00101
Au1 0.01725 0.03651 0.06471
Au2 -0.01514 0.02056 -0.00759
Au3 -0.01621 -0.04066 -0.06116
Au4 0.01375 -0.02366 0.00308
Au5 0.00805 -0.00401 0.00506
Au6 -0.00897 0.00329 -0.00248

Br11 moved by -0.00129 -0.00014 0.01494
Br1 -0.00104 0.00112 0.00066
Br2 -0.00031 -0.00003 -0.00011
Br3 -0.00604 0.00248 -0.00260
Br4 -0.00237 -0.00345 0.01265
Br5 -0.00241 0.00029 -0.00159
Br6 0.00276 0.00046 0.00037
Br7 0.00562 -0.00126 -0.00208
Br8 -0.00701 0.00019 -0.00003
Br9 -0.00553 -0.00177 -0.00503
Br10 0.00613 0.00068 0.00437
Br11 0.02891 -0.00336 -0.05535
Br12 -0.00360 0.00120 0.00080
Br13 -0.00042 0.00124 -0.00256
Br14 -0.00245 0.00006 0.00084
Br15 0.00325 -0.00061 0.00153
Br16 0.00753 0.00541 0.00241
Br17 0.00004 0.00013 0.00150
Br18 0.00049 -0.00116 0.00120
Br19 -0.00707 0.00240 0.00269
Br20 -0.00303 -0.00182 0.00160
Br21 0.00072 -0.00111 0.00256
Br22 0.00747 -0.00493 0.00461
Sm1 -0.00004 -0.00025 0.00013
Sm2 -0.00063 -0.00018 -0.00163
Sm3 -0.00179 0.00172 -0.00263
Sm4 0.00142 -0.00134 -0.00005
Sm5 -0.00004 0.00110 -0.00085
Sm6 -0.01386 -0.01296 0.01193
Sm7 0.00020 -0.00055 -0.00739
Sm8 -0.01442 0.01575 0.01949
Au1 0.01752 0.03723 0.06437
Au2 -0.01506 0.02455 -0.00204
Au3 -0.01757 -0.03972 -0.06261
Au4 0.02158 -0.02271 0.01352
Au5 0.00856 -0.00254 0.00392
Au6 -0.00752 0.00376 -0.00458

Br11 moved by 0.00129 0.00014 -0.01494
Br1 -0.00040 0.00125 -0.00138
Br2 -0.00020 -0.00021 -0.00178
Br3 -0.00660 0.00239 -0.00232
Br4 0.01528 -0.00140 -0.00806
Br5 -0.00235 0.00040 0.00207
Br6 0.00193 -0.00115 -0.00086
Br7 0.00540 -0.00006 -0.00341
Br8 -0.00401 0.00113 0.00552
Br9 -0.00512 -0.00083 -0.00635
Br10 0.00453 0.00194 0.00700
Br11 -0.02129 0.00291 0.05578
Br12 -0.00431 -0.00051 -0.00091
Br13 -0.00124 0.00098 -0.00195
Br14 -0.00299 0.00011 -0.00076
Br15 0.00346 -0.00064 0.00073
Br16 -0.00100 -0.00165 -0.00410
Br17 0.00046 0.00011 0.00040
Br18 0.00094 -0.00121 -0.00047
Br19 0.00021 -0.00109 -0.00481
Br20 -0.00341 -0.00185 0.00016
Br21 0.00094 -0.00111 0.00195
Br22 -0.00193 0.00465 -0.00461
Sm1 0.00164 0.00072 -0.00063
Sm2 -0.00096 -0.00030 0.00213
Sm3 -0.00197 0.00187 0.00107
Sm4 0.00234 -0.00224 0.00161
Sm5 0.00053 0.00195 -0.00038
Sm6 0.01346 0.01003 -0.01057
Sm7 -0.00077 -0.00029 -0.00541
Sm8 0.01523 -0.01530 -0.00669
Au1 0.01794 0.03796 0.06362
Au2 -0.01485 0.02139 -0.00616
Au3 -0.01789 -0.03543 -0.06539
Au4 0.00804 -0.02332 -0.00573
Au5 0.00825 -0.00418 0.00498
Au6 -0.00931 0.00297 -0.00429

Br13 moved by 0.01493 0.00143 -0.00010
Br1 -0.00104 0.00142 -0.00222
Br2 0.00601 -0.00101 -0.01312
Br3 -0.00628 0.00245 -0.00255
Br4 0.00632 -0.00237 0.00231
Br5 -0.00196 -0.00081 0.00212
Br6 0.00234 -0.00029 -0.00046
Br7 0.00554 -0.00072 -0.00299
Br8 -0.00373 0.00238 0.00587
Br9 -0.00542 -0.00142 -0.00591
Br10 0.01032 -0.00143 -0.00174
Br11 0.00398 -0.00036 0.00048
Br12 -0.00401 0.00037 -0.00017
Br13 -0.08411 0.00622 0.02920
Br14 -0.00258 -0.00016 -0.00036
Br15 0.00350 -0.00056 0.00096
Br16 0.00469 0.00264 0.00200
Br17 0.00044 0.00022 0.00063
Br18 0.00347 -0.00231 0.00161
Br19 -0.00607 0.00263 -0.00018
Br20 -0.00308 -0.00168 0.00065
Br21 0.00088 -0.00117 0.00215
Br22 0.01439 -0.00114 0.00134
Sm1 0.03130 0.01798 -0.00981
Sm2 -0.00125 0.00033 0.00026
Sm3 -0.00326 0.00138 -0.00085
Sm4 0.02989 -0.02282 -0.00899
Sm5 0.00030 0.00148 -0.00007
Sm6 -0.00063 -0.00104 -0.00022
Sm7 -0.00022 -0.00045 -0.00596
Sm8 -0.00028 -0.00012 0.00591
Au1 0.01762 0.03770 0.06410
Au2 -0.01490 0.02299 -0.00410
Au3 -0.01723 -0.03742 -0.06377
Au4 0.01494 -0.02301 0.00403
Au5 0.00844 -0.00328 0.00435
Au6 -0.00834 0.00338 -0.00450

Br13 moved by -0.01493 -0.00143 0.00010
Br1 -0.00038 0.00093 0.00152
Br2 -0.00648 0.00079 0.01136
Br3 -0.00633 0.00242 -0.00238
Br4 0.00629 -0.00249 0.00262
Br5 -0.00269 0.00148 -0.00161
Br6 0.00235 -0.00038 -0.00003
Br7 0.00548 -0.00061 -0.00251
Br8 -0.00729 -0.00108 -0.00041
Br9 -0.00524 -0.00120 -0.00548
Br10 0.00040 0.00397 0.01296
Br11 0.00394 -0.00035 -0.00037
Br12 -0.00390 0.00033 0.00006
Br13 0.08435 -0.00348 -0.03451
Br14 -0.00286 0.00032 0.00043
Br15 0.00321 -0.00069 0.00130
Br16 0.00175 0.00101 -0.00376
Br17 0.00008 0.00001 0.00125
Br18 -0.00197 -0.00009 -0.00082
Br19 -0.00065 -0.00137 -0.00208
Br20 -0.00337 -0.00199 0.00110
Br21 0.00078 -0.00105 0.00235
Br22 -0.00920 0.00103 -0.00144
Sm1 -0.03104 -0.01892 0.00982
Sm2 -0.00034 -0.00080 0.00025
Sm3 -0.00052 0.00220 -0.00069
Sm4 -0.02663 0.02021 0.01084
Sm5 0.00020 0.00156 -0.00112
Sm6 0.00011 -0.00199 0.00141
Sm7 -0.00030 -0.00038 -0.00678
Sm8 0.00078 0.00094 0.00683
Au1 0.01784 0.03748 0.06391
Au2 -0.01502 0.02299 -0.00405
Au3 -0.01822 -0.03775 -0.06425
Au4 0.01498 -0.02297 0.00412
Au5 0.00837 -0.00344 0.00454
Au6 -0.00847 0.00334 -0.00439

Br13 moved by 0.00108 0.01496 0.00009
Br1 -0.00043 0.00453 -0.00018
Br2 -0.00018 -0.00501 -0.00158
Br3 -0.00631 0.00241 -0.00250
Br4 0.00618 -0.00237 0.00215
Br5 -0.00581 0.00321 -0.00441
Br6 0.00236 -0.00034 -0.00024
Br7 0.00551 -0.00065 -0.00264
Br8 -0.00211 0.00307 0.00708
Br9 -0.00536 -0.00129 -0.00567
Br10 0.00297 0.00115 0.00805
Br11 0.00392 -0.00031 0.00021
Br12 -0.00396 0.00035 -0.00006
Br13 0.00401 -0.04818 -0.00588
Br14 -0.00261 -0.00001 -0.00011
Br15 0.00341 -0.00060 0.00079
Br16 0.00354 0.00782 -0.00117
Br17 -0.00126 -0.00028 0.00272
Br18 0.00117 -0.00171 -0.00186
Br19 -0.00257 0.01208 -0.00104
Br20 -0.00331 -0.00185 0.00103
Br21 0.00077 -0.00109 0.00268
Br22 0.00308 -0.00371 -0.00007
Sm1 0.01342 0.01316 -0.00603
Sm2 -0.00077 -0.00135 0.00012
Sm3 -0.00215 0.00282 -0.00092
Sm4 -0.01381 0.01860 0.00905
Sm5 0.00030 0.00158 -0.00064
Sm6 -0.00014 -0.00356 0.00089
Sm7 -0.00031 -0.00052 -0.00637
Sm8 0.00046 0.00216 0.00651
Au1 0.01774 0.03755 0.06402
Au2 -0.01498 0.02299 -0.00410
Au3 -0.01782 -0.03763 -0.06406
Au4 0.01495 -0.02297 0.00414
Au5 0.00842 -0.00333 0.00461
Au6 -0.00829 0.00328 -0.00454

Br13 moved by -0.00108 -0.01496 -0.00009
Br1 -0.00100 -0.00215 -0.00053
Br2 -0.00020 0.00477 -0.00046
Br3 -0.00630 0.00246 -0.00243
Br4 0.00644 -0.00250 0.00278
Br5 0.00108 -0.00253 0.00483
Br6 0.00234 -0.00034 -0.00025
Br7 0.00551 -0.00068 -0.00286
Br8 -0.00896 -0.00176 -0.00166
Br9 -0.00530 -0.00131 -0.00571
Br10 0.00766 0.00151 0.00337
Br11 0.00399 -0.00040 -0.00010
Br12 -0.00395 0.00035 -0.00004
Br13 -0.00335 0.05010 0.00083
Br14 -0.00283 0.00017 0.00018
Br15 0.00330 -0.00065 0.00148
Br16 0.00289 -0.00415 -0.00061
Br17 0.00173 0.00050 -0.00079
Br18 0.00022 -0.00064 0.00261
Br19 -0.00419 -0.01083 -0.00121
Br20 -0.00313 -0.00182 0.00071
Br21 0.00088 -0.00113 0.00183
Br22 0.00244 0.00354 -0.00001
Sm1 -0.01293 -0.01360 0.00586
Sm2 -0.00082 0.00085 0.00037
Sm3 -0.00163 0.00079 -0.00063
Sm4 0.01643 -0.02101 -0.00708
Sm5 0.00019 0.00146 -0.00057
Sm6 -0.00035 0.00050 0.00032
Sm7 -0.00021 -0.00031 -0.00638
Sm8 0.00008 -0.00132 0.00622
Au1 0.01773 0.03762 0.06399
Au2 -0.01494 0.02299 -0.00404
Au3 -0.01765 -0.03754 -0.06396
Au4 0.01497 -0.02301 0.00401
Au5 0.00839 -0.00339 0.00427
Au6 -0.00852 0.00344 -0.00435

Br13 moved by -0.00129 -0.00014 0.01494
Br1 -0.00079 0.00116 -0.00062
Br2 -0.01830 0.00071 0.01893
Br3 -0.00636 0.00242 -0.00217
Br4 0.00636 -0.00247 0.00301
Br5 0.00096 -0.00316 0.00354
Br6 0.00249 -0.00039 0.00038
Br7 0.00553 -0.00060 -0.00198
Br8 -0.00239 0.00344 0.00562
Br9 -0.00524 -0.00122 -0.00526
Br10 -0.00187 0.00434 0.01350
Br11 0.00431 -0.00022 -0.00026
Br12 -0.00392 0.00035 0.00026
Br13 0.03872 -0.00460 -0.05152
Br14 -0.00264 0.00066 0.00071
Br15 0.00321 -0.00099 0.00112
Br16 0.00177 0.00202 -0.00345
Br17 0.00042 0.00022 0.00074
Br18 0.00225 -0.00183 0.00086
Br19 -0.00222 0.00049 -0.00178
Br20 -0.00321 -0.00228 0.00163
Br21 0.00069 -0.00067 0.00235
Br22 0.00341 -0.00017 -0.00115
Sm1 -0.01107 -0.00757 0.00946
Sm2 -0.00067 -0.00029 -0.00012
Sm3 0.00075 0.00158 -0.00237
Sm4 -0.01028 0.00921 0.01091
Sm5 0.00014 0.00176 -0.00210
Sm6 -0.00133 -0.00166 0.00133
Sm7 -0.00036 -0.00055 -0.00764
Sm8 -0.00043 0.00075 0.00570
Au1 0.01773 0.03744 0.06377
Au2 -0.01499 0.02307 -0.00409
Au3 -0.01779 -0.03775 -0.06408
Au4 0.01500 -0.02289 0.00415
Au5 0.00838 -0.00348 0.00477
Au6 -0.00829 0.00317 -0.00419

Br13 moved by 0.00129 0.00014 -0.01494
Br1 -0.00065 0.00121 -0.00012
Br2 0.01725 -0.00092 -0.02023
Br3 -0.00626 0.00244 -0.00276
Br4 0.00626 -0.00240 0.00192
Br5 -0.00573 0.00393 -0.00311
Br6 0.00220 -0.00029 -0.00088
Br7 0.00548 -0.00072 -0.00352
Br8 -0.00869 -0.00218 -0.00018
Br9 -0.00542 -0.00139 -0.00613
Br10 0.01280 -0.00184 -0.00236
Br11 0.00359 -0.00048 0.00037
Br12 -0.00399 0.00035 -0.00037
Br13 -0.03996 0.00689 0.04707
Br14 -0.00280 -0.00048 -0.00064
Br15 0.00350 -0.00027 0.00113
Br16 0.00468 0.00165 0.00171
Br17 0.00011 0.00001 0.00114
Br18 -0.00077 -0.00055 -0.00014
Br19 -0.00450 0.00076 -0.00047
Br20 -0.00324 -0.00140 0.00012
Br21 0.00097 -0.00155 0.00215
Br22 0.00211 -0.00001 0.00110
Sm1 0.01258 0.00795 -0.01011
Sm2 -0.00092 -0.00020 0.00066
Sm3 -0.00447 0.00201 0.00085
Sm4 0.01397 -0.01269 -0.00952
Sm5 0.00035 0.00128 0.00091
Sm6 0.00085 -0.00137 -0.00015
Sm7 -0.00017 -0.00028 -0.00510
Sm8 0.00095 0.00007 0.00704
Au1 0.01774 0.03773 0.06424
Au2 -0.01493 0.02292 -0.00406
Au3 -0.01768 -0.03741 -0.06394
Au4 0.01492 -0.02309 0.00399
Au5 0.00843 -0.00324 0.00411
Au6 -0.00853 0.00355 -0.00470

Br14 moved by 0.01493 0.00143 -0.00010
Br1 -0.00117 0.00406 -0.00402
Br2 -0.00163 -0.00172 -0.00273
Br3 -0.00644 0.00238 -0.00243
Br4 0.00618 -0.00243 0.00257
Br5 -0.00227 0.00031 0.00060
Br6 0.00512 0.00403 -0.00632
Br7 0.00671 -0.00370 -0.00658
Br8 -0.00548 0.00068 0.00307
Br9 -0.00002 0.00571 0.00324
Br10 0.00568 0.00168 0.00629
Br11 0.00410 -0.00039 0.00033
Br12 -0.00212 -0.00361 0.00430
Br13 -0.00072 0.00120 -0.00211
Br14 -0.07880 -0.00777 -0.02245
Br15 0.00490 0.00054 -0.00033
Br16 0.00311 0.00181 -0.00038
Br17 0.00117 -0.00038 0.00442
Br18 -0.00037 -0.00042 0.00316
Br19 -0.00316 0.00050 -0.00116
Br20 -0.00468 -0.00072 -0.00041
Br21 0.01246 -0.00196 0.00388
Br22 0.00264 0.00004 0.00039
Sm1 0.00181 -0.00006 -0.00083
Sm2 0.02018 -0.01717 0.01133
Sm3 0.02721 0.01997 0.01407
Sm4 0.00258 -0.00170 0.00015
Sm5 0.00242 0.00098 -0.00008
Sm6 -0.00060 -0.00141 -0.00015
Sm7 0.00143 -0.00031 -0.01176
Sm8 -0.00001 0.00045 0.00580
Au1 0.01737 0.03751 0.06234
Au2 -0.01511 0.02283 -0.00427
Au3 -0.01771 -0.03818 -0.06405
Au4 0.01518 -0.02288 0.00402
Au5 0.00828 -0.00329 0.00451
Au6 -0.00827 0.00341 -0.00442

Br14 moved by -0.01493 -0.00143 0.00010
Br1 -0.00029 -0.00169 0.00327
Br2 0.00111 0.00151 0.00086
Br3 -0.00618 0.00249 -0.00251
Br4 0.00644 -0.00243 0.00235
Br5 -0.00242 0.00036 -0.00011
Br6 -0.00047 -0.00477 0.00591
Br7 0.00432 0.00236 0.00107
Br8 -0.00553 0.00065 0.00242
Br9 -0.01057 -0.00818 -0.01442
Br10 0.00498 0.00094 0.00510
Br11 0.00381 -0.00032 -0.00022
Br12 -0.00580 0.00427 -0.00436
Br13 -0.00094 0.00102 -0.00239
Br14 0.07465 0.00842 0.02330
Br15 0.00182 -0.00182 0.00258
Br16 0.00333 0.00186 -0.00137
Br17 -0.00067 0.00063 -0.00254
Br18 0.00181 -0.00199 -0.00246
Br19 -0.00355 0.00075 -0.00109
Br20 -0.00177 -0.00294 0.00217
Br21 -0.01109 -0.00020 0.00056
Br22 0.00280 -0.00021 -0.00047
Sm1 -0.00022 0.00054 0.00032
Sm2 -0.02195 0.01733 -0.01112
Sm3 -0.03191 -0.01759 -0.01637
Sm4 0.00118 -0.00189 0.00140
Sm5 -0.00188 0.00206 -0.00110
Sm6 0.00010 -0.00163 0.00135
Sm7 -0.00186 -0.00052 -0.00091
Sm8 0.00054 0.00038 0.00696
Au1 0.01808 0.03767 0.06564
Au2 -0.01481 0.02315 -0.00388
Au3 -0.01776 -0.03700 -0.06396
Au4 0.01473 -0.02310 0.00412
Au5 0.00852 -0.00343 0.00437
Au6 -0.00854 0.00331 -0.00447

Br14 moved by 0.00108 0.01496 0.00009
Br1 0.00080 0.00526 -0.00732
Br2 -0.00131 0.00453 0.00707
Br3 -0.00632 0.00253 -0.00260
Br4 0.00628 -0.00249 0.00245
Br5 -0.00232 0.00032 0.00027
Br6 0.00633 0.00425 -0.00684
Br7 0.00206 0.00470 0.00392
Br8 -0.00550 0.00068 0.00290
Br9 0.00017 0.00383 0.00193
Br10 0.00548 0.00153 0.00596
Br11 0.00395 -0.00041 0.00005
Br12 -0.00671 0.00382 -0.00466
Br13 -0.00105 0.00104 -0.00170
Br14 -0.00878 -0.07089 -0.00276
Br15 0.00377 0.00611 0.00126
Br16 0.00322 0.00193 -0.00071
Br17 0.00007 -0.00228 0.00097
Br18 0.00097 0.00316 0.00044
Br19 -0.00322 0.00061 -0.00160
Br20 -0.00257 0.00516 0.00100
Br21 0.00097 -0.00472 0.00220
Br22 0.00283 0.00004 -0.00003
Sm1 0.00068 -0.00190 -0.00054
Sm2 -0.01603 0.01814 -0.01060
Sm3 0.01421 0.01612 0.00916
Sm4 0.00197 -0.00014 0.00062
Sm5 0.00024 -0.00137 -0.00026
Sm6 -0.00036 -0.00134 0.00053
Sm7 -0.00002 0.00187 -0.00609
Sm8 0.00027 0.00022 0.00635
Au1 0.01755 0.03754 0.06270
Au2 -0.01489 0.02302 -0.00376
Au3 -0.01784 -0.03787 -0.06394
Au4 0.01495 -0.02294 0.00397
Au5 0.00850 -0.00354 0.00407
Au6 -0.00836 0.00349 -0.00444

Br14 moved by -0.00108 -0.01496 -0.00009
Br1 -0.00220 -0.00285 0.00648
Br2 0.00084 -0.00481 -0.00909
Br3 -0.00630 0.00234 -0.00234
Br4 0.00634 -0.00238 0.00247
Br5 -0.00238 0.00036 0.00021
Br6 -0.00170 -0.00493 0.00645
Br7 0.00889 -0.00600 -0.00931
Br8 -0.00552 0.00064 0.00258
Br9 -0.01073 -0.00640 -0.01319
Br10 0.00518 0.00108 0.00542
Br11 0.00395 -0.00029 0.00005
Br12 -0.00115 -0.00312 0.00461
Br13 -0.00061 0.00118 -0.00281
Br14 0.00526 0.07086 0.00384
Br15 0.00292 -0.00735 0.00102
Br16 0.00322 0.00174 -0.00104
Br17 0.00044 0.00251 0.00092
Br18 0.00049 -0.00553 0.00025
Br19 -0.00349 0.00064 -0.00067
Br20 -0.00391 -0.00888 0.00076
Br21 0.00073 0.00250 0.00233
Br22 0.00261 -0.00020 -0.00005
Sm1 0.00091 0.00238 0.00004
Sm2 0.01348 -0.01762 0.01046
Sm3 -0.01901 -0.01332 -0.01136
Sm4 0.00178 -0.00345 0.00094
Sm5 0.00024 0.00440 -0.00095
Sm6 -0.00013 -0.00170 0.00068
Sm7 -0.00050 -0.00269 -0.00651
Sm8 0.00026 0.00061 0.00641
Au1 0.01793 0.03763 0.06531
Au2 -0.01503 0.02296 -0.00439
Au3 -0.01763 -0.03730 -0.06407
Au4 0.01496 -0.02305 0.00417
Au5 0.00831 -0.00318 0.00482
Au6 -0.00845 0.00324 -0.00444

Br14 moved by -0.00129 -0.00014 0.01494
Br1 -0.00257 -0.00465 0.00706
Br2 -0.00149 0.00691 0.00798
Br3 -0.00637 0.00224 -0.00210
Br4 0.00605 -0.00233 0.00301
Br5 -0.00204 0.00023 0.00134
Br6 -0.00312 -0.00657 0.00400
Br7 0.00133 0.00618 0.00133
Br8 -0.00529 0.00070 0.00414
Br9 0.00084 0.00522 0.00092
Br10 0.00563 0.00165 0.00674
Br11 0.00416 -0.00034 0.00086
Br12 -0.00018 -0.00492 0.00451
Br13 -0.00122 0.00098 -0.00162
Br14 -0.01910 -0.00046 -0.05323
Br15 0.00592 -0.00093 -0.00114
Br16 0.00364 0.00187 0.00031
Br17 0.00398 -0.00022 0.00716
Br18 0.00047 -0.00121 0.00046
Br19 -0.00352 0.00075 -0.00050
Br20 -0.00433 -0.00188 -0.00070
Br21 0.00124 -0.00116 0.00111
Br22 0.00317 -0.00012 0.00104
Sm1 0.00009 0.00038 -0.00326
Sm2 0.00660 -0.00706 0.01232
Sm3 0.00648 0.00705 0.01093
Sm4 0.00243 -0.00194 -0.00203
Sm5 -0.00027 0.00173 0.00003
Sm6 -0.00073 -0.00106 -0.00199
Sm7 -0.00218 -0.00053 -0.01207
Sm8 -0.00028 0.00021 0.00423
Au1 0.01772 0.03749 0.06289
Au2 -0.01509 0.02309 -0.00397
Au3 -0.01777 -0.03809 -0.06440
Au4 0.01557 -0.02265 0.00415
Au5 0.00841 -0.00372 0.00468
Au6 -0.00821 0.00316 -0.00418

Br14 moved by 0.00129 0.00014 -0.01494
Br1 0.00120 0.00720 -0.00794
Br2 0.00103 -0.00736 -0.01007
Br3 -0.00625 0.00262 -0.00282
Br4 0.00656 -0.00254 0.00193
Br5 -0.00265 0.00044 -0.00083
Br6 0.00769 0.00577 -0.00444
Br7 0.00960 -0.00737 -0.00677
Br8 -0.00572 0.00062 0.00136
Br9 -0.01138 -0.00769 -0.01221
Br10 0.00503 0.00097 0.00466
Br11 0.00375 -0.00036 -0.00074
Br12 -0.00764 0.00550 -0.00454
Br13 -0.00044 0.00124 -0.00288
Br14 0.01385 0.00061 0.05313
Br15 0.00079 -0.00032 0.00339
Br16 0.00280 0.00180 -0.00205
Br17 -0.00359 0.00047 -0.00542
Br18 0.00095 -0.00116 0.00030
Br19 -0.00320 0.00050 -0.00175
Br20 -0.00213 -0.00178 0.00242
Br21 0.00049 -0.00107 0.00341
Br22 0.00227 -0.00004 -0.00110
Sm1 0.00152 0.00009 0.00270
Sm2 -0.00830 0.00678 -0.01170
Sm3 -0.01036 -0.00364 -0.01237
Sm4 0.00132 -0.00165 0.00351
Sm5 0.00077 0.00131 -0.00119
Sm6 0.00023 -0.00198 0.00316
Sm7 0.00160 -0.00030 -0.00049
Sm8 0.00081 0.00062 0.00849
Au1 0.01775 0.03768 0.06511
Au2 -0.01483 0.02289 -0.00418
Au3 -0.01770 -0.03709 -0.06361
Au4 0.01437 -0.02333 0.00400
Au5 0.00840 -0.00300 0.00421
Au6 -0.00860 0.00356 -0.00470

Br15 moved by 0.01493 0.00143 -0.00010
Br1 -0.00055 0.00126 -0.00064
Br2 0.00201 -0.00098 -0.00004
Br3 -0.00605 0.00249 -0.00272
Br4 0.00635 -0.00241 0.00246
Br5 -0.00235 0.00032 0.00007
Br6 0.00407 0.00150 0.00275
Br7 0.00605 -0.00222 -0.00068
Br8 -0.00551 0.00068 0.00252
Br9 -0.00540 -0.00143 -0.00531
Br10 0.00533 0.00131 0.00559
Br11 0.00393 -0.00039 -0.00005
Br12 -0.00110 -0.00113 -0.00327
Br13 -0.00068 0.00116 -0.00242
Br14 -0.00113 0.00103 0.00273
Br15 -0.07374 0.00088 0.02886
Br16 0.00336 0.00169 -0.00126
Br17 -0.00009 0.00050 -0.00095
Br18 0.00581 -0.00208 -0.01045
Br19 -0.00333 0.00059 -0.00121
Br20 0.00863 -0.00264 0.00260
Br21 -0.00189 0.00098 0.00317
Br22 0.00289 0.00004 -0.00017
Sm1 -0.00043 -0.00016 -0.00038
Sm2 0.02541 -0.01963 -0.00991
Sm3 0.02791 0.01991 -0.01178
Sm4 0.00141 -0.00128 0.00073
Sm5 -0.00010 0.00117 -0.00154
Sm6 -0.00022 -0.00162 0.00109
Sm7 -0.00095 0.00001 -0.00672
Sm8 0.00029 0.00049 0.00677
Au1 0.01770 0.03753 0.06403
Au2 -0.01487 0.02302 -0.00392
Au3 -0.01773 -0.03755 -0.06394
Au4 0.01498 -0.02304 0.00408
Au5 0.00842 -0.00334 0.00440
Au6 -0.00843 0.00336 -0.00450

Br15 moved by -0.01493 -0.00143 0.00010
Br1 -0.00090 0.00111 -0.00008
Br2 -0.00256 0.00077 -0.00191
Br3 -0.00658 0.00238 -0.00221
Br4 0.00627 -0.00246 0.00247
Br5 -0.00235 0.00035 0.00042
Br6 0.00063 -0.00214 -0.00321
Br7 0.00493 0.00090 -0.00483
Br8 -0.00551 0.00065 0.00297
Br9 -0.00527 -0.00118 -0.00607
Br10 0.00533 0.00130 0.00580
Br11 0.00398 -0.00032 0.00016
Br12 -0.00685 0.00187 0.00324
Br13 -0.00098 0.00106 -0.00209
Br14 -0.00431 -0.00084 -0.00265
Br15 0.07871 -0.00263 -0.02572
Br16 0.00309 0.00199 -0.00049
Br17 0.00059 -0.00025 0.00282
Br18 -0.00441 -0.00030 0.01106
Br19 -0.00338 0.00066 -0.00105
Br20 -0.01484 -0.00108 -0.00082
Br21 0.00356 -0.00321 0.00134
Br22 0.00255 -0.00021 0.00010
Sm1 0.00204 0.00065 -0.00014
Sm2 -0.02657 0.01826 0.01012
Sm3 -0.03046 -0.01499 0.00968
Sm4 0.00234 -0.00232 0.00083
Sm5 0.00063 0.00188 0.00034
Sm6 -0.00027 -0.00143 0.00011
Sm7 0.00045 -0.00085 -0.00603
Sm8 0.00024 0.00034 0.00598
Au1 0.01776 0.03764 0.06399
Au2 -0.01505 0.02297 -0.00423
Au3 -0.01774 -0.03762 -0.06407
Au4 0.01494 -0.02294 0.00407
Au5 0.00838 -0.00337 0.00449
Au6 -0.00838 0.00336 -0.00439

Br15 moved by 0.00108 0.01496 0.00009
Br1 -0.00206 0.00082 0.00120
Br2 0.00045 -0.00066 -0.00297
Br3 -0.00626 0.00235 -0.00212
Br4 0.00631 -0.00231 0.00245
Br5 -0.00235 0.00034 0.00024
Br6 0.00614 0.00202 0.00421
Br7 0.00137 0.00276 -0.00824
Br8 -0.00551 0.00064 0.00267
Br9 -0.00535 -0.00135 -0.00535
Br10 0.00536 0.00130 0.00568
Br11 0.00397 -0.00034 0.00007
Br12 -0.00524 0.00057 0.00134
Br13 -0.00076 0.00113 -0.00262
Br14 -0.00207 0.00680 0.00003
Br15 0.00327 -0.04822 0.00038
Br16 0.00330 0.00179 -0.00105
Br17 0.00056 0.00346 0.00105
Br18 0.00054 -0.00571 0.00006
Br19 -0.00339 0.00065 -0.00078
Br20 -0.00258 -0.00482 0.00089
Br21 0.00157 0.01035 0.00236
Br22 0.00261 -0.00009 0.00007
Sm1 0.00062 0.00118 -0.00025
Sm2 -0.01303 0.01552 0.00745
Sm3 0.01075 0.01447 -0.00770
Sm4 0.00190 -0.00283 0.00082
Sm5 0.00032 0.00363 -0.00049
Sm6 -0.00031 -0.00156 0.00066
Sm7 -0.00039 -0.00238 -0.00643
Sm8 0.00032 0.00047 0.00637
Au1 0.01770 0.03755 0.06409
Au2 -0.01496 0.02299 -0.00413
Au3 -0.01773 -0.03754 -0.06402
Au4 0.01501 -0.02305 0.00412
Au5 0.00834 -0.00327 0.00453
Au6 -0.00842 0.00335 -0.00459

Br15 moved by -0.00108 -0.01496 -0.00009
Br1 0.00066 0.00156 -0.00196
Br2 -0.00091 0.00041 0.00105
Br3 -0.00635 0.00252 -0.00280
Br4 0.00631 -0.00256 0.00248
Br5 -0.00234 0.00034 0.00025
Br6 -0.00139 -0.00268 -0.00463
Br7 0.00970 -0.00411 0.00283
Br8 -0.00551 0.00068 0.00282
Br9 -0.00531 -0.00126 -0.00604
Br10 0.00530 0.00131 0.00571
Br11 0.00394 -0.00036 0.00004
Br12 -0.00266 0.00010 -0.00146
Br13 -0.00090 0.00109 -0.00189
Br14 -0.00335 -0.00663 0.00007
Br15 0.00127 0.04718 0.00244
Br16 0.00314 0.00189 -0.00070
Br17 -0.00006 -0.00322 0.00084
Br18 0.00078 0.00335 0.00079
Br19 -0.00332 0.00061 -0.00149
Br20 -0.00394 0.00115 0.00087
Br21 0.00014 -0.01258 0.00213
Br22 0.00283 -0.00008 -0.00015
Sm1 0.00101 -0.00072 -0.00027
Sm2 0.01245 -0.01709 -0.00736
Sm3 -0.01345 -0.00996 0.00576
Sm4 0.00186 -0.00076 0.00074
Sm5 0.00017 -0.00059 -0.00068
Sm6 -0.00019 -0.00148 0.00054
Sm7 -0.00014 0.00156 -0.00633
Sm8 0.00021 0.00036 0.00638
Au1 0.01776 0.03762 0.06392
Au2 -0.01496 0.02299 -0.00401
Au3 -0.01774 -0.03763 -0.06399
Au4 0.01490 -0.02293 0.00402
Au5 0.00847 -0.00345 0.00436
Au6 -0.00838 0.00337 -0.00429

Br15 moved by -0.00129 -0.00014 0.01494
Br1 -0.00066 0.00131 -0.00053
Br2 0.00091 -0.00065 -0.00051
Br3 -0.00644 0.00230 -0.00184
Br4 0.00619 -0.00241 0.00305
Br5 -0.00226 0.00030 0.00088
Br6 0.00578 0.00248 0.00272
Br7 0.00964 -0.00501 0.00134
Br8 -0.00541 0.00069 0.00352
Br9 -0.00504 -0.00117 -0.00592
Br10 0.00536 0.00135 0.00603
Br11 0.00404 -0.00031 0.00048
Br12 -0.00741 0.00222 0.00379
Br13 -0.00098 0.00078 -0.00225
Br14 -0.00435 0.00024 -0.00260
Br15 0.03690 -0.00346 -0.04490
Br16 0.00328 0.00224 -0.00011
Br17 0.00019 0.00009 0.00075
Br18 -0.01492 -0.00032 0.01832
Br19 -0.00347 0.00099 -0.00099
Br20 -0.00292 -0.00187 -0.00044
Br21 0.00202 -0.00128 0.00160
Br22 0.00272 -0.00056 0.00060
Sm1 0.00332 0.00017 -0.00198
Sm2 -0.01261 0.00995 0.01167
Sm3 -0.01393 -0.00637 0.01026
Sm4 0.00199 -0.00181 0.00037
Sm5 -0.00052 0.00205 -0.00109
Sm6 -0.00036 -0.00140 -0.00090
Sm7 -0.00141 -0.00071 -0.00655
Sm8 0.00018 0.00039 0.00504
Au1 0.01787 0.03751 0.06393
Au2 -0.01498 0.02310 -0.00411
Au3 -0.01777 -0.03768 -0.06425
Au4 0.01501 -0.02288 0.00418
Au5 0.00841 -0.00353 0.00457
Au6 -0.00837 0.00326 -0.00413

Br15 moved by 0.00129 0.00014 -0.01494
Br1 -0.00079 0.00106 -0.00019
Br2 -0.00145 0.00042 -0.00137
Br3 -0.00618 0.00256 -0.00309
Br4 0.00643 -0.00246 0.00188
Br5 -0.00244 0.00038 -0.00038
Br6 -0.00102 -0.00309 -0.00316
Br7 0.00146 0.00358 -0.00676
Br8 -0.00561 0.00063 0.00198
Br9 -0.00562 -0.00144 -0.00547
Br10 0.00530 0.00126 0.00536
Br11 0.00387 -0.00039 -0.00036
Br12 -0.00064 -0.00145 -0.00376
Br13 -0.00067 0.00145 -0.00225
Br14 -0.00109 -0.00007 0.00266
Br15 -0.03080 0.00219 0.04722
Br16 0.00317 0.00143 -0.00164
Br17 0.00032 0.00014 0.00117
Br18 0.01684 -0.00208 -0.01816
Br19 -0.00324 0.00026 -0.00126
Br20 -0.00360 -0.00180 0.00216
Br21 -0.00035 -0.00094 0.00290
Br22 0.00272 0.00040 -0.00067
Sm1 -0.00176 0.00030 0.00144
Sm2 0.01112 -0.01059 -0.01102
Sm3 0.01032 0.01011 -0.01169
Sm4 0.00177 -0.00178 0.00115
Sm5 0.00102 0.00101 -0.00009
Sm6 -0.00013 -0.00164 0.00209
Sm7 0.00088 -0.00012 -0.00620
Sm8 0.00035 0.00044 0.00770
Au1 0.01760 0.03767 0.06408
Au2 -0.01494 0.02289 -0.00404
Au3 -0.01770 -0.03749 -0.06377
Au4 0.01491 -0.02311 0.00397
Au5 0.00839 -0.00319 0.00432
Au6 -0.00844 0.00346 -0.00475

Br16 moved by 0.01493 0.00143 -0.00010
Br1 0.00007 0.00087 0.00256
Br2 -0.00122 0.00033 0.00140
Br3 -0.00634 0.00242 -0.00269
Br4 0.00621 -0.00223 0.00267
Br5 -0.00165 -0.00232 -0.00333
Br6 0.00239 -0.00032 0.00005
Br7 0.00554 -0.00066 -0.00237
Br8 -0.00288 0.00475 -0.00319
Br9 -0.00524 -0.00127 -0.00548
Br10 0.00708 -0.00419 0.01098
Br11 0.00633 0.00382 0.00482
Br12 -0.00383 0.00039 0.00014
Br13 0.00061 0.00192 -0.00354
Br14 -0.00283 0.00010 0.00045
Br15 0.00347 -0.00056 0.00123
Br16 -0.06592 0.00070 -0.01519
Br17 -0.00013 0.00303 -0.00284
Br18 -0.00041 -0.00259 -0.00127
Br19 0.00847 0.00015 0.00025
Br20 -0.00330 -0.00178 0.00128
Br21 0.00100 -0.00121 0.00224
Br22 0.00123 0.00137 -0.00125
Sm1 0.02492 0.01512 0.01149
Sm2 -0.00020 -0.00015 -0.00038
Sm3 -0.00101 0.00153 -0.00132
Sm4 0.02254 -0.01855 0.01196
Sm5 0.00013 0.00165 -0.00129
Sm6 0.00307 -0.00098 -0.00728
Sm7 -0.00051 -0.00052 -0.00700
Sm8 0.00291 -0.00014 0.00666
Au1 0.01769 0.03745 0.06390
Au2 -0.01508 0.02309 -0.00401
Au3 -0.01780 -0.03799 -0.06422
Au4 0.01493 -0.02295 0.00383
Au5 0.00833 -0.00365 0.00473
Au6 -0.00857 0.00340 -0.00398

Br16 moved by -0.01493 -0.00143 0.00010
Br1 -0.00149 0.00150 -0.00327
Br2 0.00071 -0.00055 -0.00327
Br3 -0.00627 0.00245 -0.00223
Br4 0.00641 -0.00262 0.00227
Br5 -0.00306 0.00299 0.00383
Br6 0.00230 -0.00036 -0.00054
Br7 0.00547 -0.00066 -0.00311
Br8 -0.00809 -0.00336 0.00861
Br9 -0.00542 -0.00134 -0.00590
Br10 0.00361 0.00687 0.00035
Br11 0.00156 -0.00460 -0.00482
Br12 -0.00408 0.00031 -0.00025
Br13 -0.00227 0.00032 -0.00097
Br14 -0.00261 0.00008 -0.00037
Br15 0.00324 -0.00070 0.00103
Br16 0.07124 0.00262 0.01260
Br17 0.00066 -0.00280 0.00477
Br18 0.00186 0.00020 0.00198
Br19 -0.01492 0.00105 -0.00246
Br20 -0.00314 -0.00189 0.00047
Br21 0.00066 -0.00101 0.00227
Br22 0.00421 -0.00154 0.00117
Sm1 -0.02257 -0.01365 -0.01141
Sm2 -0.00140 -0.00033 0.00088
Sm3 -0.00274 0.00206 -0.00024
Sm4 -0.01859 0.01432 -0.01009
Sm5 0.00036 0.00140 0.00008
Sm6 -0.00370 -0.00206 0.00852
Sm7 -0.00001 -0.00031 -0.00576
Sm8 -0.00243 0.00098 0.00609
Au1 0.01777 0.03772 0.06411
Au2 -0.01484 0.02290 -0.00414
Au3 -0.01766 -0.03718 -0.06378
Au4 0.01499 -0.02304 0.00432
Au5 0.00847 -0.00308 0.00416
Au6 -0.00824 0.00332 -0.00490

Br16 moved by 0.00108 0.01496 0.00009
Br1 -0.00076 -0.00075 -0.00031
Br2 0.00001 0.00339 -0.00086
Br3 -0.00631 0.00274 -0.00255
Br4 0.00638 -0.00261 0.00234
Br5 -0.00546 0.00464 0.00616
Br6 0.00237 -0.00032 -0.00026
Br7 0.00552 -0.00067 -0.00277
Br8 -0.00146 0.00467 -0.00367
Br9 -0.00534 -0.00136 -0.00574
Br10 0.00114 0.00717 -0.00133
Br11 0.00655 0.00263 0.00414
Br12 -0.00395 0.00037 -0.00002
Br13 -0.00045 0.00709 -0.00211
Br14 -0.00276 0.00019 0.00012
Br15 0.00322 -0.00066 0.00153
Br16 0.00271 -0.06352 0.00412
Br17 0.00176 0.00409 -0.00602
Br18 -0.00014 0.00267 0.00716
Br19 -0.00302 -0.00233 -0.00116
Br20 -0.00318 -0.00176 0.00080
Br21 0.00099 -0.00114 0.00183
Br22 0.00306 0.00694 -0.00009
Sm1 0.01415 0.01166 0.00749
Sm2 -0.00072 0.00106 0.00029
Sm3 -0.00201 0.00007 -0.00076
Sm4 -0.01190 0.01374 -0.00841
Sm5 0.00022 0.00151 -0.00060
Sm6 0.00000 0.00257 0.00026
Sm7 -0.00042 -0.00044 -0.00639
Sm8 -0.00011 -0.00214 0.00640
Au1 0.01780 0.03762 0.06401
Au2 -0.01489 0.02300 -0.00400
Au3 -0.01790 -0.03722 -0.06374
Au4 0.01501 -0.02291 0.00373
Au5 0.00832 -0.00353 0.00459
Au6 -0.00843 0.00355 -0.00418

Br16 moved by -0.00108 -0.01496 -0.00009
Br1 -0.00068 0.00313 -0.00040
Br2 -0.00054 -0.00362 -0.00100
Br3 -0.00631 0.00213 -0.00238
Br4 0.00623 -0.00225 0.00260
Br5 0.00082 -0.00398 -0.00575
Br6 0.00233 -0.00036 -0.00022
Br7 0.00550 -0.00065 -0.00271
Br8 -0.00949 -0.00333 0.00906
Br9 -0.00532 -0.00124 -0.00564
Br10 0.00942 -0.00449 0.01258
Br11 0.00131 -0.00335 -0.00410
Br12 -0.00396 0.00033 -0.00008
Br13 -0.00119 -0.00487 -0.00241
Br14 -0.00268 -0.00002 -0.00003
Br15 0.00349 -0.00059 0.00073
Br16 0.00209 0.06732 -0.00682
Br17 -0.00128 -0.00389 0.00803
Br18 0.00155 -0.00501 -0.00632
Br19 -0.00373 0.00359 -0.00113
Br20 -0.00326 -0.00191 0.00096
Br21 0.00067 -0.00108 0.00268
Br22 0.00241 -0.00715 0.00001
Sm1 -0.01169 -0.01052 -0.00747
Sm2 -0.00087 -0.00154 0.00021
Sm3 -0.00174 0.00352 -0.00081
Sm4 0.01652 -0.01814 0.01054
Sm5 0.00027 0.00154 -0.00062
Sm6 -0.00048 -0.00560 0.00089
Sm7 -0.00011 -0.00039 -0.00638
Sm8 0.00065 0.00296 0.00636
Au1 0.01767 0.03755 0.06400
Au2 -0.01503 0.02298 -0.00414
Au3 -0.01757 -0.03795 -0.06428
Au4 0.01491 -0.02307 0.00442
Au5 0.00848 -0.00320 0.00431
Au6 -0.00838 0.00316 -0.00469

Br16 moved by -0.00129 -0.00014 0.01494
Br1 0.00263 0.00103 0.00543
Br2 -0.00052 -0.00008 -0.00068
Br3 -0.00644 0.00233 -0.00150
Br4 0.00586 -0.00129 0.00403
Br5 -0.00624 0.00591 0.00308
Br6 0.00264 -0.00038 0.00120
Br7 0.00572 -0.00060 -0.00130
Br8 -0.01036 -0.00465 0.00599
Br9 -0.00522 -0.00119 -0.00495
Br10 0.00921 -0.00520 0.01052
Br11 0.00706 0.00346 0.00319
Br12 -0.00386 0.00039 0.00065
Br13 0.00196 0.00056 -0.00447
Br14 -0.00222 0.00021 0.00122
Br15 0.00298 -0.00079 0.00185
Br16 -0.00599 0.00896 -0.07050
Br17 -0.00199 -0.00690 0.01017
Br18 -0.00039 0.00518 0.00880
Br19 -0.00269 0.00056 -0.00240
Br20 -0.00279 -0.00196 0.00223
Br21 0.00058 -0.00093 0.00299
Br22 0.00153 0.00001 -0.00159
Sm1 0.00553 0.00202 0.00955
Sm2 -0.00028 -0.00032 -0.00298
Sm3 -0.00259 0.00195 -0.00403
Sm4 0.00842 -0.00654 0.01216
Sm5 0.00008 0.00178 -0.00353
Sm6 -0.00207 -0.00128 0.01527
Sm7 -0.00037 -0.00049 -0.00902
Sm8 0.00004 0.00029 0.00682
Au1 0.01745 0.03729 0.06356
Au2 -0.01510 0.02318 -0.00422
Au3 -0.01711 -0.03823 -0.06380
Au4 0.01511 -0.02279 0.00411
Au5 0.00803 -0.00450 0.00576
Au6 -0.00860 0.00300 -0.00356

Br16 moved by 0.00129 0.00014 -0.01494
Br1 -0.00396 0.00134 -0.00601
Br2 0.00003 -0.00015 -0.00125
Br3 -0.00618 0.00254 -0.00343
Br4 0.00677 -0.00361 0.00087
Br5 0.00163 -0.00533 -0.00261
Br6 0.00205 -0.00030 -0.00171
Br7 0.00529 -0.00072 -0.00421
Br8 -0.00056 0.00607 -0.00054
Br9 -0.00544 -0.00142 -0.00644
Br10 0.00137 0.00795 0.00080
Br11 0.00078 -0.00425 -0.00313
Br12 -0.00405 0.00031 -0.00077
Br13 -0.00361 0.00166 -0.00003
Br14 -0.00322 -0.00004 -0.00116
Br15 0.00374 -0.00047 0.00040
Br16 0.01223 -0.00529 0.07026
Br17 0.00242 0.00691 -0.00806
Br18 0.00179 -0.00736 -0.00789
Br19 -0.00409 0.00069 0.00013
Br20 -0.00365 -0.00171 -0.00049
Br21 0.00109 -0.00129 0.00151
Br22 0.00392 -0.00018 0.00154
Sm1 -0.00385 -0.00140 -0.01010
Sm2 -0.00132 -0.00016 0.00356
Sm3 -0.00118 0.00164 0.00253
Sm4 -0.00457 0.00276 -0.01067
Sm5 0.00041 0.00126 0.00236
Sm6 0.00165 -0.00176 -0.01575
Sm7 -0.00016 -0.00034 -0.00370
Sm8 0.00047 0.00054 0.00589
Au1 0.01802 0.03788 0.06446
Au2 -0.01482 0.02281 -0.00392
Au3 -0.01837 -0.03693 -0.06422
Au4 0.01480 -0.02320 0.00403
Au5 0.00879 -0.00220 0.00310
Au6 -0.00821 0.00373 -0.00534

Sm1 moved by 0.01493 0.00143 -0.00010
Br1 0.00510 0.00104 -0.00208
Br2 0.00759 0.00347 0.00138
Br3 -0.00632 0.00249 -0.00234
Br4 0.00638 -0.00266 0.00271
Br5 0.00067 -0.00030 0.00043
Br6 0.00246 -0.00033 0.00002
Br7 0.00564 -0.00069 -0.00233
Br8 -0.00151 0.00110 0.00212
Br9 -0.00535 -0.00134 -0.00562
Br10 0.00571 0.00153 0.00581
Br11 0.00320 -0.00056 -0.00090
Br12 -0.00405 0.00043 0.00013
Br13 0.03161 0.01401 -0.01226
Br14 -0.00171 -0.00030 -0.00054
Br15 0.00210 -0.00066 0.00357
Br16 0.02675 0.01349 0.00585
Br17 0.00202 -0.00049 0.00106
Br18 0.01289 -0.00105 0.00085
Br19 0.02229 -0.01275 -0.01012
Br20 -0.00263 -0.00168 0.00146
Br21 0.00044 -0.00116 0.00234
Br22 0.02342 -0.01428 0.00823
Sm1 -0.10027 -0.01007 -0.00059
Sm2 -0.00258 0.00560 -0.00323
Sm3 -0.00643 -0.00368 -0.00353
Sm4 -0.02535 0.00855 0.00004
Sm5 0.00030 0.00171 -0.00115
Sm6 -0.00175 -0.00215 0.00660
Sm7 -0.00021 -0.00056 -0.00662
Sm8 -0.00056 0.00103 0.00843
Au1 0.01779 0.03757 0.06392
Au2 -0.01503 0.02301 -0.00409
Au3 -0.01786 -0.03745 -0.06394
Au4 0.01495 -0.02290 0.00418
Au5 0.00848 -0.00324 0.00461
Au6 -0.00822 0.00328 -0.00438

Sm1 moved by -0.01493 -0.00143 0.00010
Br1 -0.00656 0.00131 0.00136
Br2 -0.00812 -0.00362 -0.00322
Br3 -0.00630 0.00238 -0.00259
Br4 0.00623 -0.00221 0.00223
Br5 -0.00535 0.00098 0.00011
Br6 0.00223 -0.00035 -0.00051
Br7 0.00538 -0.00063 -0.00316
Br8 -0.00955 0.00022 0.00335
Br9 -0.00531 -0.00127 -0.00576
Br10 0.00493 0.00109 0.00559
Br11 0.00471 -0.00014 0.00100
Br12 -0.00386 0.00027 -0.00023
Br13 -0.03192 -0.01047 0.00728
Br14 -0.00376 0.00047 0.00064
Br15 0.00461 -0.00060 -0.00130
Br16 -0.02111 -0.01080 -0.00809
Br17 -0.00154 0.00073 0.00082
Br18 -0.01239 -0.00130 0.00039
Br19 -0.02856 0.01321 0.00761
Br20 -0.00383 -0.00199 0.00028
Br21 0.00123 -0.00106 0.00216
Br22 -0.01815 0.01470 -0.00851
Sm1 0.10201 0.01030 0.00077
Sm2 0.00104 -0.00615 0.00378
Sm3 0.00273 0.00734 0.00203
Sm4 0.02908 -0.01212 0.00164
Sm5 0.00018 0.00133 -0.00006
Sm6 0.00127 -0.00088 -0.00547
Sm7 -0.00031 -0.00026 -0.00615
Sm8 0.00110 -0.00022 0.00430
Au1 0.01767 0.03760 0.06409
Au2 -0.01489 0.02298 -0.00405
Au3 -0.01762 -0.03774 -0.06408
Au4 0.01497 -0.02308 0.00397
Au5 0.00833 -0.00348 0.00427
Au6 -0.00860 0.00345 -0.00450

Sm1 moved by 0.00108 0.01496 0.00009
Br1 -0.00544 0.01111 -0.00900
Br2 0.00579 0.01063 0.00985
Br3 -0.00631 0.00254 -0.00288
Br4 0.00653 -0.00271 0.00209
Br5 -0.00251 -0.00308 0.00024
Br6 0.00224 -0.00048 -0.00017
Br7 0.00563 -0.00062 -0.00280
Br8 -0.00539 0.00507 0.00220
Br9 -0.00527 -0.00110 -0.00560
Br10 0.00509 0.00303 0.00629
Br11 0.00448 -0.00265 -0.00046
Br12 -0.00384 0.00028 0.00001
Br13 0.01909 0.01452 -0.00920
Br14 -0.00275 -0.00206 0.00010
Br15 0.00276 0.00035 0.00122
Br16 0.01800 0.01243 0.00244
Br17 0.00031 -0.00363 0.00106
Br18 0.00087 0.00560 0.00036
Br19 -0.02160 0.01679 0.00670
Br20 -0.00321 -0.00053 0.00082
Br21 0.00147 -0.00225 0.00226
Br22 -0.01518 0.01849 -0.00797
Sm1 -0.00348 -0.14048 -0.00073
Sm2 0.00509 -0.00227 -0.00351
Sm3 -0.00781 0.00339 0.00281
Sm4 0.00602 0.05777 0.00171
Sm5 0.00012 0.00195 -0.00057
Sm6 -0.00080 -0.00242 0.00901
Sm7 -0.00037 -0.00070 -0.00627
Sm8 0.00042 0.00102 0.00083
Au1 0.01779 0.03734 0.06399
Au2 -0.01477 0.02299 -0.00409
Au3 -0.01820 -0.03752 -0.06472
Au4 0.01493 -0.02304 0.00428
Au5 0.00854 -0.00314 0.00427
Au6 -0.00826 0.00335 -0.00455

Sm1 moved by -0.00108 -0.01496 -0.00009
Br1 0.00405 -0.00944 0.00897
Br2 -0.00616 -0.01018 -0.01100
Br3 -0.00631 0.00233 -0.00205
Br4 0.00608 -0.00216 0.00285
Br5 -0.00217 0.00375 0.00030
Br6 0.00245 -0.00020 -0.00032
Br7 0.00538 -0.00070 -0.00269
Br8 -0.00566 -0.00375 0.00316
Br9 -0.00539 -0.00150 -0.00579
Br10 0.00557 -0.00042 0.00516
Br11 0.00342 0.00195 0.00057
Br12 -0.00407 0.00043 -0.00012
Br13 -0.01968 -0.01135 0.00435
Br14 -0.00270 0.00223 -0.00001
Br15 0.00394 -0.00160 0.00108
Br16 -0.01233 -0.00948 -0.00461
Br17 0.00021 0.00387 0.00080
Br18 0.00048 -0.00799 0.00049
Br19 0.01584 -0.01667 -0.00936
Br20 -0.00322 -0.00314 0.00092
Br21 0.00019 0.00004 0.00224
Br22 0.01978 -0.01762 0.00737
Sm1 0.00459 0.14081 0.00048
Sm2 -0.00673 0.00186 0.00402
Sm3 0.00402 0.00014 -0.00436
Sm4 -0.00221 -0.06133 -0.00013
Sm5 0.00037 0.00109 -0.00063
Sm6 0.00033 -0.00058 -0.00788
Sm7 -0.00016 -0.00013 -0.00648
Sm8 0.00013 -0.00023 0.01187
Au1 0.01768 0.03782 0.06402
Au2 -0.01515 0.02299 -0.00405
Au3 -0.01728 -0.03766 -0.06330
Au4 0.01498 -0.02295 0.00387
Au5 0.00827 -0.00359 0.00461
Au6 -0.00855 0.00337 -0.00433

Sm1 moved by -0.00129 -0.00014 0.01494
Br1 0.00179 -0.00841 0.02271
Br2 0.00370 0.00960 0.02352
Br3 -0.00594 0.00275 -0.00512
Br4 0.00658 -0.00252 0.00085
Br5 -0.00261 0.00031 0.00037
Br6 0.00155 -0.00010 -0.00357
Br7 0.00496 -0.00086 -0.00688
Br8 -0.01130 -0.00035 -0.00095
Br9 -0.00569 -0.00174 -0.00790
Br10 0.00449 0.00088 0.00491
Br11 0.00328 -0.00042 0.00043
Br12 -0.00409 0.00023 -0.00197
Br13 -0.01276 -0.00521 0.00757
Br14 -0.00339 -0.00011 -0.00292
Br15 0.00332 -0.00059 -0.00079
Br16 0.01195 0.00730 0.00933
Br17 0.00192 0.00006 0.00395
Br18 -0.00524 -0.00086 0.00350
Br19 -0.01619 0.00972 0.01015
Br20 -0.00394 -0.00174 -0.00250
Br21 0.00087 -0.00122 0.00186
Br22 0.01327 -0.01020 0.01223
Sm1 0.00847 0.00122 -0.08411
Sm2 -0.00376 -0.00435 0.00885
Sm3 -0.00464 0.00627 0.00750
Sm4 0.00310 -0.00199 -0.02404
Sm5 0.00090 0.00020 0.00721
Sm6 0.00493 0.00338 0.00504
Sm7 0.00060 0.00052 0.00032
Sm8 0.00455 -0.00436 0.01102
Au1 0.01801 0.03846 0.06514
Au2 -0.01483 0.02262 -0.00395
Au3 -0.01805 -0.03685 -0.06296
Au4 0.01491 -0.02350 0.00350
Au5 0.00821 -0.00288 0.00273
Au6 -0.00895 0.00477 -0.00505

Sm1 moved by 0.00129 0.00014 -0.01494
Br1 -0.00321 0.00989 -0.02255
Br2 -0.00405 -0.00892 -0.02447
Br3 -0.00668 0.00211 0.00019
Br4 0.00604 -0.00235 0.00407
Br5 -0.00209 0.00037 0.00009
Br6 0.00315 -0.00058 0.00307
Br7 0.00606 -0.00046 0.00138
Br8 0.00039 0.00169 0.00569
Br9 -0.00498 -0.00087 -0.00350
Br10 0.00618 0.00173 0.00646
Br11 0.00463 -0.00028 -0.00036
Br12 -0.00382 0.00047 0.00186
Br13 0.01125 0.00758 -0.01199
Br14 -0.00206 0.00028 0.00303
Br15 0.00337 -0.00066 0.00307
Br16 -0.00566 -0.00381 -0.01110
Br17 -0.00140 0.00018 -0.00205
Br18 0.00622 -0.00149 -0.00251
Br19 0.00962 -0.00869 -0.01234
Br20 -0.00250 -0.00193 0.00425
Br21 0.00078 -0.00099 0.00265
Br22 -0.00799 0.01029 -0.01227
Sm1 -0.00656 -0.00078 0.08218
Sm2 0.00215 0.00384 -0.00832
Sm3 0.00087 -0.00265 -0.00903
Sm4 0.00067 -0.00161 0.02544
Sm5 -0.00040 0.00285 -0.00840
Sm6 -0.00549 -0.00650 -0.00381
Sm7 -0.00113 -0.00135 -0.01307
Sm8 -0.00407 0.00526 0.00174
Au1 0.01745 0.03671 0.06287
Au2 -0.01509 0.02337 -0.00420
Au3 -0.01742 -0.03832 -0.06505
Au4 0.01501 -0.02248 0.00465
Au5 0.00860 -0.00384 0.00615
Au6 -0.00785 0.00195 -0.00384

Sm3 moved by 0.01493 0.00143 -0.00010
Br1 0.00106 0.00051 -0.00016
Br2 0.01386 -0.00018 -0.00175
Br3 -0.00617 0.00220 -0.00192
Br4 0.00632 -0.00242 0.00269
Br5 -0.00218 0.00025 0.00049
Br6 0.00654 -0.00018 -0.00036
Br7 0.00842 -0.00149 -0.00251
Br8 -0.00545 0.00071 0.00310
Br9 -0.00560 -0.00142 -0.00652
Br10 0.00523 0.00135 0.00584
Br11 0.00392 -0.00040 0.00014
Br12 -0.00449 0.00075 -0.00052
Br13 -0.00222 0.00103 0.00022
Br14 0.02760 0.01638 0.01194
Br15 0.03253 0.00997 -0.00892
Br16 0.00411 0.00148 -0.00148
Br17 0.00625 -0.00011 -0.00066
Br18 0.00836 0.00149 0.00198
Br19 -0.00377 0.00058 -0.00105
Br20 0.01721 -0.01623 0.00859
Br21 0.02824 -0.01586 -0.00650
Br22 0.00343 0.00011 0.00059
Sm1 -0.00382 -0.00521 -0.00311
Sm2 -0.02815 0.01152 -0.00072
Sm3 -0.10942 -0.00951 -0.00380
Sm4 0.00035 0.00400 -0.00272
Sm5 -0.00106 0.00256 0.00303
Sm6 -0.00023 -0.00158 0.00047
Sm7 -0.00124 -0.00091 -0.00258
Sm8 0.00040 0.00046 0.00581
Au1 0.01770 0.03764 0.06427
Au2 -0.01494 0.02305 -0.00403
Au3 -0.01774 -0.03751 -0.06414
Au4 0.01483 -0.02300 0.00412
Au5 0.00850 -0.00339 0.00450
Au6 -0.00839 0.00341 -0.00435

Sm3 moved by -0.01493 -0.00143 0.00010
Br1 -0.00247 0.00186 -0.00055
Br2 -0.01338 -0.00010 -0.00069
Br3 -0.00644 0.00267 -0.00301
Br4 0.00630 -0.00245 0.00224
Br5 -0.00251 0.00042 0.00000
Br6 -0.00181 -0.00050 -0.00011
Br7 0.00259 0.00016 -0.00303
Br8 -0.00556 0.00062 0.00238
Br9 -0.00505 -0.00119 -0.00485
Br10 0.00543 0.00126 0.00554
Br11 0.00399 -0.00030 -0.00004
Br12 -0.00340 -0.00004 0.00040
Br13 0.00055 0.00119 -0.00473
Br14 -0.03207 -0.01502 -0.01121
Br15 -0.02703 -0.01246 0.01168
Br16 0.00236 0.00220 -0.00029
Br17 -0.00571 0.00037 0.00255
Br18 -0.00691 -0.00396 -0.00132
Br19 -0.00295 0.00068 -0.00120
Br20 -0.02343 0.01198 -0.00660
Br21 -0.02709 0.01451 0.01126
Br22 0.00202 -0.00028 -0.00066
Sm1 0.00536 0.00564 0.00255
Sm2 0.02655 -0.01200 0.00109
Sm3 0.10518 0.01298 0.00139
Sm4 0.00334 -0.00752 0.00423
Sm5 0.00154 0.00051 -0.00422
Sm6 -0.00026 -0.00147 0.00075
Sm7 0.00070 0.00007 -0.01011
Sm8 0.00013 0.00038 0.00695
Au1 0.01777 0.03754 0.06374
Au2 -0.01498 0.02294 -0.00411
Au3 -0.01773 -0.03766 -0.06388
Au4 0.01508 -0.02299 0.00402
Au5 0.00830 -0.00333 0.00438
Au6 -0.00842 0.00332 -0.00454

Sm3 moved by 0.00108 0.01496 0.00009
Br1 -0.00054 -0.00260 0.00010
Br2 0.00033 0.00674 -0.00161
Br3 -0.00653 0.00268 -0.00215
Br4 0.00632 -0.00241 0.00285
Br5 -0.00225 0.00043 0.00015
Br6 0.00243 0.00405 0.00011
Br7 0.00545 -0.00409 -0.00267
Br8 -0.00563 0.00058 0.00280
Br9 -0.00496 -0.00330 -0.00617
Br10 0.00526 0.00108 0.00555
Br11 0.00383 -0.00029 -0.00003
Br12 -0.00445 0.00245 0.00031
Br13 -0.00143 0.00215 -0.00236
Br14 0.01747 0.01502 0.00818
Br15 0.02119 0.01067 -0.00605
Br16 0.00318 0.00010 -0.00082
Br17 -0.00417 0.01073 -0.00830
Br18 0.00666 0.00789 0.01003
Br19 -0.00277 -0.00045 -0.00109
Br20 -0.01934 0.01381 -0.00430
Br21 -0.02118 0.01977 0.01095
Br22 0.00270 0.00158 -0.00014
Sm1 -0.00518 0.00190 0.00356
Sm2 0.00187 0.05944 0.00077
Sm3 -0.00683 -0.14336 -0.00466
Sm4 0.00776 -0.00447 -0.00277
Sm5 0.00083 0.00241 -0.00914
Sm6 -0.00011 -0.00195 0.00061
Sm7 -0.00033 -0.00118 -0.00090
Sm8 0.00039 0.00061 0.00630
Au1 0.01822 0.03748 0.06475
Au2 -0.01490 0.02302 -0.00429
Au3 -0.01781 -0.03736 -0.06397
Au4 0.01477 -0.02301 0.00410
Au5 0.00829 -0.00329 0.00456
Au6 -0.00856 0.00316 -0.00425

Sm3 moved by -0.00108 -0.01496 -0.00009
Br1 -0.00091 0.00498 -0.00079
Br2 -0.00075 -0.00698 -0.00041
Br3 -0.00608 0.00218 -0.00277
Br4 0.00630 -0.00245 0.00208
Br5 -0.00245 0.00024 0.00035
Br6 0.00231 -0.00473 -0.00048
Br7 0.00557 0.00277 -0.00287
Br8 -0.00539 0.00075 0.00269
Br9 -0.00568 0.00068 -0.00521
Br10 0.00540 0.00153 0.00583
Br11 0.00408 -0.00041 0.00014
Br12 -0.00345 -0.00175 -0.00046
Br13 -0.00021 0.00007 -0.00220
Br14 -0.02195 -0.01401 -0.00756
Br15 -0.01549 -0.01287 0.00869
Br16 0.00326 0.00357 -0.00095
Br17 0.00465 -0.00980 0.00951
Br18 -0.00537 -0.01096 -0.01004
Br19 -0.00394 0.00170 -0.00116
Br20 0.01365 -0.01835 0.00650
Br21 0.02175 -0.02075 -0.00603
Br22 0.00273 -0.00175 0.00008
Sm1 0.00682 -0.00136 -0.00407
Sm2 -0.00351 -0.05988 -0.00027
Sm3 0.00349 0.14665 0.00272
Sm4 -0.00397 0.00081 0.00433
Sm5 -0.00037 0.00068 0.00799
Sm6 -0.00038 -0.00110 0.00060
Sm7 -0.00023 0.00032 -0.01181
Sm8 0.00014 0.00022 0.00645
Au1 0.01725 0.03769 0.06327
Au2 -0.01501 0.02297 -0.00385
Au3 -0.01766 -0.03781 -0.06405
Au4 0.01515 -0.02298 0.00405
Au5 0.00852 -0.00343 0.00433
Au6 -0.00825 0.00356 -0.00464

Sm3 moved by -0.00129 -0.00014 0.01494
Br1 0.00095 0.00106 0.00275
Br2 -0.00636 0.00017 0.00236
Br3 -0.00652 0.00277 -0.00535
Br4 0.00664 -0.00287 -0.00018
Br5 -0.00307 0.00059 -0.00299
Br6 -0.00412 0.00105 -0.00563
Br7 0.00540 -0.00069 -0.00283
Br8 -0.00601 0.00052 -0.00090
Br9 -0.00598 -0.00154 -0.00548
Br10 0.00497 0.00089 0.00350
Br11 0.00360 -0.00041 -0.00183
Br12 -0.00514 0.00042 -0.00094
Br13 -0.00078 0.00099 -0.00410
Br14 0.00921 0.00795 0.01199
Br15 -0.00941 -0.00776 0.01204
Br16 0.00258 0.00196 -0.00417
Br17 0.00258 -0.00853 0.02290
Br18 0.00424 0.00783 0.02351
Br19 -0.00338 0.00068 -0.00153
Br20 0.00722 -0.01115 0.01258
Br21 -0.01229 0.00904 0.01232
Br22 0.00203 -0.00020 -0.00292
Sm1 -0.00188 0.00444 0.00800
Sm2 0.00048 -0.00016 -0.02440
Sm3 0.00436 -0.00003 -0.08036
Sm4 -0.00109 -0.00565 0.00879
Sm5 0.00555 -0.00657 0.00459
Sm6 0.00069 -0.00228 0.00815
Sm7 0.00507 0.00502 -0.00157
Sm8 0.00103 0.00063 0.01311
Au1 0.01737 0.03837 0.06418
Au2 -0.01513 0.02245 -0.00412
Au3 -0.01757 -0.03711 -0.06265
Au4 0.01494 -0.02329 0.00389
Au5 0.00829 -0.00268 0.00280
Au6 -0.00848 0.00411 -0.00552

Sm3 moved by 0.00129 0.00014 -0.01494
Br1 -0.00240 0.00132 -0.00348
Br2 0.00632 -0.00044 -0.00452
Br3 -0.00610 0.00210 0.00042
Br4 0.00598 -0.00201 0.00510
Br5 -0.00162 0.00008 0.00349
Br6 0.00872 -0.00171 0.00567
Br7 0.00562 -0.00063 -0.00262
Br8 -0.00500 0.00081 0.00640
Br9 -0.00468 -0.00107 -0.00585
Br10 0.00569 0.00172 0.00789
Br11 0.00431 -0.00030 0.00195
Br12 -0.00278 0.00029 0.00085
Br13 -0.00086 0.00123 -0.00043
Br14 -0.01447 -0.00756 -0.01194
Br15 0.01593 0.00630 -0.00984
Br16 0.00387 0.00172 0.00239
Br17 -0.00208 0.00967 -0.02189
Br18 -0.00296 -0.01109 -0.02367
Br19 -0.00333 0.00057 -0.00073
Br20 -0.01350 0.00724 -0.01083
Br21 0.01384 -0.01107 -0.00793
Br22 0.00341 0.00003 0.00284
Sm1 0.00349 -0.00399 -0.00853
Sm2 -0.00210 -0.00033 0.02506
Sm3 -0.00851 0.00373 0.08040
Sm4 0.00486 0.00208 -0.00725
Sm5 -0.00500 0.00952 -0.00582
Sm6 -0.00118 -0.00076 -0.00695
Sm7 -0.00554 -0.00578 -0.01119
Sm8 -0.00051 0.00020 -0.00038
Au1 0.01809 0.03680 0.06381
Au2 -0.01479 0.02353 -0.00403
Au3 -0.01790 -0.03807 -0.06536
Au4 0.01497 -0.02269 0.00425
Au5 0.00852 -0.00404 0.00608
Au6 -0.00833 0.00261 -0.00336

Sm5 moved by 0.01493 0.00143 -0.00010
Br1 -0.00059 0.00119 -0.00073
Br2 -0.00013 -0.00006 -0.00149
Br3 -0.00267 0.00710 0.00016
Br4 0.00600 -0.00115 0.00293
Br5 -0.00228 -0.00019 -0.00019
Br6 0.02052 -0.01444 0.00675
Br7 0.02832 0.01443 0.00653
Br8 -0.00550 0.00097 0.00312
Br9 0.00382 -0.01139 -0.01627
Br10 0.00348 -0.00028 0.00378
Br11 0.00306 -0.00060 -0.00036
Br12 0.02405 0.01925 -0.01257
Br13 -0.00079 0.00117 -0.00232
Br14 -0.00059 -0.00034 -0.00027
Br15 0.00292 -0.00032 0.00038
Br16 0.00312 0.00182 -0.00100
Br17 0.00039 0.00005 0.00072
Br18 0.00090 -0.00116 0.00037
Br19 -0.00334 0.00056 -0.00122
Br20 0.00019 -0.00145 -0.00074
Br21 0.00051 -0.00117 0.00112
Br22 0.00239 -0.00015 -0.00049
Sm1 0.00089 0.00014 0.00022
Sm2 -0.00229 -0.00086 0.00575
Sm3 -0.00313 0.00258 0.00360
Sm4 0.00188 -0.00171 0.00158
Sm5 -0.09367 -0.01675 -0.00944
Sm6 0.00115 0.00168 -0.00213
Sm7 -0.01901 0.00862 -0.00880
Sm8 -0.00004 -0.00266 0.00666
Au1 0.03888 0.02950 0.07485
Au2 -0.01371 0.02482 -0.00118
Au3 -0.01933 -0.03403 -0.06280
Au4 0.01334 -0.02394 0.00513
Au5 0.02272 -0.00484 0.00361
Au6 -0.01146 0.00363 -0.00527

Sm5 moved by -0.01493 -0.00143 0.00010
Br1 -0.00085 0.00117 0.00000
Br2 -0.00037 -0.00017 -0.00042
Br3 -0.01002 -0.00228 -0.00509
Br4 0.00662 -0.00376 0.00201
Br5 -0.00242 0.00088 0.00069
Br6 -0.01619 0.01445 -0.00749
Br7 -0.01827 -0.01689 -0.01249
Br8 -0.00553 0.00037 0.00239
Br9 -0.01428 0.00836 0.00469
Br10 0.00717 0.00288 0.00758
Br11 0.00485 -0.00011 0.00046
Br12 -0.03078 -0.01724 0.01201
Br13 -0.00086 0.00105 -0.00219
Br14 -0.00485 0.00051 0.00038
Br15 0.00377 -0.00094 0.00188
Br16 0.00332 0.00186 -0.00075
Br17 0.00012 0.00019 0.00118
Br18 0.00052 -0.00121 0.00036
Br19 -0.00337 0.00069 -0.00104
Br20 -0.00670 -0.00223 0.00253
Br21 0.00115 -0.00105 0.00338
Br22 0.00305 -0.00001 0.00041
Sm1 0.00071 0.00033 -0.00074
Sm2 0.00073 0.00041 -0.00527
Sm3 -0.00059 0.00098 -0.00513
Sm4 0.00187 -0.00188 -0.00004
Sm5 0.09392 0.01996 0.00857
Sm6 -0.00158 -0.00478 0.00337
Sm7 0.01844 -0.00942 -0.00388
Sm8 0.00064 0.00354 0.00611
Au1 -0.00273 0.04514 0.05360
Au2 -0.01617 0.02116 -0.00700
Au3 -0.01616 -0.04112 -0.06514
Au4 0.01659 -0.02205 0.00301
Au5 -0.00633 -0.00195 0.00562
Au6 -0.00541 0.00314 -0.00360

Sm5 moved by 0.00108 0.01496 0.00009
Br1 -0.00072 0.00132 0.00043
Br2 -0.00045 0.00007 -0.00102
Br3 -0.00198 0.01628 0.00800
Br4 0.00804 -0.00479 0.00173
Br5 -0.00241 -0.00136 0.00028
Br6 -0.01614 0.02179 -0.00609
Br7 0.02242 0.01473 0.00360
Br8 -0.00570 0.00267 0.00397
Br9 -0.01104 0.00994 0.00485
Br10 0.00581 0.00281 0.00634
Br11 0.00382 -0.00155 -0.00043
Br12 0.01639 0.01781 -0.01079
Br13 -0.00087 0.00118 -0.00203
Br14 -0.00282 -0.00280 0.00019
Br15 0.00276 0.00153 0.00158
Br16 0.00334 0.00181 -0.00063
Br17 0.00031 -0.00029 0.00120
Br18 0.00048 -0.00082 0.00091
Br19 -0.00344 0.00059 -0.00103
Br20 -0.00290 0.00224 0.00112
Br21 0.00146 -0.00318 0.00207
Br22 0.00279 0.00008 0.00038
Sm1 0.00094 0.00066 -0.00148
Sm2 -0.00136 -0.00111 0.00552
Sm3 -0.00103 0.00261 -0.00837
Sm4 0.00186 -0.00220 0.00012
Sm5 -0.01233 -0.13033 0.00566
Sm6 0.00283 0.00084 -0.00186
Sm7 0.00180 0.04208 -0.00382
Sm8 -0.00350 -0.00091 0.00951
Au1 0.00561 0.04027 0.05682
Au2 -0.01297 0.02329 -0.00047
Au3 -0.01637 -0.04105 -0.06420
Au4 0.01281 -0.02202 0.00259
Au5 0.01273 -0.00355 0.00262
Au6 -0.01017 0.01133 -0.01729

Sm5 moved by -0.00108 -0.01496 -0.00009
Br1 -0.00072 0.00105 -0.00115
Br2 -0.00006 -0.00030 -0.00087
Br3 -0.01060 -0.01094 -0.01226
Br4 0.00459 -0.00015 0.00318
Br5 -0.00229 0.00203 0.00024
Br6 0.01988 -0.02151 0.00520
Br7 -0.01233 -0.01688 -0.00950
Br8 -0.00530 -0.00134 0.00150
Br9 0.00092 -0.01332 -0.01659
Br10 0.00485 -0.00019 0.00505
Br11 0.00407 0.00083 0.00051
Br12 -0.02315 -0.01620 0.01034
Br13 -0.00079 0.00104 -0.00247
Br14 -0.00261 0.00296 -0.00009
Br15 0.00394 -0.00278 0.00071
Br16 0.00310 0.00186 -0.00111
Br17 0.00019 0.00052 0.00071
Br18 0.00094 -0.00155 -0.00018
Br19 -0.00327 0.00066 -0.00123
Br20 -0.00360 -0.00590 0.00058
Br21 0.00019 0.00096 0.00244
Br22 0.00266 -0.00025 -0.00045
Sm1 0.00066 -0.00018 0.00096
Sm2 -0.00019 0.00068 -0.00505
Sm3 -0.00268 0.00092 0.00676
Sm4 0.00190 -0.00139 0.00141
Sm5 0.01282 0.13284 -0.00674
Sm6 -0.00332 -0.00386 0.00301
Sm7 -0.00232 -0.04281 -0.00873
Sm8 0.00401 0.00175 0.00327
Au1 0.03007 0.03485 0.07128
Au2 -0.01694 0.02268 -0.00768
Au3 -0.01913 -0.03414 -0.06380
Au4 0.01708 -0.02400 0.00553
Au5 0.00409 -0.00319 0.00638
Au6 -0.00667 -0.00477 0.00883

Sm5 moved by -0.00129 -0.00014 0.01494
Br1 -0.00020 0.00037 -0.00387
Br2 0.00046 0.00067 -0.00447
Br3 -0.00333 0.01775 0.02287
Br4 0.00623 -0.00277 0.00491
Br5 -0.00240 0.00111 -0.00310
Br6 0.00958 -0.00431 0.00934
Br7 0.01297 0.00394 0.00948
Br8 -0.00568 0.00055 0.00053
Br9 -0.00979 0.00301 0.00481
Br10 0.00578 0.00118 0.00488
Br11 0.00461 0.00018 -0.00009
Br12 -0.01374 -0.00552 0.01163
Br13 -0.00031 0.00104 -0.00371
Br14 -0.00242 0.00043 0.00070
Br15 0.00245 -0.00049 0.00061
Br16 0.00251 0.00192 -0.00387
Br17 0.00083 0.00015 -0.00161
Br18 0.00070 -0.00127 -0.00297
Br19 -0.00288 0.00067 -0.00257
Br20 -0.01127 -0.00173 0.01499
Br21 0.00002 -0.00077 0.00301
Br22 0.00198 -0.00008 -0.00264
Sm1 0.00030 0.00027 0.00744
Sm2 0.00460 0.00779 0.00473
Sm3 0.00271 -0.00713 0.00437
Sm4 0.00179 -0.00184 0.00823
Sm5 -0.00196 0.01089 -0.10268
Sm6 -0.00284 -0.00410 0.00913
Sm7 -0.00017 -0.00181 -0.02952
Sm8 -0.00323 0.00189 0.01206
Au1 0.02673 0.03237 0.06142
Au2 -0.01583 0.02357 -0.00787
Au3 -0.01600 -0.03709 -0.06171
Au4 0.01795 -0.02346 0.00684
Au5 -0.00351 -0.00316 0.00715
Au6 -0.00664 -0.01425 0.02157

Sm5 moved by 0.00129 0.00014 -0.01494
Br1 -0.00124 0.00200 0.00316
Br2 -0.00096 -0.00091 0.00259
Br3 -0.00924 -0.01184 -0.02647
Br4 0.00640 -0.00212 0.00002
Br5 -0.00230 -0.00042 0.00362
Br6 -0.00492 0.00362 -0.00979
Br7 -0.00206 -0.00535 -0.01491
Br8 -0.00533 0.00079 0.00503
Br9 -0.00067 -0.00586 -0.01620
Br10 0.00489 0.00144 0.00652
Br11 0.00329 -0.00089 0.00020
Br12 0.00596 0.00636 -0.01163
Br13 -0.00135 0.00118 -0.00079
Br14 -0.00302 -0.00026 -0.00065
Br15 0.00428 -0.00076 0.00164
Br16 0.00393 0.00175 0.00212
Br17 -0.00033 0.00009 0.00352
Br18 0.00074 -0.00110 0.00370
Br19 -0.00383 0.00058 0.00032
Br20 0.00496 -0.00196 -0.01495
Br21 0.00166 -0.00145 0.00147
Br22 0.00346 -0.00009 0.00257
Sm1 0.00130 0.00021 -0.00799
Sm2 -0.00627 -0.00836 -0.00422
Sm3 -0.00653 0.01083 -0.00591
Sm4 0.00196 -0.00175 -0.00671
Sm5 0.00261 -0.00765 0.10046
Sm6 0.00235 0.00106 -0.00791
Sm7 -0.00037 0.00095 0.01661
Sm8 0.00376 -0.00105 0.00072
Au1 0.00874 0.04273 0.06638
Au2 -0.01409 0.02241 -0.00034
Au3 -0.01949 -0.03808 -0.06626
Au4 0.01200 -0.02253 0.00130
Au5 0.01989 -0.00362 0.00207
Au6 -0.01021 0.02007 -0.02929

Sm7 moved by 0.01493 0.00143 -0.00010
Br1 -0.00058 0.00125 -0.00093
Br2 -0.00010 -0.00018 -0.00147
Br3 -0.00343 0.00186 -0.00330
Br4 0.02558 -0.00102 -0.00405
Br5 -0.00200 0.00021 0.00093
Br6 0.01878 0.00438 0.00403
Br7 0.01905 -0.00613 0.00367
Br8 -0.00526 0.00049 0.00251
Br9 0.01529 0.00780 -0.02227
Br10 0.00416 0.00083 0.00520
Br11 0.00044 -0.00110 0.00024
Br12 0.01641 -0.01219 -0.01199
Br13 -0.00079 0.00105 -0.00235
Br14 -0.00111 0.00043 -0.00173
Br15 0.00272 -0.00088 -0.00010
Br16 0.00298 0.00170 -0.00099
Br17 0.00033 0.00013 0.00072
Br18 0.00086 -0.00124 0.00006
Br19 -0.00333 0.00068 -0.00120
Br20 -0.00052 -0.00265 0.00089
Br21 0.00021 -0.00071 0.00156
Br22 0.00245 -0.00007 -0.00061
Sm1 0.00086 0.00009 0.00065
Sm2 -0.00157 0.00001 0.00401
Sm3 -0.00286 0.00169 0.00490
Sm4 0.00202 -0.00167 0.00153
Sm5 -0.01831 0.00896 -0.00197
Sm6 -0.00052 -0.00535 -0.00282
Sm7 -0.10215 -0.01394 -0.00697
Sm8 0.00404 0.00467 0.00389
Au1 0.02269 0.04040 0.06656
Au2 -0.01380 0.02057 -0.00359
Au3 -0.01815 -0.03490 -0.06425
Au4 0.03644 -0.01929 0.02670
Au5 0.00899 -0.00577 0.00403
Au6 -0.00979 0.00989 -0.00146

Sm7 moved by -0.01493 -0.00143 0.00010
Br1 -0.00086 0.00113 0.00021
Br2 -0.00041 -0.00006 -0.00043
Br3 -0.00920 0.00297 -0.00157
Br4 -0.01396 -0.00374 0.00981
Br5 -0.00271 0.00047 -0.00046
Br6 -0.01477 -0.00569 -0.00496
Br7 -0.00829 0.00521 -0.00938
Br8 -0.00577 0.00084 0.00302
Br9 -0.02512 -0.00961 0.01013
Br10 0.00650 0.00177 0.00618
Br11 0.00748 0.00041 -0.00009
Br12 -0.02396 0.01221 0.01157
Br13 -0.00087 0.00117 -0.00216
Br14 -0.00439 -0.00027 0.00171
Br15 0.00400 -0.00036 0.00236
Br16 0.00346 0.00197 -0.00076
Br17 0.00017 0.00011 0.00117
Br18 0.00057 -0.00113 0.00067
Br19 -0.00338 0.00057 -0.00105
Br20 -0.00591 -0.00102 0.00090
Br21 0.00144 -0.00152 0.00296
Br22 0.00299 -0.00009 0.00054
Sm1 0.00074 0.00039 -0.00118
Sm2 -0.00001 -0.00053 -0.00350
Sm3 -0.00087 0.00193 -0.00650
Sm4 0.00174 -0.00192 0.00002
Sm5 0.01882 -0.00590 0.00087
Sm6 0.00007 0.00236 0.00408
Sm7 0.10175 0.01291 -0.00609
Sm8 -0.00347 -0.00390 0.00889
Au1 0.01280 0.03482 0.06147
Au2 -0.01612 0.02539 -0.00457
Au3 -0.01731 -0.04025 -0.06378
Au4 -0.00593 -0.02647 -0.01757
Au5 0.00783 -0.00102 0.00485
Au6 -0.00706 -0.00314 -0.00735

Sm7 moved by 0.00108 0.01496 0.00009
Br1 -0.00073 0.00129 -0.00085
Br2 -0.00010 -0.00011 -0.00097
Br3 -0.00763 0.01290 -0.00966
Br4 0.00582 0.00064 0.00270
Br5 -0.00230 0.00134 0.00054
Br6 0.01286 0.00848 0.00236
Br7 -0.00498 0.01079 -0.00843
Br8 -0.00521 -0.00138 0.00068
Br9 0.00747 0.00893 -0.01941
Br10 0.00503 0.00047 0.00550
Br11 0.00369 -0.00014 -0.00004
Br12 -0.01841 0.01842 0.01313
Br13 -0.00085 0.00100 -0.00241
Br14 -0.00277 0.00238 -0.00025
Br15 0.00392 -0.00264 0.00078
Br16 0.00310 0.00181 -0.00099
Br17 0.00013 0.00042 0.00082
Br18 0.00093 -0.00151 -0.00002
Br19 -0.00329 0.00068 -0.00116
Br20 -0.00334 -0.00440 0.00071
Br21 0.00008 0.00069 0.00250
Br22 0.00275 -0.00028 -0.00029
Sm1 0.00069 -0.00005 0.00077
Sm2 -0.00030 0.00034 -0.00418
Sm3 -0.00230 0.00108 0.00498
Sm4 0.00191 -0.00159 0.00109
Sm5 0.00386 0.04383 -0.00145
Sm6 -0.00326 -0.00294 0.00159
Sm7 -0.01040 -0.11304 -0.00410
Sm8 0.00480 0.00009 0.00339
Au1 0.02100 0.03933 0.06784
Au2 -0.01655 0.02220 -0.00704
Au3 -0.01859 -0.03508 -0.06392
Au4 0.02350 -0.02315 0.01130
Au5 0.00724 -0.00266 0.00534
Au6 -0.00778 0.01187 -0.00082

Sm7 moved by -0.00108 -0.01496 -0.00009
Br1 -0.00070 0.00109 0.00013
Br2 -0.00040 -0.00013 -0.00092
Br3 -0.00500 -0.00886 0.00545
Br4 0.00677 -0.00547 0.00232
Br5 -0.00239 -0.00067 -0.00005
Br6 -0.00875 -0.00964 -0.00319
Br7 0.01547 -0.01145 0.00256
Br8 -0.00581 0.00271 0.00481
Br9 -0.01747 -0.01101 0.00747
Br10 0.00563 0.00213 0.00588
Br11 0.00426 -0.00056 0.00022
Br12 0.01134 -0.01864 -0.01376
Br13 -0.00080 0.00122 -0.00210
Br14 -0.00271 -0.00222 0.00028
Br15 0.00279 0.00140 0.00147
Br16 0.00335 0.00186 -0.00076
Br17 0.00037 -0.00018 0.00108
Br18 0.00050 -0.00086 0.00075
Br19 -0.00343 0.00058 -0.00110
Br20 -0.00309 0.00073 0.00106
Br21 0.00157 -0.00292 0.00202
Br22 0.00269 0.00011 0.00022
Sm1 0.00091 0.00053 -0.00129
Sm2 -0.00128 -0.00084 0.00468
Sm3 -0.00144 0.00253 -0.00657
Sm4 0.00185 -0.00200 0.00045
Sm5 -0.00338 -0.04088 0.00018
Sm6 0.00272 -0.00020 -0.00039
Sm7 0.00955 0.11287 -0.00796
Sm8 -0.00433 0.00082 0.00938
Au1 0.01447 0.03582 0.06019
Au2 -0.01339 0.02379 -0.00112
Au3 -0.01687 -0.04007 -0.06410
Au4 0.00645 -0.02281 -0.00310
Au5 0.00955 -0.00404 0.00352
Au6 -0.00897 -0.00472 -0.00775

Sm7 moved by -0.00129 -0.00014 0.01494
Br1 -0.00011 0.00171 -0.00327
Br2 0.00031 -0.00080 -0.00393
Br3 -0.00775 -0.00899 0.01342
Br4 -0.01014 -0.00381 0.01208
Br5 -0.00322 -0.00006 -0.00182
Br6 0.00692 -0.00143 0.00775
Br7 0.01153 -0.00373 0.00798
Br8 -0.00566 0.00089 -0.00037
Br9 -0.01583 -0.00671 0.01088
Br10 0.00649 0.00251 0.00621
Br11 0.00497 -0.00024 -0.00085
Br12 -0.01469 0.00887 0.01330
Br13 -0.00043 0.00110 -0.00348
Br14 -0.00835 0.00070 -0.00617
Br15 0.00307 -0.00062 0.00101
Br16 0.00260 0.00190 -0.00358
Br17 0.00035 0.00015 -0.00201
Br18 0.00130 -0.00125 -0.00195
Br19 -0.00297 0.00059 -0.00242
Br20 -0.00317 -0.00177 0.00135
Br21 0.00041 -0.00096 0.00160
Br22 0.00215 -0.00006 -0.00217
Sm1 0.00059 0.00033 0.00633
Sm2 0.00188 -0.00594 0.00476
Sm3 0.00147 0.00694 0.00388
Sm4 0.00135 -0.00189 0.00740
Sm5 -0.00104 0.00366 -0.02379
Sm6 -0.00021 0.00189 0.00661
Sm7 0.00705 0.00336 -0.09030
Sm8 -0.00225 -0.00284 0.01442
Au1 0.01841 0.03840 0.05704
Au2 -0.01532 0.02160 -0.00723
Au3 -0.01662 -0.03904 -0.06293
Au4 0.03750 -0.02075 0.03023
Au5 0.00796 -0.00383 0.00426
Au6 -0.00855 0.01013 0.00575

Sm7 moved by 0.00129 0.00014 -0.01494
Br1 -0.00132 0.00065 0.00255
Br2 -0.00081 0.00057 0.00204
Br3 -0.00491 0.01318 -0.01780
Br4 0.02197 -0.00099 -0.00668
Br5 -0.00147 0.00073 0.00232
Br6 -0.00233 0.00064 -0.00838
Br7 -0.00069 0.00262 -0.01358
Br8 -0.00537 0.00044 0.00590
Br9 0.00562 0.00451 -0.02251
Br10 0.00417 0.00010 0.00516
Br11 0.00297 -0.00044 0.00103
Br12 0.00706 -0.00855 -0.01344
Br13 -0.00123 0.00112 -0.00103
Br14 0.00300 -0.00054 0.00604
Br15 0.00365 -0.00063 0.00121
Br16 0.00385 0.00177 0.00183
Br17 0.00016 0.00008 0.00392
Br18 0.00014 -0.00113 0.00267
Br19 -0.00374 0.00066 0.00016
Br20 -0.00327 -0.00191 0.00038
Br21 0.00126 -0.00126 0.00290
Br22 0.00329 -0.00011 0.00209
Sm1 0.00100 0.00015 -0.00686
Sm2 -0.00354 0.00557 -0.00422
Sm3 -0.00530 -0.00344 -0.00540
Sm4 0.00241 -0.00170 -0.00586
Sm5 0.00151 -0.00060 0.02251
Sm6 -0.00029 -0.00493 -0.00538
Sm7 -0.00812 -0.00423 0.07631
Sm8 0.00276 0.00366 -0.00166
Au1 0.01704 0.03674 0.07093
Au2 -0.01462 0.02440 -0.00096
Au3 -0.01885 -0.03612 -0.06507
Au4 -0.00662 -0.02503 -0.02139
Au5 0.00885 -0.00291 0.00459
Au6 -0.00822 -0.00309 -0.01432

Au1 moved by 0.01493 0.00143 -0.00010
Br1 -0.00070 0.00122 -0.00042
Br2 -0.00024 -0.00016 -0.00098
Br3 -0.00458 0.00124 -0.00301
Br4 0.01094 -0.00470 0.00238
Br5 -0.00269 0.00040 0.00007
Br6 0.00278 -0.00288 0.00019
Br7 0.00610 -0.00052 -0.00371
Br8 -0.00528 0.00041 0.00236
Br9 0.00161 0.01369 0.02328
Br10 0.00332 0.00188 0.00761
Br11 0.00432 0.00023 -0.00016
Br12 -0.00470 -0.00080 -0.00018
Br13 -0.00093 0.00112 -0.00228
Br14 -0.00307 -0.00009 -0.00002
Br15 0.00332 -0.00066 0.00125
Br16 0.00316 0.00191 -0.00119
Br17 0.00033 0.00013 0.00077
Br18 0.00073 -0.00121 0.00029
Br19 -0.00335 0.00063 -0.00117
Br20 -0.00332 -0.00196 0.00142
Br21 0.00134 -0.00123 0.00223
Br22 0.00270 -0.00022 -0.00012
Sm1 0.00086 0.00027 0.00010
Sm2 -0.00086 -0.00068 0.00000
Sm3 -0.00195 0.00228 -0.00106
Sm4 0.00189 -0.00185 0.00098
Sm5 0.02122 -0.01167 0.00940
Sm6 -0.00158 -0.00039 0.00229
Sm7 0.00466 0.00261 -0.00516
Sm8 0.00018 -0.00022 0.00733
Au1 -0.04472 0.01319 0.02071
Au2 -0.01626 0.02586 -0.00412
Au3 -0.01312 -0.02720 -0.03971
Au4 0.01353 -0.00545 -0.00431
Au5 0.00808 -0.00676 0.00060
Au6 0.01630 0.00157 -0.01565

Au1 moved by -0.01493 -0.00143 0.00010
Br1 -0.00073 0.00115 -0.00031
Br2 -0.00026 -0.00008 -0.00092
Br3 -0.00803 0.00371 -0.00191
Br4 0.00184 -0.00032 0.00259
Br5 -0.00200 0.00028 0.00042
Br6 0.00189 0.00223 -0.00069
Br7 0.00492 -0.00082 -0.00180
Br8 -0.00573 0.00091 0.00314
Br9 -0.01226 -0.01660 -0.03530
Br10 0.00737 0.00071 0.00380
Br11 0.00358 -0.00092 0.00026
Br12 -0.00320 0.00150 0.00008
Br13 -0.00072 0.00110 -0.00223
Br14 -0.00240 0.00024 0.00007
Br15 0.00339 -0.00060 0.00101
Br16 0.00328 0.00176 -0.00056
Br17 0.00017 0.00011 0.00113
Br18 0.00070 -0.00116 0.00043
Br19 -0.00336 0.00062 -0.00109
Br20 -0.00314 -0.00171 0.00032
Br21 0.00030 -0.00098 0.00228
Br22 0.00274 0.00005 0.00004
Sm1 0.00074 0.00021 -0.00061
Sm2 -0.00073 0.00020 0.00051
Sm3 -0.00179 0.00132 -0.00048
Sm4 0.00187 -0.00174 0.00058
Sm5 -0.02147 0.01533 -0.01108
Sm6 0.00111 -0.00265 -0.00106
Sm7 -0.00517 -0.00347 -0.00769
Sm8 0.00038 0.00102 0.00543
Au1 0.08287 0.06236 0.10773
Au2 -0.01367 0.02011 -0.00405
Au3 -0.02301 -0.04812 -0.08873
Au4 0.01645 -0.04073 0.01264
Au5 0.00876 -0.00002 0.00835
Au6 -0.03470 0.00498 0.00769

Au1 moved by 0.00108 0.01496 0.00009
Br1 -0.00064 0.00117 -0.00076
Br2 -0.00015 -0.00011 -0.00140
Br3 -0.00833 0.00382 -0.00140
Br4 0.00291 0.00097 0.00358
Br5 -0.00290 0.00053 0.00086
Br6 0.00204 -0.00016 -0.00003
Br7 0.00477 -0.00113 -0.00271
Br8 -0.00588 0.00059 0.00281
Br9 0.00562 0.01777 0.03185
Br10 0.00262 -0.00336 0.00388
Br11 0.00363 0.00080 -0.00033
Br12 -0.00402 0.00338 -0.00220
Br13 -0.00072 0.00107 -0.00239
Br14 -0.00285 0.00002 -0.00008
Br15 0.00330 -0.00066 0.00106
Br16 0.00308 0.00189 -0.00121
Br17 0.00039 0.00012 0.00051
Br18 0.00078 -0.00121 -0.00003
Br19 -0.00333 0.00067 -0.00123
Br20 -0.00367 -0.00145 0.00024
Br21 0.00104 -0.00117 0.00210
Br22 0.00215 -0.00033 -0.00060
Sm1 0.00081 0.00000 0.00064
Sm2 -0.00066 -0.00023 0.00100
Sm3 -0.00181 0.00173 -0.00001
Sm4 0.00193 -0.00158 0.00129
Sm5 -0.00638 0.00378 -0.00575
Sm6 0.00355 -0.00517 0.00154
Sm7 0.00271 0.00140 -0.00531
Sm8 0.00267 0.00268 0.00524
Au1 -0.00219 -0.06375 -0.03193
Au2 -0.01668 0.02769 -0.00525
Au3 -0.01103 0.01329 0.01967
Au4 0.01829 0.00301 -0.00987
Au5 0.01035 -0.00466 0.00232
Au6 -0.00142 -0.00138 -0.00611

Au1 moved by -0.00108 -0.01496 -0.00009
Br1 -0.00079 0.00120 0.00003
Br2 -0.00036 -0.00013 -0.00050
Br3 -0.00433 0.00109 -0.00352
Br4 0.00981 -0.00586 0.00137
Br5 -0.00178 0.00016 -0.00038
Br6 0.00266 -0.00054 -0.00046
Br7 0.00623 -0.00019 -0.00277
Br8 -0.00514 0.00073 0.00268
Br9 -0.01668 -0.02028 -0.04427
Br10 0.00810 0.00593 0.00762
Br11 0.00431 -0.00150 0.00046
Br12 -0.00389 -0.00263 0.00201
Br13 -0.00093 0.00115 -0.00212
Br14 -0.00262 0.00013 0.00015
Br15 0.00340 -0.00059 0.00121
Br16 0.00337 0.00178 -0.00054
Br17 0.00011 0.00012 0.00138
Br18 0.00066 -0.00117 0.00075
Br19 -0.00338 0.00058 -0.00103
Br20 -0.00277 -0.00223 0.00152
Br21 0.00062 -0.00105 0.00241
Br22 0.00329 0.00016 0.00052
Sm1 0.00078 0.00048 -0.00115
Sm2 -0.00094 -0.00027 -0.00048
Sm3 -0.00194 0.00188 -0.00154
Sm4 0.00182 -0.00201 0.00027
Sm5 0.00667 -0.00079 0.00445
Sm6 -0.00405 0.00211 -0.00032
Sm7 -0.00329 -0.00219 -0.00752
Sm8 -0.00217 -0.00185 0.00753
Au1 0.03862 0.13982 0.15723
Au2 -0.01325 0.01825 -0.00290
Au3 -0.02444 -0.08784 -0.14506
Au4 0.01105 -0.05065 0.01917
Au5 0.00657 -0.00202 0.00660
Au6 -0.01532 0.00823 -0.00281

Au1 moved by -0.00129 -0.00014 0.01494
Br1 -0.00060 0.00118 -0.00082
Br2 -0.00012 -0.00016 -0.00149
Br3 -0.00781 0.00239 -0.00197
Br4 0.00678 -0.00437 0.00327
Br5 -0.00217 0.00061 -0.00046
Br6 0.00301 -0.00136 0.00071
Br7 0.00496 -0.00020 -0.00146
Br8 -0.00589 0.00071 0.00276
Br9 0.00985 0.03043 0.06424
Br10 0.00486 0.00240 0.00337
Br11 0.00414 -0.00114 0.00047
Br12 -0.00356 -0.00246 0.00135
Br13 -0.00073 0.00112 -0.00248
Br14 -0.00424 -0.00109 -0.00122
Br15 0.00337 -0.00054 0.00105
Br16 0.00312 0.00184 -0.00131
Br17 0.00040 0.00013 0.00037
Br18 0.00082 -0.00121 -0.00012
Br19 -0.00329 0.00061 -0.00136
Br20 -0.00345 -0.00154 0.00102
Br21 0.00103 -0.00116 0.00221
Br22 0.00267 0.00001 -0.00042
Sm1 0.00072 0.00022 0.00083
Sm2 -0.00064 -0.00093 0.00133
Sm3 -0.00167 0.00248 -0.00055
Sm4 0.00175 -0.00175 0.00210
Sm5 0.00966 -0.00528 -0.00304
Sm6 0.00106 -0.00191 0.00286
Sm7 0.00147 0.00304 -0.01322
Sm8 0.00002 0.00055 0.00736
Au1 -0.01251 -0.05208 -0.16241
Au2 -0.01382 0.02258 -0.00522
Au3 0.00032 0.04420 0.08726
Au4 0.01500 -0.04089 0.01061
Au5 0.01091 -0.00165 0.00406
Au6 -0.02540 0.00523 0.00029

Au1 moved by 0.00129 0.00014 -0.01494
Br1 -0.00083 0.00119 0.00009
Br2 -0.00039 -0.00007 -0.00040
Br3 -0.00480 0.00248 -0.00299
Br4 0.00591 -0.00053 0.00167
Br5 -0.00252 0.00007 0.00095
Br6 0.00169 0.00065 -0.00121
Br7 0.00607 -0.00110 -0.00403
Br8 -0.00513 0.00062 0.00273
Br9 -0.02223 -0.03512 -0.07913
Br10 0.00592 0.00032 0.00815
Br11 0.00377 0.00043 -0.00035
Br12 -0.00435 0.00315 -0.00145
Br13 -0.00093 0.00110 -0.00203
Br14 -0.00121 0.00125 0.00129
Br15 0.00334 -0.00072 0.00121
Br16 0.00333 0.00183 -0.00044
Br17 0.00010 0.00011 0.00153
Br18 0.00061 -0.00116 0.00084
Br19 -0.00342 0.00065 -0.00090
Br20 -0.00298 -0.00213 0.00074
Br21 0.00063 -0.00105 0.00230
Br22 0.00278 -0.00017 0.00036
Sm1 0.00087 0.00027 -0.00136
Sm2 -0.00095 0.00044 -0.00082
Sm3 -0.00208 0.00112 -0.00101
Sm4 0.00200 -0.00184 -0.00055
Sm5 -0.00942 0.00844 0.00186
Sm6 -0.00159 -0.00110 -0.00160
Sm7 -0.00197 -0.00384 0.00045
Sm8 0.00049 0.00025 0.00543
Au1 0.04929 0.12439 0.28580
Au2 -0.01614 0.02339 -0.00292
Au3 -0.03457 -0.11401 -0.20764
Au4 0.01479 -0.00562 -0.00233
Au5 0.00589 -0.00513 0.00483
Au6 0.00804 0.00146 -0.00906

Au2 moved by 0.01493 0.00143 -0.00010
Br1 -0.00072 0.00120 -0.00037
Br2 -0.00022 -0.00012 -0.00093
Br3 0.00338 0.00358 -0.00244
Br4 0.00951 0.00386 0.00215
Br5 -0.00128 0.00256 0.00018
Br6 0.00247 0.00054 -0.00164
Br7 0.00526 -0.00065 -0.00297
Br8 -0.00544 -0.00076 0.00235
Br9 -0.00575 -0.00131 -0.00606
Br10 0.00392 0.00135 0.00260
Br11 0.00336 0.00009 0.00003
Br12 -0.00111 0.00135 0.00680
Br13 -0.00077 0.00109 -0.00227
Br14 -0.00289 0.00017 -0.00009
Br15 0.00345 -0.00063 0.00113
Br16 0.00310 0.00192 -0.00101
Br17 0.00024 0.00016 0.00096
Br18 0.00074 -0.00122 0.00036
Br19 -0.00334 0.00067 -0.00107
Br20 -0.00326 -0.00178 0.00105
Br21 0.00081 -0.00112 0.00230
Br22 0.00297 -0.00010 0.00062
Sm1 0.00071 0.00044 -0.00017
Sm2 -0.00080 -0.00027 0.00016
Sm3 -0.00186 0.00185 -0.00100
Sm4 0.00177 -0.00198 0.00071
Sm5 0.00147 0.00341 -0.00126
Sm6 -0.00173 -0.00346 0.00338
Sm7 0.00086 -0.00211 -0.00676
Sm8 0.02147 0.00727 0.03084
Au1 0.01685 0.03644 0.06502
Au2 -0.10668 0.08069 -0.01756
Au3 -0.01803 -0.03137 -0.06558
Au4 0.03673 -0.06639 -0.00441
Au5 0.04382 -0.04100 -0.00010
Au6 -0.00902 0.00562 -0.00495

Au2 moved by -0.01493 -0.00143 0.00010
Br1 -0.00071 0.00118 -0.00035
Br2 -0.00029 -0.00011 -0.00096
Br3 -0.01618 0.00128 -0.00245
Br4 0.00312 -0.00858 0.00275
Br5 -0.00343 -0.00190 0.00033
Br6 0.00221 -0.00122 0.00111
Br7 0.00575 -0.00067 -0.00252
Br8 -0.00557 0.00209 0.00314
Br9 -0.00490 -0.00130 -0.00530
Br10 0.00676 0.00127 0.00880
Br11 0.00454 -0.00076 0.00006
Br12 -0.00691 -0.00068 -0.00717
Br13 -0.00089 0.00113 -0.00224
Br14 -0.00255 0.00000 0.00017
Br15 0.00326 -0.00062 0.00113
Br16 0.00334 0.00176 -0.00075
Br17 0.00026 0.00008 0.00094
Br18 0.00069 -0.00115 0.00037
Br19 -0.00337 0.00058 -0.00119
Br20 -0.00319 -0.00189 0.00070
Br21 0.00085 -0.00111 0.00221
Br22 0.00248 -0.00007 -0.00068
Sm1 0.00089 0.00004 -0.00035
Sm2 -0.00080 -0.00021 0.00035
Sm3 -0.00189 0.00174 -0.00056
Sm4 0.00198 -0.00162 0.00082
Sm5 -0.00093 -0.00040 0.00007
Sm6 0.00131 0.00041 -0.00214
Sm7 -0.00130 0.00130 -0.00600
Sm8 -0.02031 -0.00631 -0.01704
Au1 0.01864 0.03884 0.06294
Au2 0.07533 -0.03408 0.00823
Au3 -0.01737 -0.04397 -0.06239
Au4 -0.00712 0.02164 0.01289
Au5 -0.02593 0.03243 0.00899
Au6 -0.00778 0.00088 -0.00393

Au2 moved by 0.00108 0.01496 0.00009
Br1 -0.00076 0.00120 -0.00020
Br2 -0.00029 -0.00011 -0.00079
Br3 -0.00248 0.00285 -0.00281
Br4 0.01449 0.00687 0.00088
Br5 -0.00266 -0.00009 0.00025
Br6 0.00206 0.00008 -0.00017
Br7 0.00561 -0.00079 -0.00177
Br8 -0.00502 -0.00047 0.00269
Br9 -0.00552 -0.00199 -0.00529
Br10 0.00431 0.00169 0.00218
Br11 0.00350 0.00211 0.00163
Br12 -0.00379 0.00111 0.00080
Br13 -0.00082 0.00111 -0.00218
Br14 -0.00290 0.00013 0.00011
Br15 0.00339 -0.00063 0.00123
Br16 0.00331 0.00184 -0.00069
Br17 0.00020 0.00013 0.00111
Br18 0.00069 -0.00119 0.00051
Br19 -0.00340 0.00057 -0.00102
Br20 -0.00319 -0.00176 0.00109
Br21 0.00081 -0.00109 0.00235
Br22 0.00284 -0.00004 0.00035
Sm1 0.00080 0.00026 -0.00062
Sm2 -0.00070 -0.00029 -0.00024
Sm3 -0.00183 0.00182 -0.00132
Sm4 0.00186 -0.00182 0.00047
Sm5 0.00217 0.00184 0.00007
Sm6 -0.00135 -0.00061 0.00028
Sm7 -0.00254 -0.00115 -0.00803
Sm8 0.00561 0.00049 0.01078
Au1 0.02008 0.04201 0.06389
Au2 0.05183 -0.13778 -0.01228
Au3 -0.00320 -0.01243 -0.07953
Au4 -0.03652 0.05608 0.02371
Au5 -0.04006 0.03920 0.00373
Au6 -0.00652 0.00084 -0.00120

Au2 moved by -0.00108 -0.01496 -0.00009
Br1 -0.00067 0.00118 -0.00053
Br2 -0.00022 -0.00012 -0.00112
Br3 -0.01010 0.00208 -0.00211
Br4 -0.00169 -0.01161 0.00406
Br5 -0.00206 0.00071 0.00025
Br6 0.00261 -0.00076 -0.00031
Br7 0.00540 -0.00054 -0.00375
Br8 -0.00600 0.00181 0.00281
Br9 -0.00514 -0.00061 -0.00610
Br10 0.00637 0.00098 0.00925
Br11 0.00446 -0.00284 -0.00150
Br12 -0.00417 -0.00037 -0.00094
Br13 -0.00083 0.00111 -0.00233
Br14 -0.00255 0.00003 -0.00004
Br15 0.00332 -0.00062 0.00102
Br16 0.00313 0.00183 -0.00106
Br17 0.00030 0.00010 0.00078
Br18 0.00074 -0.00118 0.00021
Br19 -0.00331 0.00068 -0.00125
Br20 -0.00326 -0.00191 0.00065
Br21 0.00085 -0.00113 0.00215
Br22 0.00259 -0.00013 -0.00044
Sm1 0.00079 0.00022 0.00011
Sm2 -0.00089 -0.00019 0.00078
Sm3 -0.00193 0.00177 -0.00023
Sm4 0.00189 -0.00177 0.00108
Sm5 -0.00166 0.00119 -0.00126
Sm6 0.00094 -0.00243 0.00092
Sm7 0.00199 0.00036 -0.00473
Sm8 -0.00495 0.00033 0.00209
Au1 0.01536 0.03317 0.06405
Au2 -0.08056 0.18322 0.00145
Au3 -0.03307 -0.06449 -0.04734
Au4 0.06315 -0.09786 -0.01417
Au5 0.05951 -0.04801 0.00527
Au6 -0.01036 0.00579 -0.00774

Au2 moved by -0.00129 -0.00014 0.01494
Br1 -0.00074 0.00120 -0.00035
Br2 -0.00027 -0.00013 -0.00089
Br3 -0.00763 0.00164 -0.00403
Br4 0.00686 -0.00158 0.00071
Br5 -0.00170 0.00244 0.00067
Br6 0.00154 -0.00126 0.00184
Br7 0.00529 -0.00042 -0.00197
Br8 -0.00499 -0.00068 0.00239
Br9 -0.00491 -0.00132 -0.00491
Br10 0.00549 -0.00173 0.01259
Br11 0.00468 0.00309 0.00221
Br12 -0.00355 0.00112 0.00885
Br13 -0.00086 0.00108 -0.00227
Br14 -0.00294 0.00041 0.00014
Br15 0.00351 -0.00069 0.00111
Br16 0.00329 0.00190 -0.00101
Br17 0.00022 0.00012 0.00098
Br18 0.00074 -0.00119 0.00036
Br19 -0.00336 0.00067 -0.00102
Br20 -0.00343 -0.00217 0.00088
Br21 0.00078 -0.00105 0.00233
Br22 0.00266 -0.00019 -0.00002
Sm1 0.00079 0.00021 -0.00015
Sm2 -0.00072 -0.00004 -0.00030
Sm3 -0.00182 0.00157 -0.00081
Sm4 0.00193 -0.00176 0.00059
Sm5 0.00270 0.00477 -0.00404
Sm6 0.00115 -0.00295 0.00322
Sm7 0.00040 -0.00325 -0.00943
Sm8 0.02071 0.00538 0.03236
Au1 0.01789 0.03653 0.06275
Au2 -0.02009 0.01256 -0.05341
Au3 -0.02490 -0.05243 -0.05810
Au4 0.00258 0.00044 0.00842
Au5 0.00497 -0.00536 0.00440
Au6 -0.00629 0.00305 -0.00410

Au2 moved by 0.00129 0.00014 -0.01494
Br1 -0.00070 0.00118 -0.00037
Br2 -0.00023 -0.00011 -0.00100
Br3 -0.00489 0.00327 -0.00094
Br4 0.00574 -0.00330 0.00420
Br5 -0.00299 -0.00174 -0.00015
Br6 0.00318 0.00060 -0.00238
Br7 0.00573 -0.00090 -0.00352
Br8 -0.00601 0.00198 0.00312
Br9 -0.00574 -0.00128 -0.00646
Br10 0.00518 0.00428 -0.00100
Br11 0.00322 -0.00373 -0.00208
Br12 -0.00454 -0.00043 -0.00932
Br13 -0.00080 0.00114 -0.00224
Br14 -0.00250 -0.00024 -0.00006
Br15 0.00320 -0.00056 0.00115
Br16 0.00315 0.00178 -0.00074
Br17 0.00029 0.00011 0.00092
Br18 0.00069 -0.00118 0.00037
Br19 -0.00335 0.00058 -0.00123
Br20 -0.00301 -0.00150 0.00087
Br21 0.00088 -0.00118 0.00218
Br22 0.00278 0.00001 -0.00004
Sm1 0.00081 0.00027 -0.00038
Sm2 -0.00088 -0.00045 0.00081
Sm3 -0.00193 0.00202 -0.00075
Sm4 0.00182 -0.00183 0.00093
Sm5 -0.00221 -0.00177 0.00287
Sm6 -0.00157 -0.00013 -0.00203
Sm7 -0.00093 0.00244 -0.00330
Sm8 -0.01927 -0.00434 -0.01895
Au1 0.01760 0.03867 0.06523
Au2 -0.01033 0.03347 0.04468
Au3 -0.01073 -0.02327 -0.06985
Au4 0.02730 -0.04630 -0.00031
Au5 0.01162 -0.00106 0.00459
Au6 -0.01055 0.00349 -0.00483

Au5 moved by 0.01493 0.00143 -0.00010
Br1 -0.00076 0.00118 -0.00036
Br2 -0.00024 -0.00010 -0.00094
Br3 0.00042 0.00951 -0.00262
Br4 0.00557 -0.00093 0.00248
Br5 -0.00259 0.00098 0.00026
Br6 0.00237 -0.00036 -0.00020
Br7 0.00492 -0.00051 -0.00162
Br8 -0.00496 0.00055 0.00467
Br9 -0.00544 -0.00143 -0.00570
Br10 0.00641 0.00071 0.00438
Br11 0.00438 0.00005 0.00033
Br12 -0.00376 0.00092 0.00090
Br13 -0.00079 0.00112 -0.00229
Br14 -0.00284 0.00017 -0.00001
Br15 0.00338 -0.00068 0.00112
Br16 0.00313 0.00175 -0.00139
Br17 0.00025 0.00017 0.00095
Br18 0.00070 -0.00124 0.00034
Br19 -0.00338 0.00061 -0.00111
Br20 -0.00339 -0.00183 0.00062
Br21 0.00089 -0.00101 0.00236
Br22 0.00286 -0.00004 0.00015
Sm1 0.00087 0.00039 -0.00038
Sm2 -0.00063 -0.00010 -0.00012
Sm3 -0.00177 0.00168 -0.00079
Sm4 0.00191 -0.00197 0.00079
Sm5 0.01444 0.00494 -0.01130
Sm6 -0.00319 -0.00224 0.00032
Sm7 0.00020 -0.00153 -0.00686
Sm8 -0.00064 0.00190 0.00674
Au1 0.01692 0.03935 0.06655
Au2 0.02059 -0.02413 -0.00487
Au3 0.00634 -0.03292 -0.07787
Au4 0.01440 -0.02130 0.00613
Au5 -0.12626 0.05580 0.01455
Au6 0.04970 -0.02944 0.00477

Au5 moved by -0.01493 -0.00143 0.00010
Br1 -0.00068 0.00119 -0.00037
Br2 -0.00026 -0.00013 -0.00097
Br3 -0.01291 -0.00446 -0.00229
Br4 0.00707 -0.00383 0.00246
Br5 -0.00213 -0.00030 0.00024
Br6 0.00233 -0.00030 -0.00031
Br7 0.00614 -0.00084 -0.00390
Br8 -0.00607 0.00078 0.00082
Br9 -0.00523 -0.00118 -0.00567
Br10 0.00428 0.00191 0.00704
Br11 0.00355 -0.00074 -0.00022
Br12 -0.00414 -0.00020 -0.00101
Br13 -0.00087 0.00110 -0.00222
Br14 -0.00260 -0.00001 0.00007
Br15 0.00333 -0.00057 0.00113
Br16 0.00331 0.00192 -0.00038
Br17 0.00026 0.00006 0.00094
Br18 0.00073 -0.00113 0.00038
Br19 -0.00333 0.00065 -0.00115
Br20 -0.00305 -0.00184 0.00112
Br21 0.00077 -0.00121 0.00214
Br22 0.00258 -0.00013 -0.00022
Sm1 0.00073 0.00009 -0.00011
Sm2 -0.00096 -0.00038 0.00067
Sm3 -0.00198 0.00191 -0.00073
Sm4 0.00184 -0.00163 0.00077
Sm5 -0.01356 -0.00179 0.00958
Sm6 0.00267 -0.00088 0.00089
Sm7 -0.00073 0.00072 -0.00594
Sm8 0.00116 -0.00096 0.00607
Au1 0.01851 0.03571 0.06131
Au2 -0.05137 0.07205 -0.00317
Au3 -0.04339 -0.04251 -0.04912
Au4 0.01547 -0.02467 0.00199
Au5 0.14170 -0.06229 -0.00704
Au6 -0.06318 0.03388 -0.01281

Au5 moved by 0.00108 0.01496 0.00009
Br1 -0.00067 0.00116 -0.00067
Br2 -0.00017 -0.00010 -0.00126
Br3 0.00018 0.00628 -0.00129
Br4 0.00616 0.00495 0.00366
Br5 -0.00198 0.00149 0.00004
Br6 0.00278 0.00097 -0.00177
Br7 0.00549 0.00011 0.00012
Br8 -0.00584 0.00021 0.00325
Br9 -0.00522 -0.00168 -0.00616
Br10 0.00543 0.00127 0.00496
Br11 0.00388 0.00032 0.00087
Br12 -0.00287 0.00036 0.00049
Br13 -0.00075 0.00113 -0.00237
Br14 -0.00264 -0.00009 -0.00031
Br15 0.00336 -0.00053 0.00097
Br16 0.00294 0.00170 -0.00206
Br17 0.00034 0.00014 0.00064
Br18 0.00077 -0.00123 0.00004
Br19 -0.00336 0.00062 -0.00122
Br20 -0.00322 -0.00164 0.00051
Br21 0.00086 -0.00119 0.00207
Br22 0.00276 0.00004 -0.00021
Sm1 0.00090 0.00046 0.00020
Sm2 -0.00086 -0.00024 0.00160
Sm3 -0.00190 0.00185 -0.00012
Sm4 0.00195 -0.00202 0.00151
Sm5 -0.00013 0.00169 -0.00126
Sm6 -0.00109 0.00642 -0.01603
Sm7 -0.00266 0.00039 -0.00706
Sm8 0.00605 0.00851 0.01386
Au1 0.01443 0.03662 0.06562
Au2 -0.05464 0.06691 -0.00943
Au3 -0.01723 -0.04191 -0.06330
Au4 0.01747 -0.02540 0.00424
Au5 0.06697 -0.08977 0.01715
Au6 -0.03753 0.02220 -0.00729

Au5 moved by -0.00108 -0.01496 -0.00009
Br1 -0.00076 0.00121 -0.00005
Br2 -0.00034 -0.00014 -0.00063
Br3 -0.01260 -0.00135 -0.00362
Br4 0.00645 -0.01006 0.00121
Br5 -0.00271 -0.00081 0.00047
Br6 0.00191 -0.00165 0.00125
Br7 0.00553 -0.00140 -0.00566
Br8 -0.00519 0.00111 0.00223
Br9 -0.00546 -0.00092 -0.00523
Br10 0.00522 0.00131 0.00640
Br11 0.00401 -0.00102 -0.00079
Br12 -0.00507 0.00034 -0.00061
Br13 -0.00090 0.00108 -0.00214
Br14 -0.00280 0.00026 0.00040
Br15 0.00335 -0.00072 0.00130
Br16 0.00351 0.00198 0.00033
Br17 0.00016 0.00009 0.00126
Br18 0.00066 -0.00114 0.00069
Br19 -0.00335 0.00064 -0.00104
Br20 -0.00323 -0.00203 0.00125
Br21 0.00080 -0.00104 0.00244
Br22 0.00268 -0.00021 0.00015
Sm1 0.00069 0.00002 -0.00073
Sm2 -0.00073 -0.00024 -0.00111
Sm3 -0.00185 0.00174 -0.00145
Sm4 0.00180 -0.00157 0.00002
Sm5 0.00072 0.00138 0.00000
Sm6 0.00062 -0.00960 0.01775
Sm7 0.00219 -0.00119 -0.00567
Sm8 -0.00543 -0.00729 -0.00062
Au1 0.02108 0.03856 0.06238
Au2 0.02225 -0.01874 0.00122
Au3 -0.01818 -0.03321 -0.06473
Au4 0.01233 -0.02041 0.00396
Au5 -0.04865 0.08062 -0.00901
Au6 0.02129 -0.01560 -0.00160

Au5 moved by -0.00129 -0.00014 0.01494
Br1 -0.00083 0.00119 0.00025
Br2 -0.00042 -0.00011 -0.00042
Br3 -0.00617 0.00341 -0.00592
Br4 0.00644 -0.00245 0.00004
Br5 -0.00101 -0.00014 0.00006
Br6 0.00208 -0.00262 0.00200
Br7 0.00675 0.00253 0.00328
Br8 -0.00335 0.00130 0.00705
Br9 -0.00571 -0.00064 -0.00647
Br10 0.00307 0.00179 0.00925
Br11 0.00165 -0.00083 -0.00071
Br12 -0.00459 -0.00161 -0.00035
Br13 -0.00094 0.00129 -0.00192
Br14 -0.00260 -0.00030 0.00029
Br15 0.00330 -0.00053 0.00125
Br16 0.00352 0.00195 0.00054
Br17 0.00011 0.00010 0.00150
Br18 0.00059 -0.00114 0.00097
Br19 -0.00339 0.00048 -0.00082
Br20 -0.00276 -0.00162 0.00183
Br21 0.00078 -0.00121 0.00250
Br22 0.00273 -0.00009 0.00021
Sm1 0.00097 0.00006 -0.00195
Sm2 -0.00075 -0.00037 -0.00034
Sm3 -0.00185 0.00193 -0.00241
Sm4 0.00194 -0.00158 -0.00031
Sm5 -0.00159 -0.00056 0.00261
Sm6 0.00060 -0.01515 0.02656
Sm7 -0.00080 0.00061 -0.00655
Sm8 0.00307 0.00365 0.01680
Au1 0.01412 0.03559 0.06302
Au2 -0.02246 0.02657 -0.00452
Au3 -0.03168 -0.03885 -0.05906
Au4 0.01413 -0.01978 0.00423
Au5 0.02929 0.00456 -0.04728
Au6 -0.00427 0.00260 -0.00518

Au5 moved by 0.00129 0.00014 -0.01494
Br1 -0.00060 0.00118 -0.00096
Br2 -0.00008 -0.00012 -0.00146
Br3 -0.00650 0.00145 0.00098
Br4 0.00621 -0.00232 0.00484
Br5 -0.00366 0.00080 0.00045
Br6 0.00262 0.00199 -0.00254
Br7 0.00426 -0.00397 -0.00893
Br8 -0.00761 0.00004 -0.00147
Br9 -0.00495 -0.00199 -0.00490
Br10 0.00754 0.00085 0.00228
Br11 0.00620 0.00013 0.00080
Br12 -0.00333 0.00236 0.00024
Br13 -0.00072 0.00093 -0.00258
Br14 -0.00284 0.00048 -0.00020
Br15 0.00341 -0.00072 0.00101
Br16 0.00293 0.00172 -0.00227
Br17 0.00039 0.00014 0.00041
Br18 0.00084 -0.00123 -0.00023
Br19 -0.00332 0.00077 -0.00143
Br20 -0.00369 -0.00205 -0.00008
Br21 0.00088 -0.00101 0.00201
Br22 0.00271 -0.00008 -0.00028
Sm1 0.00063 0.00042 0.00142
Sm2 -0.00085 -0.00011 0.00080
Sm3 -0.00191 0.00166 0.00085
Sm4 0.00181 -0.00200 0.00183
Sm5 0.00246 0.00370 -0.00411
Sm6 -0.00110 0.01123 -0.02421
Sm7 0.00029 -0.00148 -0.00623
Sm8 -0.00250 -0.00248 -0.00371
Au1 0.02139 0.03962 0.06492
Au2 -0.00728 0.01921 -0.00369
Au3 -0.00426 -0.03634 -0.06887
Au4 0.01570 -0.02613 0.00394
Au5 -0.01228 -0.01079 0.05502
Au6 -0.01280 0.00415 -0.00363
```

### The stretched cell

Its vectors, as rows in Å, are:

```
 7.9014   0.8749  -0.0518
 0.7455   8.1506   0.0499
-1.4942  -0.1808  16.7730
```

It returned this stress in GPa, positive in tension:

```
 0.1508   0.0023  -0.0026
 0.0023   0.1704   0.0145
-0.0026   0.0145   0.1644
```

So its pressure is -0.1647 GPa from the relaxed cell's 0.0028, at a volume +1.19% from it. The largest force left on an atom is 77.3 meV/Å. Its displaced cells returned these forces in eV/Å, with the shifts in Å:

```
at rest
Br1 -0.00071 0.00130 -0.00053
Br2 -0.00025 0.00001 -0.00106
Br3 -0.00615 0.00160 -0.00216
Br4 0.00615 -0.00160 0.00216
Br5 -0.00158 0.00068 0.00029
Br6 0.00158 -0.00068 -0.00029
Br7 0.00437 -0.00106 -0.00277
Br8 -0.00437 0.00106 0.00277
Br9 -0.00402 -0.00016 -0.00659
Br10 0.00402 0.00016 0.00659
Br11 0.00314 -0.00116 0.00021
Br12 -0.00314 0.00116 -0.00021
Br13 -0.00066 0.00237 -0.00171
Br14 -0.00196 0.00063 0.00015
Br15 0.00255 -0.00156 0.00121
Br16 0.00251 0.00135 -0.00093
Br17 0.00025 -0.00001 0.00106
Br18 0.00071 -0.00130 0.00053
Br19 -0.00255 0.00156 -0.00121
Br20 -0.00251 -0.00135 0.00093
Br21 0.00066 -0.00237 0.00171
Br22 0.00196 -0.00063 -0.00015
Sm1 0.00080 0.00009 -0.00025
Sm2 -0.00080 -0.00009 0.00025
Sm3 -0.00194 0.00197 -0.00090
Sm4 0.00194 -0.00197 0.00090
Sm5 0.00033 0.00093 0.00004
Sm6 -0.00033 -0.00093 -0.00004
Sm7 -0.00034 -0.00040 -0.00615
Sm8 0.00034 0.00040 0.00615
Au1 0.02354 0.04275 0.05989
Au2 -0.01817 0.02331 0.00086
Au3 -0.02354 -0.04275 -0.05989
Au4 0.01817 -0.02331 -0.00086
Au5 0.00346 -0.00424 0.00273
Au6 -0.00346 0.00424 -0.00273

Br1 moved by 0.01491 0.00165 -0.00010
Br1 -0.05143 -0.00394 0.00846
Br2 -0.00100 0.00163 -0.00065
Br3 -0.00611 0.00161 -0.00237
Br4 0.00622 -0.00155 0.00193
Br5 -0.00177 0.00068 0.00023
Br6 0.00147 -0.00057 -0.00056
Br7 0.00405 -0.00107 -0.00368
Br8 -0.00461 0.00106 0.00222
Br9 -0.00408 -0.00022 -0.00688
Br10 0.00394 -0.00001 0.00647
Br11 0.00337 -0.00113 -0.00007
Br12 -0.00318 0.00118 -0.00043
Br13 -0.00107 0.00309 -0.00181
Br14 -0.00227 0.00266 -0.00248
Br15 0.00281 -0.00296 0.00131
Br16 0.00328 0.00096 0.00230
Br17 0.01183 0.00977 0.00233
Br18 0.00736 -0.01032 0.00155
Br19 0.00232 0.00039 -0.01678
Br20 -0.00381 -0.00152 0.00063
Br21 0.00270 -0.00171 0.00282
Br22 0.00092 0.00028 -0.00046
Sm1 0.00705 -0.00387 0.00158
Sm2 0.01183 -0.00026 -0.00427
Sm3 -0.00011 0.00145 0.00085
Sm4 0.00958 0.00426 0.00611
Sm5 0.00048 0.00093 0.00046
Sm6 -0.00010 -0.00116 -0.00007
Sm7 -0.00018 -0.00042 -0.00547
Sm8 0.00049 0.00057 0.00675
Au1 0.02355 0.04283 0.05999
Au2 -0.01816 0.02327 0.00084
Au3 -0.02353 -0.04269 -0.05980
Au4 0.01820 -0.02333 -0.00082
Au5 0.00341 -0.00419 0.00262
Au6 -0.00348 0.00429 -0.00285

Br1 moved by -0.01491 -0.00165 0.00010
Br1 0.05119 0.00670 -0.00995
Br2 0.00050 -0.00159 -0.00149
Br3 -0.00619 0.00159 -0.00195
Br4 0.00608 -0.00165 0.00241
Br5 -0.00139 0.00067 0.00035
Br6 0.00169 -0.00078 -0.00001
Br7 0.00469 -0.00105 -0.00184
Br8 -0.00412 0.00107 0.00333
Br9 -0.00396 -0.00010 -0.00631
Br10 0.00410 0.00034 0.00672
Br11 0.00290 -0.00119 0.00050
Br12 -0.00309 0.00114 0.00001
Br13 -0.00027 0.00165 -0.00161
Br14 -0.00163 -0.00141 0.00278
Br15 0.00230 -0.00015 0.00110
Br16 0.00173 0.00175 -0.00417
Br17 -0.01171 -0.01009 -0.00026
Br18 -0.00606 0.00792 -0.00051
Br19 -0.00745 0.00271 0.01413
Br20 -0.00120 -0.00120 0.00120
Br21 -0.00133 -0.00305 0.00062
Br22 0.00302 -0.00153 0.00017
Sm1 -0.00540 0.00399 -0.00195
Sm2 -0.01425 0.00014 0.00539
Sm3 -0.00381 0.00248 -0.00264
Sm4 -0.00563 -0.00825 -0.00429
Sm5 0.00017 0.00093 -0.00040
Sm6 -0.00056 -0.00069 -0.00003
Sm7 -0.00051 -0.00037 -0.00685
Sm8 0.00019 0.00023 0.00554
Au1 0.02353 0.04268 0.05978
Au2 -0.01818 0.02335 0.00088
Au3 -0.02355 -0.04282 -0.05998
Au4 0.01814 -0.02328 -0.00089
Au5 0.00350 -0.00429 0.00285
Au6 -0.00342 0.00419 -0.00261

Br1 moved by 0.00137 0.01494 0.00009
Br1 -0.00462 -0.05039 -0.00017
Br2 0.00042 0.00761 -0.00111
Br3 -0.00616 0.00168 -0.00212
Br4 0.00618 -0.00162 0.00224
Br5 -0.00139 0.00057 0.00133
Br6 0.00161 -0.00016 -0.00031
Br7 0.00433 -0.00122 -0.00283
Br8 -0.00450 0.00095 0.00162
Br9 -0.00399 -0.00021 -0.00659
Br10 0.00403 0.00015 0.00673
Br11 0.00315 -0.00114 0.00013
Br12 -0.00312 0.00134 -0.00020
Br13 -0.00061 0.00566 -0.00171
Br14 0.00052 0.00455 -0.00562
Br15 0.00267 -0.00206 0.00137
Br16 0.00241 -0.00054 -0.00083
Br17 0.01046 0.00600 0.00115
Br18 -0.00876 0.00655 0.00051
Br19 -0.00286 -0.00298 -0.00126
Br20 -0.00411 0.00245 0.00693
Br21 0.00016 -0.00292 0.00137
Br22 0.00237 0.00368 -0.00013
Sm1 0.00003 0.01021 -0.00912
Sm2 -0.00029 0.00678 0.00030
Sm3 -0.00222 -0.00175 -0.00095
Sm4 0.00432 0.00661 0.00957
Sm5 0.00032 0.00107 -0.00075
Sm6 -0.00031 -0.00058 -0.00013
Sm7 -0.00028 -0.00031 -0.00557
Sm8 0.00032 0.00006 0.00613
Au1 0.02357 0.04275 0.05990
Au2 -0.01816 0.02331 0.00087
Au3 -0.02355 -0.04277 -0.05991
Au4 0.01815 -0.02330 -0.00087
Au5 0.00345 -0.00426 0.00273
Au6 -0.00351 0.00421 -0.00270

Br1 moved by -0.00137 -0.01494 -0.00009
Br1 0.00390 0.05291 0.00038
Br2 -0.00095 -0.00757 -0.00101
Br3 -0.00614 0.00152 -0.00222
Br4 0.00612 -0.00158 0.00208
Br5 -0.00177 0.00079 -0.00079
Br6 0.00154 -0.00119 -0.00027
Br7 0.00440 -0.00091 -0.00272
Br8 -0.00423 0.00116 0.00388
Br9 -0.00405 -0.00012 -0.00660
Br10 0.00401 0.00018 0.00645
Br11 0.00312 -0.00118 0.00028
Br12 -0.00315 0.00098 -0.00023
Br13 -0.00070 -0.00093 -0.00171
Br14 -0.00447 -0.00331 0.00604
Br15 0.00244 -0.00110 0.00105
Br16 0.00261 0.00325 -0.00098
Br17 -0.01016 -0.00606 0.00096
Br18 0.01000 -0.00909 0.00054
Br19 -0.00227 0.00611 -0.00111
Br20 -0.00094 -0.00513 -0.00496
Br21 0.00117 -0.00179 0.00205
Br22 0.00153 -0.00493 -0.00017
Sm1 0.00154 -0.00943 0.00787
Sm2 -0.00137 -0.00695 0.00023
Sm3 -0.00166 0.00568 -0.00088
Sm4 -0.00055 -0.01113 -0.00854
Sm5 0.00034 0.00078 0.00086
Sm6 -0.00033 -0.00128 0.00005
Sm7 -0.00040 -0.00048 -0.00672
Sm8 0.00038 0.00073 0.00620
Au1 0.02351 0.04277 0.05987
Au2 -0.01818 0.02330 0.00085
Au3 -0.02353 -0.04274 -0.05986
Au4 0.01820 -0.02331 -0.00085
Au5 0.00346 -0.00422 0.00273
Au6 -0.00340 0.00428 -0.00277

Br1 moved by -0.00133 -0.00016 0.01494
Br1 0.01277 0.00120 -0.08004
Br2 0.00022 -0.00002 -0.00427
Br3 -0.00632 0.00161 -0.00127
Br4 0.00594 -0.00159 0.00312
Br5 -0.00125 0.00055 0.00158
Br6 0.00143 -0.00079 0.00132
Br7 0.00465 -0.00100 -0.00118
Br8 -0.00409 0.00116 0.00429
Br9 -0.00381 0.00005 -0.00592
Br10 0.00427 0.00030 0.00760
Br11 0.00310 -0.00087 0.00122
Br12 -0.00278 0.00124 0.00065
Br13 -0.00247 0.00258 -0.00207
Br14 -0.00510 -0.00640 0.00776
Br15 0.00212 0.00021 0.00101
Br16 0.00539 0.00111 0.00457
Br17 0.00059 -0.00086 -0.00198
Br18 0.00119 -0.00062 -0.00263
Br19 -0.01354 0.00230 0.01762
Br20 -0.00425 0.00536 0.00904
Br21 0.00123 -0.00445 0.00187
Br22 0.00485 -0.00089 0.00017
Sm1 -0.00054 -0.00781 0.02113
Sm2 -0.00213 -0.00009 0.00405
Sm3 -0.00190 0.00245 0.00202
Sm4 0.00202 0.00582 0.02245
Sm5 -0.00016 0.00176 -0.00355
Sm6 -0.00046 -0.00032 -0.00335
Sm7 -0.00089 -0.00079 -0.00918
Sm8 0.00002 0.00003 0.00378
Au1 0.02352 0.04233 0.05944
Au2 -0.01823 0.02345 0.00085
Au3 -0.02357 -0.04317 -0.06034
Au4 0.01812 -0.02318 -0.00089
Au5 0.00349 -0.00456 0.00330
Au6 -0.00344 0.00391 -0.00216

Br1 moved by 0.00133 0.00016 -0.01494
Br1 -0.01391 0.00134 0.08067
Br2 -0.00071 0.00005 0.00216
Br3 -0.00598 0.00158 -0.00305
Br4 0.00635 -0.00161 0.00121
Br5 -0.00190 0.00080 -0.00099
Br6 0.00172 -0.00056 -0.00188
Br7 0.00408 -0.00112 -0.00435
Br8 -0.00463 0.00096 0.00126
Br9 -0.00423 -0.00038 -0.00727
Br10 0.00377 0.00003 0.00559
Br11 0.00317 -0.00145 -0.00079
Br12 -0.00348 0.00108 -0.00106
Br13 0.00117 0.00216 -0.00134
Br14 0.00108 0.00744 -0.00725
Br15 0.00298 -0.00331 0.00140
Br16 -0.00043 0.00160 -0.00652
Br17 0.00001 0.00089 0.00407
Br18 0.00032 -0.00205 0.00366
Br19 0.00883 0.00080 -0.02064
Br20 -0.00083 -0.00785 -0.00697
Br21 0.00010 -0.00033 0.00154
Br22 -0.00097 -0.00036 -0.00046
Sm1 0.00209 0.00892 -0.02253
Sm2 0.00015 -0.00005 -0.00325
Sm3 -0.00197 0.00148 -0.00373
Sm4 0.00168 -0.01063 -0.02153
Sm5 0.00081 0.00011 0.00361
Sm6 -0.00021 -0.00153 0.00326
Sm7 0.00020 -0.00001 -0.00314
Sm8 0.00066 0.00077 0.00852
Au1 0.02356 0.04318 0.06033
Au2 -0.01811 0.02316 0.00086
Au3 -0.02351 -0.04234 -0.05943
Au4 0.01823 -0.02343 -0.00083
Au5 0.00342 -0.00392 0.00216
Au6 -0.00347 0.00457 -0.00330

Br2 moved by 0.01491 0.00165 -0.00010
Br1 -0.00146 0.00289 -0.00010
Br2 -0.05198 -0.00555 0.00880
Br3 -0.00613 0.00160 -0.00243
Br4 0.00616 -0.00160 0.00190
Br5 -0.00185 0.00072 -0.00019
Br6 0.00123 -0.00062 -0.00110
Br7 0.00429 -0.00100 -0.00310
Br8 -0.00448 0.00102 0.00272
Br9 -0.00410 -0.00019 -0.00690
Br10 0.00421 0.00014 0.00613
Br11 0.00310 -0.00131 0.00017
Br12 -0.00318 0.00114 -0.00041
Br13 0.00510 0.00108 -0.01867
Br14 -0.00351 0.00033 -0.00026
Br15 0.00429 -0.00080 0.00210
Br16 0.00156 0.00216 -0.00127
Br17 0.00650 -0.00869 0.00219
Br18 0.01230 0.00843 0.00187
Br19 -0.00295 0.00232 -0.00130
Br20 -0.00277 0.00061 -0.00202
Br21 0.00094 -0.00387 0.00187
Br22 0.00287 -0.00124 0.00362
Sm1 0.00882 0.00642 0.00529
Sm2 0.00104 -0.00072 0.00198
Sm3 0.01102 0.00215 -0.00557
Sm4 0.00829 -0.00561 0.00274
Sm5 0.00049 0.00074 0.00085
Sm6 -0.00017 -0.00093 0.00056
Sm7 -0.00019 -0.00026 -0.00567
Sm8 0.00046 0.00030 0.00626
Au1 0.02353 0.04287 0.06001
Au2 -0.01813 0.02327 0.00085
Au3 -0.02348 -0.04262 -0.05974
Au4 0.01817 -0.02335 -0.00089
Au5 0.00346 -0.00415 0.00258
Au6 -0.00347 0.00433 -0.00287

Br2 moved by -0.01491 -0.00165 0.00010
Br1 0.00003 -0.00029 -0.00097
Br2 0.05266 0.00574 -0.01131
Br3 -0.00617 0.00160 -0.00189
Br4 0.00613 -0.00160 0.00244
Br5 -0.00130 0.00063 0.00077
Br6 0.00193 -0.00073 0.00055
Br7 0.00444 -0.00112 -0.00243
Br8 -0.00425 0.00111 0.00282
Br9 -0.00394 -0.00013 -0.00629
Br10 0.00384 0.00019 0.00706
Br11 0.00317 -0.00101 0.00026
Br12 -0.00309 0.00119 -0.00001
Br13 -0.00643 0.00363 0.01498
Br14 -0.00039 0.00091 0.00052
Br15 0.00086 -0.00235 0.00034
Br16 0.00347 0.00056 -0.00057
Br17 -0.00612 0.00884 -0.00010
Br18 -0.01125 -0.01131 -0.00087
Br19 -0.00217 0.00081 -0.00111
Br20 -0.00223 -0.00333 0.00388
Br21 0.00038 -0.00085 0.00154
Br22 0.00103 -0.00001 -0.00394
Sm1 -0.00716 -0.00632 -0.00579
Sm2 -0.00266 0.00056 -0.00147
Sm3 -0.01575 0.00185 0.00440
Sm4 -0.00434 0.00164 -0.00082
Sm5 0.00016 0.00112 -0.00078
Sm6 -0.00049 -0.00092 -0.00066
Sm7 -0.00050 -0.00054 -0.00665
Sm8 0.00022 0.00049 0.00603
Au1 0.02355 0.04264 0.05976
Au2 -0.01821 0.02334 0.00087
Au3 -0.02361 -0.04289 -0.06004
Au4 0.01817 -0.02326 -0.00083
Au5 0.00345 -0.00433 0.00289
Au6 -0.00344 0.00415 -0.00259

Br2 moved by 0.00137 0.01494 0.00009
Br1 -0.00002 0.00888 -0.00040
Br2 -0.00458 -0.05167 -0.00146
Br3 -0.00613 0.00149 -0.00223
Br4 0.00612 -0.00156 0.00209
Br5 -0.00178 0.00061 -0.00081
Br6 0.00157 -0.00084 -0.00030
Br7 0.00442 -0.00052 -0.00269
Br8 -0.00427 0.00093 0.00398
Br9 -0.00405 0.00000 -0.00660
Br10 0.00402 0.00022 0.00645
Br11 0.00314 -0.00114 0.00029
Br12 -0.00315 0.00106 -0.00022
Br13 -0.00090 -0.00247 -0.00189
Br14 -0.00392 0.00529 0.00692
Br15 0.00216 -0.00207 0.00090
Br16 0.00268 0.00477 -0.00088
Br17 -0.00890 0.00777 0.00106
Br18 0.01099 0.00471 0.00065
Br19 -0.00241 0.00488 -0.00119
Br20 -0.00014 0.00238 -0.00559
Br21 0.00081 -0.00289 0.00186
Br22 0.00171 -0.00305 -0.00020
Sm1 0.00404 0.00974 0.00844
Sm2 -0.00096 -0.00379 0.00029
Sm3 -0.00153 0.00888 -0.00092
Sm4 0.00103 0.00820 -0.00778
Sm5 0.00038 0.00108 0.00090
Sm6 -0.00035 -0.00134 0.00002
Sm7 -0.00040 -0.00037 -0.00679
Sm8 0.00036 0.00072 0.00619
Au1 0.02350 0.04277 0.05984
Au2 -0.01817 0.02331 0.00085
Au3 -0.02353 -0.04275 -0.05987
Au4 0.01820 -0.02331 -0.00085
Au5 0.00347 -0.00422 0.00272
Au6 -0.00341 0.00426 -0.00276

Br2 moved by -0.00137 -0.01494 -0.00009
Br1 -0.00144 -0.00630 -0.00066
Br2 0.00478 0.05164 0.00058
Br3 -0.00616 0.00171 -0.00211
Br4 0.00618 -0.00164 0.00224
Br5 -0.00138 0.00074 0.00135
Br6 0.00157 -0.00051 -0.00029
Br7 0.00431 -0.00161 -0.00286
Br8 -0.00447 0.00119 0.00151
Br9 -0.00399 -0.00033 -0.00660
Br10 0.00402 0.00011 0.00673
Br11 0.00313 -0.00119 0.00013
Br12 -0.00312 0.00126 -0.00021
Br13 -0.00045 0.00721 -0.00147
Br14 -0.00003 -0.00401 -0.00648
Br15 0.00295 -0.00103 0.00151
Br16 0.00232 -0.00206 -0.00097
Br17 0.00922 -0.00774 0.00105
Br18 -0.00976 -0.00733 0.00040
Br19 -0.00269 -0.00175 -0.00122
Br20 -0.00491 -0.00511 0.00757
Br21 0.00052 -0.00188 0.00156
Br22 0.00221 0.00180 -0.00005
Sm1 -0.00258 -0.01015 -0.00972
Sm2 -0.00061 0.00361 0.00018
Sm3 -0.00243 -0.00494 -0.00084
Sm4 0.00285 -0.01153 0.00883
Sm5 0.00027 0.00076 -0.00079
Sm6 -0.00030 -0.00052 -0.00008
Sm7 -0.00029 -0.00042 -0.00549
Sm8 0.00034 0.00008 0.00612
Au1 0.02358 0.04274 0.05994
Au2 -0.01817 0.02330 0.00087
Au3 -0.02355 -0.04276 -0.05991
Au4 0.01814 -0.02331 -0.00087
Au5 0.00344 -0.00426 0.00274
Au6 -0.00351 0.00422 -0.00271

Br2 moved by -0.00133 -0.00016 0.01494
Br1 -0.00023 0.00108 -0.00374
Br2 0.01424 -0.00085 -0.08482
Br3 -0.00632 0.00164 -0.00124
Br4 0.00599 -0.00164 0.00307
Br5 -0.00122 0.00060 0.00157
Br6 0.00194 -0.00075 0.00104
Br7 0.00415 -0.00092 -0.00092
Br8 -0.00416 0.00109 0.00428
Br9 -0.00365 0.00009 -0.00544
Br10 0.00406 0.00066 0.00798
Br11 0.00337 -0.00127 0.00102
Br12 -0.00291 0.00124 0.00036
Br13 -0.01279 0.00321 0.01809
Br14 -0.00403 0.00876 0.00879
Br15 0.00301 -0.00346 0.00135
Br16 0.00492 0.00111 -0.00039
Br17 0.00087 0.00064 -0.00189
Br18 0.00097 -0.00216 -0.00252
Br19 -0.00437 0.00171 -0.00156
Br20 -0.00559 -0.00826 0.00995
Br21 0.00019 -0.00044 0.00147
Br22 0.00547 -0.00090 0.00600
Sm1 0.00152 0.00825 0.02180
Sm2 -0.00080 0.00005 0.00305
Sm3 -0.00361 0.00137 0.00302
Sm4 0.00082 -0.00979 0.02207
Sm5 -0.00027 0.00095 -0.00365
Sm6 -0.00066 -0.00065 -0.00268
Sm7 -0.00088 -0.00038 -0.00920
Sm8 0.00008 0.00034 0.00319
Au1 0.02356 0.04226 0.05936
Au2 -0.01821 0.02345 0.00090
Au3 -0.02368 -0.04321 -0.06048
Au4 0.01814 -0.02316 -0.00084
Au5 0.00350 -0.00457 0.00323
Au6 -0.00342 0.00392 -0.00222

Br2 moved by 0.00133 0.00016 -0.01494
Br1 -0.00118 0.00151 0.00269
Br2 -0.01445 0.00084 0.08443
Br3 -0.00597 0.00156 -0.00308
Br4 0.00631 -0.00156 0.00126
Br5 -0.00193 0.00075 -0.00098
Br6 0.00122 -0.00060 -0.00161
Br7 0.00457 -0.00120 -0.00460
Br8 -0.00457 0.00104 0.00127
Br9 -0.00439 -0.00042 -0.00774
Br10 0.00398 -0.00033 0.00521
Br11 0.00290 -0.00105 -0.00060
Br12 -0.00336 0.00108 -0.00078
Br13 0.01190 0.00150 -0.02213
Br14 0.00004 -0.00726 -0.00826
Br15 0.00210 0.00030 0.00107
Br16 0.00007 0.00160 -0.00146
Br17 -0.00029 -0.00074 0.00399
Br18 0.00054 -0.00037 0.00355
Br19 -0.00072 0.00142 -0.00085
Br20 0.00046 0.00533 -0.00784
Br21 0.00113 -0.00427 0.00194
Br22 -0.00162 -0.00035 -0.00642
Sm1 -0.00014 -0.00897 -0.02322
Sm2 -0.00078 -0.00024 -0.00246
Sm3 -0.00066 0.00260 -0.00452
Sm4 0.00304 0.00679 -0.02118
Sm5 0.00092 0.00089 0.00371
Sm6 -0.00001 -0.00120 0.00259
Sm7 0.00019 -0.00041 -0.00312
Sm8 0.00060 0.00046 0.00910
Au1 0.02353 0.04325 0.06041
Au2 -0.01814 0.02316 0.00082
Au3 -0.02341 -0.04230 -0.05929
Au4 0.01820 -0.02345 -0.00088
Au5 0.00341 -0.00391 0.00223
Au6 -0.00349 0.00456 -0.00325

Br3 moved by 0.01491 0.00165 -0.00010
Br1 -0.00067 0.00129 -0.00069
Br2 -0.00023 0.00002 -0.00123
Br3 -0.06909 -0.00786 0.01248
Br4 0.01503 -0.01153 0.00227
Br5 -0.00230 0.00003 0.00046
Br6 0.00277 -0.00135 0.00395
Br7 0.00363 -0.00076 -0.00238
Br8 -0.00431 0.00251 0.00144
Br9 -0.00437 0.00055 -0.00637
Br10 0.00520 0.00195 0.00711
Br11 0.00373 -0.00324 0.00059
Br12 0.00155 0.00241 -0.00899
Br13 -0.00062 0.00235 -0.00177
Br14 -0.00209 0.00064 0.00005
Br15 0.00284 -0.00152 0.00109
Br16 0.00247 0.00141 -0.00105
Br17 0.00027 -0.00004 0.00089
Br18 0.00079 -0.00128 0.00033
Br19 -0.00252 0.00159 -0.00132
Br20 -0.00259 -0.00128 0.00065
Br21 0.00069 -0.00251 0.00176
Br22 0.00184 -0.00065 -0.00038
Sm1 0.00078 0.00010 0.00018
Sm2 -0.00077 0.00010 0.00052
Sm3 -0.00182 0.00177 -0.00111
Sm4 0.00194 -0.00195 0.00116
Sm5 0.00421 0.00590 0.00472
Sm6 -0.00080 0.00047 -0.00007
Sm7 0.00276 -0.00065 -0.00850
Sm8 0.01895 -0.00089 -0.00588
Au1 0.02521 0.04013 0.05879
Au2 -0.01113 0.02646 -0.00037
Au3 -0.01892 -0.04632 -0.05932
Au4 0.02094 -0.01527 -0.00002
Au5 0.01018 0.00177 0.00384
Au6 -0.00355 0.00564 -0.00281

Br3 moved by -0.01491 -0.00165 0.00010
Br1 -0.00076 0.00130 -0.00036
Br2 -0.00027 0.00001 -0.00088
Br3 0.05752 0.01086 -0.01759
Br4 -0.00279 0.00850 0.00206
Br5 -0.00085 0.00132 0.00010
Br6 0.00040 0.00000 -0.00455
Br7 0.00512 -0.00136 -0.00316
Br8 -0.00441 -0.00040 0.00411
Br9 -0.00371 -0.00089 -0.00683
Br10 0.00284 -0.00164 0.00609
Br11 0.00252 0.00093 -0.00017
Br12 -0.00780 -0.00007 0.00839
Br13 -0.00071 0.00239 -0.00165
Br14 -0.00182 0.00061 0.00026
Br15 0.00227 -0.00161 0.00134
Br16 0.00254 0.00129 -0.00079
Br17 0.00023 0.00001 0.00123
Br18 0.00063 -0.00131 0.00074
Br19 -0.00259 0.00154 -0.00109
Br20 -0.00242 -0.00143 0.00123
Br21 0.00063 -0.00223 0.00167
Br22 0.00207 -0.00061 0.00010
Sm1 0.00081 0.00008 -0.00070
Sm2 -0.00083 -0.00027 -0.00004
Sm3 -0.00207 0.00216 -0.00072
Sm4 0.00195 -0.00198 0.00063
Sm5 -0.00346 -0.00411 -0.00462
Sm6 0.00012 -0.00232 0.00000
Sm7 -0.00342 -0.00008 -0.00380
Sm8 -0.01932 0.00181 0.01909
Au1 0.02187 0.04535 0.06099
Au2 -0.02502 0.02016 0.00204
Au3 -0.02801 -0.03930 -0.06040
Au4 0.01544 -0.03117 -0.00166
Au5 -0.00340 -0.01042 0.00162
Au6 -0.00334 0.00286 -0.00268

Br3 moved by 0.00137 0.01494 0.00009
Br1 -0.00071 0.00138 -0.00052
Br2 -0.00024 -0.00010 -0.00103
Br3 -0.01348 -0.06759 -0.00232
Br4 -0.00466 0.01152 0.00192
Br5 -0.00288 0.00388 0.00516
Br6 0.00099 -0.00211 -0.00130
Br7 0.00419 0.00063 -0.00246
Br8 -0.00263 0.00319 -0.00084
Br9 -0.00282 0.00214 -0.00681
Br10 0.00379 -0.00047 0.00690
Br11 0.00316 -0.00105 0.00042
Br12 -0.00266 -0.00015 -0.00190
Br13 -0.00064 0.00233 -0.00173
Br14 -0.00202 0.00073 -0.00006
Br15 0.00263 -0.00163 0.00106
Br16 0.00248 0.00170 -0.00103
Br17 0.00025 0.00002 0.00101
Br18 0.00077 -0.00132 0.00053
Br19 -0.00253 0.00171 -0.00119
Br20 -0.00228 -0.00156 0.00214
Br21 0.00075 -0.00234 0.00168
Br22 0.00195 -0.00069 -0.00010
Sm1 0.00083 0.00017 0.00014
Sm2 -0.00103 -0.00034 0.00020
Sm3 -0.00219 0.00224 -0.00062
Sm4 0.00194 -0.00190 0.00046
Sm5 0.00394 0.01322 0.01388
Sm6 0.00088 -0.00341 -0.00011
Sm7 -0.00156 0.01162 -0.01801
Sm8 0.00260 0.00370 0.00420
Au1 0.02139 0.04401 0.06016
Au2 -0.01620 0.02461 -0.00032
Au3 -0.02573 -0.03994 -0.06174
Au4 0.02375 -0.01475 0.00044
Au5 0.01010 -0.00015 0.00426
Au6 -0.00212 0.01068 -0.00247

Br3 moved by -0.00137 -0.01494 -0.00009
Br1 -0.00072 0.00121 -0.00054
Br2 -0.00026 0.00012 -0.00109
Br3 0.00142 0.07040 -0.00048
Br4 0.01667 -0.01457 0.00237
Br5 -0.00029 -0.00251 -0.00449
Br6 0.00217 0.00075 0.00077
Br7 0.00454 -0.00273 -0.00308
Br8 -0.00612 -0.00107 0.00645
Br9 -0.00520 -0.00245 -0.00639
Br10 0.00427 0.00082 0.00629
Br11 0.00311 -0.00130 0.00000
Br12 -0.00362 0.00245 0.00151
Br13 -0.00068 0.00241 -0.00169
Br14 -0.00189 0.00052 0.00035
Br15 0.00247 -0.00149 0.00135
Br16 0.00254 0.00101 -0.00083
Br17 0.00025 -0.00005 0.00111
Br18 0.00066 -0.00127 0.00053
Br19 -0.00257 0.00142 -0.00123
Br20 -0.00274 -0.00114 -0.00031
Br21 0.00058 -0.00241 0.00174
Br22 0.00196 -0.00057 -0.00020
Sm1 0.00076 0.00000 -0.00063
Sm2 -0.00056 0.00017 0.00030
Sm3 -0.00169 0.00169 -0.00118
Sm4 0.00194 -0.00203 0.00135
Sm5 -0.00332 -0.01184 -0.01461
Sm6 -0.00155 0.00154 0.00002
Sm7 0.00089 -0.01153 0.00484
Sm8 -0.00197 -0.00286 0.00808
Au1 0.02574 0.04143 0.05961
Au2 -0.02011 0.02201 0.00206
Au3 -0.02128 -0.04560 -0.05802
Au4 0.01276 -0.03172 -0.00216
Au5 -0.00339 -0.00839 0.00115
Au6 -0.00478 -0.00243 -0.00297

Br3 moved by -0.00133 -0.00016 0.01494
Br1 -0.00093 0.00136 0.00036
Br2 -0.00051 -0.00003 -0.00015
Br3 0.01463 0.00071 -0.07131
Br4 0.00553 -0.00099 -0.00088
Br5 -0.00287 0.00637 0.00736
Br6 0.00554 -0.00153 0.00692
Br7 0.00635 -0.00122 -0.00342
Br8 -0.00671 -0.00404 0.00876
Br9 -0.00667 -0.00017 -0.00735
Br10 0.00310 -0.00214 0.00658
Br11 0.00185 0.00108 0.00002
Br12 -0.01154 0.00000 0.01015
Br13 -0.00076 0.00234 -0.00142
Br14 -0.00189 0.00049 0.00051
Br15 0.00224 -0.00124 0.00182
Br16 0.00226 0.00133 0.00002
Br17 -0.00001 -0.00007 0.00195
Br18 0.00046 -0.00120 0.00148
Br19 -0.00254 0.00157 -0.00063
Br20 -0.00228 -0.00154 0.00252
Br21 0.00054 -0.00266 0.00221
Br22 0.00206 -0.00066 0.00038
Sm1 0.00093 -0.00033 -0.00285
Sm2 -0.00054 -0.00050 -0.00134
Sm3 -0.00146 0.00229 -0.00365
Sm4 0.00212 -0.00154 -0.00177
Sm5 0.00177 0.00937 0.02305
Sm6 0.00060 -0.00183 0.00256
Sm7 -0.00076 -0.00831 0.00958
Sm8 -0.00729 0.00119 0.01484
Au1 0.02275 0.04411 0.06033
Au2 -0.01885 0.02266 0.00011
Au3 -0.02421 -0.04124 -0.05909
Au4 0.01786 -0.02540 -0.00243
Au5 0.00277 -0.00369 -0.00034
Au6 -0.00356 0.00546 -0.00487

Br3 moved by 0.00133 0.00016 -0.01494
Br1 -0.00050 0.00123 -0.00141
Br2 0.00001 0.00006 -0.00197
Br3 -0.02629 0.00264 0.06845
Br4 0.00687 -0.00232 0.00519
Br5 -0.00034 -0.00483 -0.00658
Br6 -0.00249 0.00020 -0.00765
Br7 0.00235 -0.00091 -0.00210
Br8 -0.00211 0.00600 -0.00302
Br9 -0.00133 -0.00018 -0.00582
Br10 0.00494 0.00244 0.00662
Br11 0.00441 -0.00336 0.00040
Br12 0.00551 0.00235 -0.01092
Br13 -0.00056 0.00240 -0.00200
Br14 -0.00201 0.00077 -0.00020
Br15 0.00287 -0.00189 0.00059
Br16 0.00274 0.00138 -0.00188
Br17 0.00051 0.00004 0.00017
Br18 0.00096 -0.00139 -0.00042
Br19 -0.00257 0.00156 -0.00178
Br20 -0.00273 -0.00116 -0.00066
Br21 0.00078 -0.00208 0.00121
Br22 0.00185 -0.00060 -0.00068
Sm1 0.00066 0.00050 0.00234
Sm2 -0.00105 0.00033 0.00183
Sm3 -0.00244 0.00163 0.00185
Sm4 0.00177 -0.00238 0.00356
Sm5 -0.00126 -0.00850 -0.02426
Sm6 -0.00121 -0.00004 -0.00254
Sm7 0.00014 0.00830 -0.02250
Sm8 0.00735 -0.00036 -0.00211
Au1 0.02432 0.04141 0.05944
Au2 -0.01754 0.02393 0.00159
Au3 -0.02288 -0.04426 -0.06068
Au4 0.01843 -0.02127 0.00074
Au5 0.00419 -0.00474 0.00578
Au6 -0.00334 0.00309 -0.00058

Br5 moved by 0.01491 0.00165 -0.00010
Br1 -0.00092 0.00148 -0.00024
Br2 -0.00049 -0.00016 -0.00075
Br3 -0.00685 0.00070 -0.00292
Br4 0.00735 -0.00247 0.00612
Br5 -0.05983 0.00535 -0.01007
Br6 0.00161 -0.00055 -0.00009
Br7 0.00421 -0.00106 -0.00230
Br8 -0.00565 0.00212 0.00173
Br9 -0.00399 -0.00009 -0.00677
Br10 0.00485 0.00026 0.00602
Br11 0.01395 -0.00177 0.00148
Br12 -0.00260 0.00142 0.00029
Br13 -0.00025 -0.00072 0.00112
Br14 -0.00190 0.00065 0.00042
Br15 0.00256 -0.00157 0.00128
Br16 0.00309 -0.00143 -0.00426
Br17 -0.00009 0.00000 0.00137
Br18 0.00060 -0.00119 0.00035
Br19 -0.00072 0.00575 0.00309
Br20 -0.00247 -0.00133 0.00119
Br21 0.00067 -0.00236 0.00184
Br22 0.00483 0.00374 -0.00594
Sm1 0.00392 -0.00083 -0.00023
Sm2 -0.00067 -0.00024 -0.00044
Sm3 -0.00180 0.00209 -0.00151
Sm4 0.00622 -0.00161 -0.00484
Sm5 0.00035 0.00065 0.00023
Sm6 0.01636 -0.01619 0.00740
Sm7 0.00004 -0.00027 -0.00702
Sm8 0.01656 0.01011 0.01186
Au1 0.02320 0.04224 0.06009
Au2 -0.01696 0.02301 0.00200
Au3 -0.02325 -0.04299 -0.05937
Au4 0.01828 -0.02397 -0.00160
Au5 0.00318 -0.00362 0.00383
Au6 -0.00341 0.00486 -0.00335

Br5 moved by -0.01491 -0.00165 0.00010
Br1 -0.00050 0.00110 -0.00082
Br2 -0.00001 0.00020 -0.00138
Br3 -0.00544 0.00251 -0.00139
Br4 0.00494 -0.00072 -0.00180
Br5 0.05778 -0.00389 0.01117
Br6 0.00155 -0.00080 -0.00049
Br7 0.00452 -0.00106 -0.00324
Br8 -0.00308 0.00003 0.00381
Br9 -0.00406 -0.00024 -0.00643
Br10 0.00319 0.00006 0.00717
Br11 -0.00794 -0.00050 -0.00110
Br12 -0.00368 0.00089 -0.00072
Br13 -0.00109 0.00545 -0.00451
Br14 -0.00201 0.00060 -0.00012
Br15 0.00255 -0.00156 0.00113
Br16 0.00194 0.00413 0.00241
Br17 0.00059 -0.00002 0.00074
Br18 0.00082 -0.00140 0.00070
Br19 -0.00438 -0.00255 -0.00542
Br20 -0.00255 -0.00137 0.00066
Br21 0.00066 -0.00238 0.00157
Br22 -0.00097 -0.00507 0.00575
Sm1 -0.00229 0.00100 -0.00026
Sm2 -0.00093 0.00006 0.00096
Sm3 -0.00209 0.00184 -0.00027
Sm4 -0.00225 -0.00232 0.00673
Sm5 0.00030 0.00120 -0.00014
Sm6 -0.01726 0.01497 -0.00777
Sm7 -0.00071 -0.00053 -0.00528
Sm8 -0.01657 -0.01006 -0.00011
Au1 0.02388 0.04326 0.05969
Au2 -0.01939 0.02361 -0.00028
Au3 -0.02381 -0.04253 -0.06039
Au4 0.01806 -0.02266 -0.00010
Au5 0.00373 -0.00487 0.00163
Au6 -0.00351 0.00362 -0.00211

Br5 moved by 0.00137 0.01494 0.00009
Br1 -0.00071 0.00121 -0.00062
Br2 -0.00022 -0.00007 -0.00110
Br3 -0.00718 0.00475 0.00326
Br4 0.00577 -0.00305 0.00167
Br5 0.00462 -0.05561 0.00087
Br6 0.00170 -0.00058 -0.00040
Br7 0.00434 -0.00107 -0.00285
Br8 -0.00364 0.00727 0.00295
Br9 -0.00422 -0.00037 -0.00705
Br10 0.00395 0.00232 0.00652
Br11 0.00356 -0.00314 0.00018
Br12 -0.00249 0.00156 0.00061
Br13 -0.00201 0.00522 -0.00507
Br14 -0.00198 0.00063 0.00006
Br15 0.00253 -0.00157 0.00117
Br16 -0.00052 0.00577 0.00436
Br17 0.00029 -0.00018 0.00102
Br18 0.00075 -0.00078 0.00041
Br19 -0.00052 0.00418 0.00233
Br20 -0.00248 -0.00134 0.00091
Br21 0.00071 -0.00237 0.00167
Br22 0.00606 0.00391 -0.00618
Sm1 0.00060 -0.00331 -0.00032
Sm2 -0.00077 -0.00024 0.00042
Sm3 -0.00202 0.00208 -0.00070
Sm4 0.00210 0.00244 0.00198
Sm5 -0.00001 -0.00076 0.00081
Sm6 -0.01444 0.02005 -0.00432
Sm7 -0.00050 0.00058 -0.00665
Sm8 0.00597 0.00956 0.00620
Au1 0.02350 0.04303 0.06019
Au2 -0.01602 0.02270 0.00327
Au3 -0.02598 -0.04223 -0.06140
Au4 0.01892 -0.02308 -0.00167
Au5 0.00388 -0.00303 0.00254
Au6 -0.00353 0.00552 -0.00507

Br5 moved by -0.00137 -0.01494 -0.00009
Br1 -0.00071 0.00137 -0.00045
Br2 -0.00027 0.00012 -0.00103
Br3 -0.00512 -0.00159 -0.00767
Br4 0.00653 -0.00015 0.00268
Br5 -0.00616 0.05654 0.00023
Br6 0.00146 -0.00077 -0.00018
Br7 0.00439 -0.00105 -0.00269
Br8 -0.00513 -0.00517 0.00259
Br9 -0.00383 0.00004 -0.00614
Br10 0.00408 -0.00199 0.00668
Br11 0.00277 0.00082 0.00027
Br12 -0.00378 0.00076 -0.00104
Br13 0.00071 -0.00048 0.00171
Br14 -0.00193 0.00063 0.00023
Br15 0.00257 -0.00156 0.00124
Br16 0.00548 -0.00305 -0.00613
Br17 0.00022 0.00016 0.00109
Br18 0.00068 -0.00181 0.00064
Br19 -0.00454 -0.00105 -0.00469
Br20 -0.00253 -0.00137 0.00093
Br21 0.00062 -0.00237 0.00174
Br22 -0.00221 -0.00517 0.00600
Sm1 0.00097 0.00349 -0.00019
Sm2 -0.00083 0.00007 0.00010
Sm3 -0.00187 0.00185 -0.00108
Sm4 0.00177 -0.00638 -0.00003
Sm5 0.00066 0.00262 -0.00071
Sm6 0.01287 -0.02098 0.00380
Sm7 -0.00019 -0.00138 -0.00565
Sm8 -0.00586 -0.00925 0.00572
Au1 0.02358 0.04249 0.05959
Au2 -0.02034 0.02390 -0.00158
Au3 -0.02113 -0.04325 -0.05839
Au4 0.01743 -0.02355 -0.00007
Au5 0.00303 -0.00545 0.00292
Au6 -0.00338 0.00298 -0.00041

Br5 moved by -0.00133 -0.00016 0.01494
Br1 -0.00086 0.00236 0.00073
Br2 -0.00059 -0.00104 0.00015
Br3 -0.00638 0.00639 0.00480
Br4 0.01045 -0.00299 0.00940
Br5 -0.00726 0.00201 -0.04070
Br6 0.00180 -0.00083 0.00102
Br7 0.00460 -0.00109 -0.00157
Br8 -0.00524 0.00110 0.00052
Br9 -0.00407 -0.00019 -0.00578
Br10 0.00517 -0.00050 0.00461
Br11 0.00286 -0.00165 -0.00157
Br12 -0.00322 0.00109 0.00036
Br13 0.00152 -0.00222 0.00141
Br14 -0.00160 0.00061 0.00125
Br15 0.00238 -0.00155 0.00182
Br16 -0.00172 0.00803 0.00192
Br17 -0.00055 0.00005 0.00229
Br18 0.00045 -0.00131 0.00213
Br19 0.00022 0.00570 0.00191
Br20 -0.00219 -0.00141 0.00243
Br21 0.00044 -0.00236 0.00234
Br22 -0.00385 -0.00719 0.00395
Sm1 0.00078 0.00011 -0.00004
Sm2 -0.00055 -0.00002 -0.00305
Sm3 -0.00170 0.00188 -0.00416
Sm4 0.00130 -0.00156 -0.00303
Sm5 -0.00020 0.00109 -0.00356
Sm6 0.00564 -0.00548 0.00937
Sm7 0.00021 -0.00014 -0.00798
Sm8 0.00342 0.00184 0.01441
Au1 0.02332 0.04344 0.05920
Au2 -0.01832 0.02332 0.00099
Au3 -0.02324 -0.04270 -0.05892
Au4 0.01676 -0.02288 0.00104
Au5 0.00362 -0.00455 0.00259
Au6 -0.00338 0.00263 -0.00028

Br5 moved by 0.00133 0.00016 -0.01494
Br1 -0.00056 0.00026 -0.00177
Br2 0.00008 0.00103 -0.00225
Br3 -0.00590 -0.00337 -0.00931
Br4 0.00171 -0.00018 -0.00523
Br5 0.00442 -0.00044 0.04078
Br6 0.00136 -0.00053 -0.00158
Br7 0.00414 -0.00104 -0.00395
Br8 -0.00350 0.00102 0.00500
Br9 -0.00397 -0.00014 -0.00741
Br10 0.00288 0.00082 0.00858
Br11 0.00348 -0.00067 0.00200
Br12 -0.00304 0.00123 -0.00077
Br13 -0.00279 0.00686 -0.00477
Br14 -0.00230 0.00065 -0.00094
Br15 0.00273 -0.00158 0.00060
Br16 0.00665 -0.00521 -0.00373
Br17 0.00103 -0.00007 -0.00016
Br18 0.00097 -0.00128 -0.00106
Br19 -0.00526 -0.00248 -0.00428
Br20 -0.00282 -0.00130 -0.00057
Br21 0.00088 -0.00238 0.00109
Br22 0.00763 0.00580 -0.00419
Sm1 0.00082 0.00006 -0.00043
Sm2 -0.00103 -0.00015 0.00352
Sm3 -0.00218 0.00205 0.00234
Sm4 0.00254 -0.00236 0.00541
Sm5 0.00086 0.00077 0.00361
Sm6 -0.00635 0.00369 -0.00934
Sm7 -0.00091 -0.00065 -0.00437
Sm8 -0.00289 -0.00119 -0.00216
Au1 0.02377 0.04205 0.06057
Au2 -0.01801 0.02329 0.00074
Au3 -0.02381 -0.04282 -0.06084
Au4 0.01964 -0.02372 -0.00280
Au5 0.00329 -0.00393 0.00289
Au6 -0.00353 0.00589 -0.00521

Br7 moved by 0.01491 0.00165 -0.00010
Br1 -0.00102 0.00127 -0.00027
Br2 -0.00033 0.00014 -0.00127
Br3 -0.00686 0.00167 -0.00024
Br4 0.00613 0.00042 -0.00070
Br5 -0.00173 0.00066 0.00050
Br6 0.00024 0.00088 -0.00125
Br7 -0.05737 -0.01335 -0.01447
Br8 -0.00462 0.00124 0.00309
Br9 0.00743 -0.00110 -0.00591
Br10 0.00424 0.00029 0.00661
Br11 0.00341 -0.00121 0.00024
Br12 -0.00136 0.00286 -0.00151
Br13 -0.00064 0.00237 -0.00167
Br14 -0.00104 -0.00216 -0.00303
Br15 0.00314 -0.00522 0.00457
Br16 0.00254 0.00136 -0.00070
Br17 0.00012 0.00008 0.00125
Br18 0.00049 -0.00142 0.00078
Br19 -0.00254 0.00157 -0.00111
Br20 0.00020 0.00297 -0.00440
Br21 0.00252 0.00141 0.00565
Br22 0.00198 -0.00062 0.00007
Sm1 0.00091 0.00023 -0.00079
Sm2 0.00325 0.00028 -0.00541
Sm3 0.00098 0.00118 -0.00079
Sm4 0.00201 -0.00212 0.00039
Sm5 0.02419 0.01769 0.01016
Sm6 -0.00030 -0.00088 -0.00023
Sm7 0.01314 -0.01003 0.00042
Sm8 0.00052 0.00048 0.00611
Au1 0.02384 0.04193 0.05966
Au2 -0.01832 0.02336 0.00069
Au3 -0.02350 -0.04320 -0.06006
Au4 0.01806 -0.02302 -0.00067
Au5 0.00311 -0.00377 0.00465
Au6 -0.00278 0.00376 -0.00038

Br7 moved by -0.01491 -0.00165 0.00010
Br1 -0.00040 0.00132 -0.00078
Br2 -0.00017 -0.00011 -0.00085
Br3 -0.00544 0.00154 -0.00407
Br4 0.00618 -0.00362 0.00504
Br5 -0.00142 0.00069 0.00008
Br6 0.00291 -0.00224 0.00066
Br7 0.06469 0.01049 0.00840
Br8 -0.00411 0.00088 0.00244
Br9 -0.01515 0.00071 -0.00728
Br10 0.00380 0.00004 0.00658
Br11 0.00286 -0.00111 0.00018
Br12 -0.00489 -0.00052 0.00108
Br13 -0.00068 0.00237 -0.00174
Br14 -0.00288 0.00341 0.00332
Br15 0.00199 0.00211 -0.00219
Br16 0.00247 0.00135 -0.00115
Br17 0.00038 -0.00010 0.00088
Br18 0.00094 -0.00118 0.00028
Br19 -0.00257 0.00156 -0.00130
Br20 -0.00517 -0.00561 0.00617
Br21 -0.00120 -0.00621 -0.00232
Br22 0.00193 -0.00064 -0.00036
Sm1 0.00068 -0.00005 0.00027
Sm2 -0.00492 -0.00046 0.00585
Sm3 -0.00491 0.00275 -0.00101
Sm4 0.00188 -0.00181 0.00140
Sm5 -0.02252 -0.01468 -0.00949
Sm6 -0.00035 -0.00098 0.00014
Sm7 -0.01368 0.00887 -0.01247
Sm8 0.00018 0.00031 0.00618
Au1 0.02324 0.04358 0.06011
Au2 -0.01801 0.02325 0.00102
Au3 -0.02358 -0.04231 -0.05971
Au4 0.01828 -0.02360 -0.00107
Au5 0.00380 -0.00474 0.00076
Au6 -0.00413 0.00472 -0.00508

Br7 moved by 0.00137 0.01494 0.00009
Br1 -0.00074 0.00114 -0.00043
Br2 -0.00026 0.00056 -0.00092
Br3 -0.00610 0.00326 -0.00212
Br4 0.00732 0.00058 -0.00287
Br5 -0.00159 0.00066 0.00029
Br6 0.00182 0.00558 -0.00026
Br7 -0.00817 -0.05384 -0.00419
Br8 -0.00420 0.00110 0.00308
Br9 -0.00443 -0.00171 -0.00649
Br10 0.00393 0.00027 0.00693
Br11 0.00275 -0.00132 -0.00038
Br12 -0.00203 0.00504 -0.00059
Br13 -0.00072 0.00239 -0.00164
Br14 -0.00519 0.00597 0.00634
Br15 0.00075 0.00179 -0.00287
Br16 0.00252 0.00134 -0.00083
Br17 0.00020 -0.00011 0.00111
Br18 0.00069 -0.00143 0.00067
Br19 -0.00254 0.00155 -0.00116
Br20 0.00135 0.00252 -0.00437
Br21 0.00251 0.00028 0.00516
Br22 0.00198 -0.00061 -0.00007
Sm1 0.00077 0.00015 -0.00053
Sm2 -0.00040 0.00437 -0.00113
Sm3 -0.00232 -0.00145 -0.00099
Sm4 0.00201 -0.00207 0.00068
Sm5 0.01607 0.01627 0.00653
Sm6 -0.00013 0.00110 -0.00019
Sm7 -0.00520 0.00967 -0.00881
Sm8 0.00033 -0.00171 0.00638
Au1 0.02395 0.04221 0.06048
Au2 -0.01818 0.02323 0.00102
Au3 -0.02366 -0.04288 -0.06001
Au4 0.01695 -0.02413 -0.00217
Au5 0.00340 -0.00342 0.00636
Au6 -0.00345 0.00362 -0.00199

Br7 moved by -0.00137 -0.01494 -0.00009
Br1 -0.00069 0.00145 -0.00062
Br2 -0.00024 -0.00054 -0.00120
Br3 -0.00620 -0.00006 -0.00220
Br4 0.00497 -0.00380 0.00727
Br5 -0.00156 0.00069 0.00029
Br6 0.00136 -0.00696 -0.00032
Br7 0.01538 0.05162 -0.00191
Br8 -0.00453 0.00102 0.00246
Br9 -0.00367 0.00138 -0.00672
Br10 0.00411 0.00005 0.00627
Br11 0.00353 -0.00100 0.00081
Br12 -0.00423 -0.00271 0.00015
Br13 -0.00060 0.00235 -0.00177
Br14 0.00135 -0.00475 -0.00616
Br15 0.00431 -0.00491 0.00522
Br16 0.00250 0.00136 -0.00101
Br17 0.00029 0.00010 0.00102
Br18 0.00072 -0.00118 0.00040
Br19 -0.00257 0.00158 -0.00125
Br20 -0.00630 -0.00522 0.00614
Br21 -0.00122 -0.00502 -0.00180
Br22 0.00194 -0.00064 -0.00021
Sm1 0.00082 0.00003 0.00001
Sm2 -0.00118 -0.00456 0.00150
Sm3 -0.00155 0.00539 -0.00080
Sm4 0.00188 -0.00186 0.00110
Sm5 -0.01444 -0.01370 -0.00600
Sm6 -0.00053 -0.00295 0.00010
Sm7 0.00500 -0.01103 -0.00309
Sm8 0.00035 0.00251 0.00592
Au1 0.02315 0.04328 0.05931
Au2 -0.01817 0.02339 0.00071
Au3 -0.02341 -0.04263 -0.05977
Au4 0.01940 -0.02246 0.00047
Au5 0.00351 -0.00508 -0.00085
Au6 -0.00346 0.00485 -0.00348

Br7 moved by -0.00133 -0.00016 0.01494
Br1 -0.00159 0.00132 0.00094
Br2 -0.00057 0.00011 0.00077
Br3 -0.00572 0.00188 -0.00298
Br4 0.00523 -0.00545 0.00827
Br5 -0.00107 0.00055 0.00149
Br6 0.00061 -0.00053 -0.00253
Br7 -0.00213 0.00035 -0.04984
Br8 -0.00403 0.00131 0.00587
Br9 -0.00491 -0.00009 -0.00884
Br10 0.00345 0.00004 0.00730
Br11 0.00254 -0.00099 0.00081
Br12 -0.00192 0.00079 -0.00268
Br13 -0.00091 0.00251 -0.00095
Br14 -0.00623 0.00776 0.00412
Br15 0.00493 -0.00689 0.00495
Br16 0.00289 0.00127 0.00055
Br17 0.00008 0.00120 0.00254
Br18 0.00031 -0.00237 0.00196
Br19 -0.00277 0.00149 -0.00045
Br20 -0.00808 -0.00748 0.00402
Br21 0.00348 0.00161 0.00473
Br22 0.00225 -0.00050 0.00124
Sm1 0.00121 0.00005 -0.00438
Sm2 -0.00170 -0.00049 -0.00287
Sm3 -0.00188 0.00203 -0.00099
Sm4 0.00229 -0.00193 -0.00271
Sm5 0.00717 0.00493 0.01188
Sm6 0.00002 0.00039 -0.00209
Sm7 0.00535 -0.00552 0.00463
Sm8 0.00015 -0.00186 0.00307
Au1 0.02300 0.04291 0.06095
Au2 -0.01864 0.02431 0.00173
Au3 -0.02382 -0.04268 -0.06014
Au4 0.01795 -0.02334 -0.00138
Au5 0.00421 -0.00129 0.00902
Au6 -0.00114 0.00460 0.00197

Br7 moved by 0.00133 0.00016 -0.01494
Br1 0.00018 0.00127 -0.00201
Br2 0.00008 -0.00008 -0.00289
Br3 -0.00656 0.00133 -0.00138
Br4 0.00704 0.00210 -0.00378
Br5 -0.00208 0.00080 -0.00093
Br6 0.00255 -0.00082 0.00197
Br7 0.01054 -0.00234 0.04481
Br8 -0.00470 0.00082 -0.00033
Br9 -0.00321 -0.00024 -0.00435
Br10 0.00458 0.00028 0.00589
Br11 0.00371 -0.00133 -0.00039
Br12 -0.00437 0.00150 0.00225
Br13 -0.00041 0.00224 -0.00247
Br14 0.00241 -0.00664 -0.00387
Br15 0.00012 0.00387 -0.00260
Br16 0.00212 0.00144 -0.00241
Br17 0.00041 -0.00126 -0.00043
Br18 0.00112 -0.00019 -0.00092
Br19 -0.00234 0.00164 -0.00197
Br20 0.00318 0.00488 -0.00221
Br21 -0.00223 -0.00643 -0.00135
Br22 0.00165 -0.00076 -0.00155
Sm1 0.00038 0.00013 0.00390
Sm2 0.00018 0.00033 0.00261
Sm3 -0.00202 0.00190 -0.00085
Sm4 0.00160 -0.00200 0.00453
Sm5 -0.00640 -0.00297 -0.01188
Sm6 -0.00067 -0.00224 0.00207
Sm7 -0.00585 0.00448 -0.01685
Sm8 0.00054 0.00262 0.00926
Au1 0.02405 0.04261 0.05883
Au2 -0.01772 0.02233 0.00000
Au3 -0.02326 -0.04282 -0.05963
Au4 0.01839 -0.02329 -0.00036
Au5 0.00267 -0.00703 -0.00336
Au6 -0.00568 0.00388 -0.00733

Br9 moved by 0.01491 0.00165 -0.00010
Br1 -0.00078 0.00133 -0.00030
Br2 -0.00033 0.00001 -0.00068
Br3 -0.00658 0.00308 -0.00483
Br4 0.00757 -0.00204 0.00113
Br5 -0.00151 0.00046 0.00023
Br6 0.00241 -0.00059 0.00087
Br7 0.01557 -0.00262 -0.00260
Br8 -0.00413 0.00097 0.00220
Br9 -0.06161 -0.01889 -0.01260
Br10 0.00646 0.00248 0.00903
Br11 0.00322 -0.00164 -0.00008
Br12 -0.00452 0.00222 0.00040
Br13 -0.00075 0.00233 -0.00162
Br14 0.00339 0.00564 0.00732
Br15 0.00243 -0.00159 0.00153
Br16 0.00261 0.00133 -0.00078
Br17 0.00044 -0.00003 0.00116
Br18 0.00062 -0.00128 0.00078
Br19 -0.00256 0.00160 -0.00117
Br20 -0.00164 -0.00411 0.00346
Br21 0.00544 -0.00391 -0.00400
Br22 0.00235 -0.00051 0.00023
Sm1 0.00075 0.00018 -0.00064
Sm2 -0.00046 -0.00024 -0.00083
Sm3 -0.00218 0.00215 -0.00158
Sm4 0.00184 -0.00205 0.00046
Sm5 0.00872 -0.00431 -0.00293
Sm6 -0.00258 -0.00010 0.00011
Sm7 0.02108 0.01192 -0.01609
Sm8 -0.00088 0.00011 0.00734
Au1 0.03204 0.05499 0.07627
Au2 -0.01844 0.02323 0.00123
Au3 -0.02583 -0.04597 -0.05921
Au4 0.01694 -0.02403 -0.00131
Au5 0.00312 -0.00422 0.00238
Au6 -0.00225 0.00412 -0.00489

Br9 moved by -0.01491 -0.00165 0.00010
Br1 -0.00064 0.00126 -0.00075
Br2 -0.00017 0.00002 -0.00144
Br3 -0.00571 0.00008 0.00053
Br4 0.00473 -0.00116 0.00323
Br5 -0.00164 0.00090 0.00034
Br6 0.00074 -0.00077 -0.00145
Br7 -0.00715 0.00056 -0.00294
Br8 -0.00461 0.00116 0.00333
Br9 0.05504 0.01910 -0.00148
Br10 0.00158 -0.00217 0.00416
Br11 0.00305 -0.00067 0.00049
Br12 -0.00174 0.00012 -0.00082
Br13 -0.00057 0.00241 -0.00179
Br14 -0.00741 -0.00453 -0.00723
Br15 0.00268 -0.00154 0.00088
Br16 0.00240 0.00138 -0.00107
Br17 0.00006 0.00000 0.00095
Br18 0.00081 -0.00131 0.00028
Br19 -0.00255 0.00153 -0.00125
Br20 -0.00332 0.00139 -0.00160
Br21 -0.00404 -0.00088 0.00725
Br22 0.00156 -0.00075 -0.00054
Sm1 0.00084 0.00000 0.00015
Sm2 -0.00116 0.00005 0.00133
Sm3 -0.00172 0.00180 -0.00022
Sm4 0.00205 -0.00188 0.00134
Sm5 -0.00818 0.00650 0.00318
Sm6 0.00195 -0.00177 -0.00019
Sm7 -0.02268 -0.01359 0.00453
Sm8 0.00158 0.00069 0.00495
Au1 0.01491 0.03059 0.04379
Au2 -0.01790 0.02337 0.00048
Au3 -0.02131 -0.03944 -0.06050
Au4 0.01943 -0.02257 -0.00044
Au5 0.00378 -0.00426 0.00309
Au6 -0.00466 0.00438 -0.00057

Br9 moved by 0.00137 0.01494 0.00009
Br1 -0.00077 0.00125 -0.00029
Br2 -0.00031 0.00018 -0.00077
Br3 -0.00572 0.00396 -0.00233
Br4 0.00812 -0.00243 -0.00003
Br5 -0.00147 0.00045 0.00027
Br6 0.00150 0.00148 -0.00084
Br7 0.00472 -0.00267 -0.00277
Br8 -0.00423 0.00115 0.00261
Br9 -0.02149 -0.05929 -0.04055
Br10 0.00628 0.00312 0.00943
Br11 0.00284 -0.00208 -0.00018
Br12 -0.00168 0.00919 -0.00071
Br13 -0.00077 0.00237 -0.00161
Br14 0.00474 0.00511 0.00751
Br15 0.00245 -0.00163 0.00132
Br16 0.00256 0.00129 -0.00076
Br17 0.00024 0.00004 0.00157
Br18 0.00053 -0.00129 0.00067
Br19 -0.00255 0.00157 -0.00114
Br20 -0.00766 0.00403 -0.00506
Br21 -0.00051 -0.00297 0.00263
Br22 0.00238 -0.00044 0.00030
Sm1 0.00073 0.00031 -0.00078
Sm2 -0.00070 0.00161 -0.00029
Sm3 -0.00196 0.00002 -0.00125
Sm4 0.00198 -0.00220 0.00038
Sm5 -0.01034 0.01375 0.00347
Sm6 -0.00242 0.00083 -0.00041
Sm7 0.00913 0.00989 -0.01163
Sm8 -0.00017 -0.00037 0.00747
Au1 0.03843 0.06243 0.09427
Au2 -0.01812 0.02282 0.00087
Au3 -0.02289 -0.04781 -0.05823
Au4 0.01808 -0.02300 -0.00394
Au5 0.00311 -0.00469 0.00317
Au6 -0.00406 0.00403 -0.00235

Br9 moved by -0.00137 -0.01494 -0.00009
Br1 -0.00065 0.00134 -0.00076
Br2 -0.00019 -0.00015 -0.00135
Br3 -0.00658 -0.00077 -0.00198
Br4 0.00414 -0.00076 0.00438
Br5 -0.00168 0.00091 0.00030
Br6 0.00164 -0.00283 0.00025
Br7 0.00410 0.00054 -0.00276
Br8 -0.00450 0.00097 0.00292
Br9 0.01468 0.05883 0.02579
Br10 0.00177 -0.00279 0.00376
Br11 0.00343 -0.00024 0.00061
Br12 -0.00464 -0.00707 0.00032
Br13 -0.00055 0.00237 -0.00181
Br14 -0.00881 -0.00392 -0.00739
Br15 0.00265 -0.00150 0.00110
Br16 0.00245 0.00142 -0.00109
Br17 0.00026 -0.00007 0.00055
Br18 0.00089 -0.00130 0.00038
Br19 -0.00256 0.00156 -0.00127
Br20 0.00257 -0.00669 0.00680
Br21 0.00180 -0.00175 0.00082
Br22 0.00153 -0.00082 -0.00060
Sm1 0.00086 -0.00014 0.00029
Sm2 -0.00089 -0.00180 0.00078
Sm3 -0.00192 0.00393 -0.00055
Sm4 0.00191 -0.00173 0.00142
Sm5 0.01039 -0.01107 -0.00306
Sm6 0.00177 -0.00269 0.00033
Sm7 -0.01046 -0.01116 -0.00023
Sm8 0.00086 0.00117 0.00483
Au1 0.00895 0.02302 0.02641
Au2 -0.01822 0.02378 0.00085
Au3 -0.02419 -0.03764 -0.06145
Au4 0.01828 -0.02359 0.00222
Au5 0.00380 -0.00380 0.00233
Au6 -0.00285 0.00445 -0.00313

Br9 moved by -0.00133 -0.00016 0.01494
Br1 -0.00099 0.00132 0.00010
Br2 -0.00054 0.00004 0.00002
Br3 -0.00586 0.00123 -0.00267
Br4 0.00650 -0.00130 0.00229
Br5 -0.00170 0.00024 0.00109
Br6 0.00091 -0.00071 -0.00242
Br7 0.00405 -0.00085 -0.00495
Br8 -0.00441 0.00140 0.00352
Br9 -0.00203 -0.03141 -0.12544
Br10 0.00598 0.00258 0.00961
Br11 0.00382 -0.00156 0.00082
Br12 -0.00243 0.00094 -0.00153
Br13 -0.00086 0.00239 -0.00130
Br14 0.00573 0.00661 0.00682
Br15 0.00293 -0.00132 0.00097
Br16 0.00273 0.00129 -0.00015
Br17 -0.00021 -0.00012 0.00238
Br18 0.00059 -0.00115 0.00149
Br19 -0.00266 0.00156 -0.00088
Br20 0.00255 -0.00768 0.00540
Br21 -0.00611 -0.00095 0.00786
Br22 0.00248 -0.00045 0.00089
Sm1 0.00084 0.00019 -0.00243
Sm2 -0.00086 0.00063 -0.00048
Sm3 -0.00279 0.00145 -0.00085
Sm4 0.00209 -0.00209 -0.00131
Sm5 -0.01189 0.01325 0.00940
Sm6 -0.00213 -0.00018 -0.00115
Sm7 -0.01814 -0.01415 0.01051
Sm8 -0.00008 0.00036 0.00650
Au1 0.04897 0.07857 0.12724
Au2 -0.01832 0.02377 0.00164
Au3 -0.02185 -0.04601 -0.06182
Au4 0.01562 -0.02693 0.00592
Au5 0.00357 -0.00429 0.00190
Au6 -0.00548 0.00334 0.00098

Br9 moved by 0.00133 0.00016 -0.01494
Br1 -0.00043 0.00127 -0.00116
Br2 0.00005 -0.00001 -0.00215
Br3 -0.00643 0.00196 -0.00166
Br4 0.00580 -0.00190 0.00205
Br5 -0.00146 0.00111 -0.00052
Br6 0.00225 -0.00066 0.00186
Br7 0.00474 -0.00127 -0.00055
Br8 -0.00433 0.00073 0.00200
Br9 -0.00687 0.02949 0.10898
Br10 0.00208 -0.00224 0.00363
Br11 0.00245 -0.00075 -0.00041
Br12 -0.00383 0.00139 0.00113
Br13 -0.00046 0.00235 -0.00213
Br14 -0.00982 -0.00551 -0.00663
Br15 0.00217 -0.00182 0.00145
Br16 0.00228 0.00142 -0.00172
Br17 0.00072 0.00010 -0.00029
Br18 0.00084 -0.00145 -0.00045
Br19 -0.00244 0.00157 -0.00155
Br20 -0.00765 0.00511 -0.00360
Br21 0.00769 -0.00385 -0.00464
Br22 0.00143 -0.00081 -0.00120
Sm1 0.00075 -0.00001 0.00196
Sm2 -0.00075 -0.00083 0.00097
Sm3 -0.00110 0.00251 -0.00095
Sm4 0.00179 -0.00184 0.00315
Sm5 0.01236 -0.01118 -0.00948
Sm6 0.00150 -0.00167 0.00111
Sm7 0.01695 0.01292 -0.02271
Sm8 0.00077 0.00044 0.00584
Au1 -0.00032 0.00882 -0.00423
Au2 -0.01802 0.02283 0.00007
Au3 -0.02518 -0.03935 -0.05791
Au4 0.02070 -0.01978 -0.00745
Au5 0.00334 -0.00420 0.00356
Au6 -0.00153 0.00513 -0.00632

Br11 moved by 0.01491 0.00165 -0.00010
Br1 -0.00047 0.00129 -0.00051
Br2 -0.00030 0.00002 -0.00085
Br3 -0.00579 0.00161 -0.00315
Br4 0.01097 -0.00164 -0.00615
Br5 0.00952 -0.00018 0.00091
Br6 0.00207 -0.00004 -0.00034
Br7 0.00468 -0.00149 -0.00331
Br8 -0.00254 0.00243 0.00415
Br9 -0.00394 -0.00056 -0.00596
Br10 0.00247 0.00269 0.00717
Br11 -0.06601 -0.01018 0.01869
Br12 -0.00249 0.00186 0.00033
Br13 -0.00066 0.00233 -0.00135
Br14 -0.00179 0.00060 0.00041
Br15 0.00252 -0.00155 0.00131
Br16 0.00514 0.00402 0.00287
Br17 0.00021 -0.00004 0.00129
Br18 0.00067 -0.00126 0.00088
Br19 0.00038 0.00047 -0.00399
Br20 -0.00237 -0.00135 0.00107
Br21 0.00061 -0.00238 0.00176
Br22 0.00339 -0.00300 0.00289
Sm1 0.00002 0.00043 -0.00098
Sm2 -0.00089 0.00003 0.00004
Sm3 -0.00198 0.00185 -0.00133
Sm4 0.00148 -0.00220 -0.00046
Sm5 -0.00058 0.00071 0.00061
Sm6 0.02739 0.01826 -0.00773
Sm7 -0.00409 -0.00029 -0.00581
Sm8 0.01992 -0.01300 -0.00151
Au1 0.02405 0.04233 0.06016
Au2 -0.01864 0.02324 0.00195
Au3 -0.02438 -0.04202 -0.05992
Au4 0.02077 -0.02376 -0.00006
Au5 0.00379 -0.00447 0.00035
Au6 -0.00312 0.00521 -0.00340

Br11 moved by -0.01491 -0.00165 0.00010
Br1 -0.00096 0.00131 -0.00054
Br2 -0.00020 0.00000 -0.00127
Br3 -0.00652 0.00159 -0.00115
Br4 0.00134 -0.00156 0.01040
Br5 -0.01241 0.00149 -0.00032
Br6 0.00108 -0.00132 -0.00024
Br7 0.00405 -0.00063 -0.00222
Br8 -0.00618 -0.00028 0.00140
Br9 -0.00410 0.00024 -0.00723
Br10 0.00558 -0.00235 0.00602
Br11 0.07050 0.00705 -0.01743
Br12 -0.00378 0.00045 -0.00075
Br13 -0.00067 0.00241 -0.00207
Br14 -0.00212 0.00066 -0.00012
Br15 0.00258 -0.00158 0.00110
Br16 -0.00012 -0.00127 -0.00467
Br17 0.00029 0.00001 0.00083
Br18 0.00075 -0.00133 0.00017
Br19 -0.00554 0.00269 0.00166
Br20 -0.00265 -0.00136 0.00078
Br21 0.00071 -0.00237 0.00166
Br22 0.00048 0.00174 -0.00320
Sm1 0.00160 -0.00028 0.00049
Sm2 -0.00070 -0.00021 0.00047
Sm3 -0.00191 0.00208 -0.00046
Sm4 0.00245 -0.00172 0.00226
Sm5 0.00123 0.00114 -0.00053
Sm6 -0.02680 -0.01865 0.00714
Sm7 0.00341 -0.00050 -0.00653
Sm8 -0.01891 0.01312 0.01346
Au1 0.02303 0.04317 0.05962
Au2 -0.01769 0.02337 -0.00022
Au3 -0.02270 -0.04353 -0.05984
Au4 0.01553 -0.02289 -0.00168
Au5 0.00312 -0.00399 0.00509
Au6 -0.00379 0.00328 -0.00208

Br11 moved by 0.00137 0.01494 0.00009
Br1 -0.00066 0.00131 -0.00023
Br2 -0.00041 0.00006 -0.00115
Br3 -0.00818 0.00192 -0.00026
Br4 0.00788 -0.00302 0.00046
Br5 -0.00101 -0.00132 -0.00021
Br6 0.00185 -0.00023 -0.00033
Br7 0.00436 -0.00127 -0.00265
Br8 -0.00293 0.00492 0.00269
Br9 -0.00441 -0.00108 -0.00698
Br10 0.00404 0.00833 0.00652
Br11 -0.00652 -0.05721 -0.00124
Br12 -0.00242 0.00169 0.00069
Br13 -0.00063 0.00241 -0.00159
Br14 -0.00196 0.00058 0.00022
Br15 0.00251 -0.00156 0.00127
Br16 0.00679 0.00417 0.00361
Br17 0.00023 -0.00011 0.00116
Br18 0.00070 -0.00111 0.00064
Br19 -0.00345 0.00146 -0.00031
Br20 -0.00245 -0.00134 0.00101
Br21 0.00067 -0.00237 0.00174
Br22 -0.00191 0.00281 -0.00510
Sm1 0.00062 -0.00213 -0.00046
Sm2 -0.00072 -0.00016 0.00000
Sm3 -0.00200 0.00202 -0.00109
Sm4 0.00210 0.00006 0.00081
Sm5 0.00016 -0.00021 0.00052
Sm6 0.01797 0.01554 -0.00469
Sm7 -0.00153 -0.00018 -0.00626
Sm8 -0.01110 0.01768 0.01286
Au1 0.02390 0.04403 0.05920
Au2 -0.01811 0.02550 0.00422
Au3 -0.02491 -0.03976 -0.06285
Au4 0.02039 -0.02288 0.00010
Au5 0.00380 -0.00324 0.00199
Au6 -0.00267 0.00473 -0.00429

Br11 moved by -0.00137 -0.01494 -0.00009
Br1 -0.00076 0.00128 -0.00083
Br2 -0.00009 -0.00003 -0.00097
Br3 -0.00407 0.00130 -0.00410
Br4 0.00435 -0.00018 0.00395
Br5 -0.00220 0.00267 0.00078
Br6 0.00131 -0.00111 -0.00024
Br7 0.00437 -0.00087 -0.00288
Br8 -0.00578 -0.00277 0.00287
Br9 -0.00364 0.00074 -0.00621
Br10 0.00402 -0.00819 0.00667
Br11 0.01063 0.05496 0.00248
Br12 -0.00385 0.00065 -0.00111
Br13 -0.00069 0.00233 -0.00183
Br14 -0.00195 0.00068 0.00008
Br15 0.00260 -0.00157 0.00114
Br16 -0.00170 -0.00143 -0.00537
Br17 0.00027 0.00008 0.00096
Br18 0.00072 -0.00148 0.00041
Br19 -0.00164 0.00165 -0.00212
Br20 -0.00257 -0.00137 0.00084
Br21 0.00065 -0.00237 0.00168
Br22 0.00587 -0.00408 0.00488
Sm1 0.00096 0.00230 -0.00004
Sm2 -0.00087 -0.00002 0.00050
Sm3 -0.00189 0.00191 -0.00071
Sm4 0.00179 -0.00399 0.00100
Sm5 0.00050 0.00205 -0.00042
Sm6 -0.01740 -0.01644 0.00425
Sm7 0.00084 -0.00061 -0.00606
Sm8 0.01263 -0.01780 -0.00109
Au1 0.02319 0.04150 0.06056
Au2 -0.01823 0.02108 -0.00251
Au3 -0.02218 -0.04567 -0.05699
Au4 0.01593 -0.02374 -0.00184
Au5 0.00312 -0.00524 0.00348
Au6 -0.00424 0.00375 -0.00121

Br11 moved by -0.00133 -0.00016 0.01494
Br1 -0.00101 0.00124 0.00046
Br2 -0.00029 0.00010 -0.00027
Br3 -0.00583 0.00178 -0.00223
Br4 -0.00267 -0.00257 0.01249
Br5 -0.00129 0.00060 -0.00145
Br6 0.00195 0.00004 0.00033
Br7 0.00444 -0.00163 -0.00211
Br8 -0.00582 0.00069 0.00006
Br9 -0.00426 -0.00050 -0.00605
Br10 0.00483 -0.00063 0.00526
Br11 0.02718 -0.00340 -0.05338
Br12 -0.00275 0.00194 0.00060
Br13 -0.00027 0.00249 -0.00201
Br14 -0.00170 0.00059 0.00092
Br15 0.00246 -0.00154 0.00160
Br16 0.00678 0.00476 0.00222
Br17 0.00005 -0.00001 0.00159
Br18 0.00050 -0.00127 0.00134
Br19 -0.00609 0.00273 0.00214
Br20 -0.00233 -0.00133 0.00162
Br21 0.00055 -0.00237 0.00201
Br22 0.00638 -0.00533 0.00427
Sm1 -0.00009 -0.00042 0.00010
Sm2 -0.00063 -0.00003 -0.00157
Sm3 -0.00186 0.00190 -0.00270
Sm4 0.00149 -0.00146 0.00020
Sm5 0.00006 0.00050 -0.00030
Sm6 -0.01380 -0.01185 0.01106
Sm7 0.00036 -0.00034 -0.00730
Sm8 -0.01378 0.01500 0.01868
Au1 0.02340 0.04207 0.06056
Au2 -0.01848 0.02464 0.00282
Au3 -0.02335 -0.04458 -0.05849
Au4 0.02482 -0.02291 0.00808
Au5 0.00354 -0.00347 0.00221
Au6 -0.00251 0.00455 -0.00277

Br11 moved by 0.00133 0.00016 -0.01494
Br1 -0.00042 0.00135 -0.00150
Br2 -0.00021 -0.00006 -0.00185
Br3 -0.00649 0.00142 -0.00209
Br4 0.01526 -0.00061 -0.00850
Br5 -0.00193 0.00076 0.00200
Br6 0.00120 -0.00141 -0.00090
Br7 0.00430 -0.00049 -0.00341
Br8 -0.00292 0.00142 0.00547
Br9 -0.00377 0.00018 -0.00713
Br10 0.00322 0.00097 0.00791
Br11 -0.02120 0.00136 0.05408
Br12 -0.00353 0.00037 -0.00102
Br13 -0.00105 0.00226 -0.00141
Br14 -0.00221 0.00066 -0.00062
Br15 0.00265 -0.00159 0.00082
Br16 -0.00168 -0.00197 -0.00402
Br17 0.00044 -0.00002 0.00053
Br18 0.00092 -0.00132 -0.00027
Br19 0.00084 0.00044 -0.00444
Br20 -0.00268 -0.00137 0.00023
Br21 0.00077 -0.00237 0.00141
Br22 -0.00237 0.00396 -0.00450
Sm1 0.00168 0.00058 -0.00059
Sm2 -0.00096 -0.00014 0.00205
Sm3 -0.00202 0.00203 0.00088
Sm4 0.00241 -0.00246 0.00162
Sm5 0.00059 0.00137 0.00035
Sm6 0.01322 0.01011 -0.01097
Sm7 -0.00109 -0.00047 -0.00505
Sm8 0.01475 -0.01458 -0.00633
Au1 0.02368 0.04347 0.05918
Au2 -0.01785 0.02193 -0.00115
Au3 -0.02373 -0.04091 -0.06127
Au4 0.01123 -0.02376 -0.01010
Au5 0.00337 -0.00501 0.00327
Au6 -0.00442 0.00393 -0.00268

Br13 moved by 0.01491 0.00165 -0.00010
Br1 -0.00109 0.00174 -0.00234
Br2 0.00556 -0.00119 -0.01284
Br3 -0.00611 0.00161 -0.00226
Br4 0.00616 -0.00151 0.00201
Br5 -0.00137 -0.00038 0.00193
Br6 0.00158 -0.00063 -0.00051
Br7 0.00439 -0.00112 -0.00300
Br8 -0.00230 0.00297 0.00622
Br9 -0.00410 -0.00027 -0.00680
Br10 0.00881 -0.00148 0.00015
Br11 0.00313 -0.00113 0.00061
Br12 -0.00319 0.00117 -0.00032
Br13 -0.08030 0.00361 0.02816
Br14 -0.00183 0.00040 -0.00026
Br15 0.00274 -0.00151 0.00101
Br16 0.00399 0.00234 0.00185
Br17 0.00035 0.00006 0.00080
Br18 0.00290 -0.00206 0.00108
Br19 -0.00523 0.00398 -0.00023
Br20 -0.00238 -0.00122 0.00069
Br21 0.00073 -0.00243 0.00162
Br22 0.01270 -0.00222 0.00113
Sm1 0.03228 0.01760 -0.01020
Sm2 -0.00130 0.00044 0.00033
Sm3 -0.00324 0.00161 -0.00085
Sm4 0.02740 -0.02059 -0.00793
Sm5 0.00038 0.00091 0.00057
Sm6 -0.00069 -0.00047 -0.00074
Sm7 -0.00030 -0.00046 -0.00574
Sm8 -0.00015 -0.00012 0.00568
Au1 0.02343 0.04288 0.06000
Au2 -0.01811 0.02332 0.00082
Au3 -0.02309 -0.04258 -0.05963
Au4 0.01812 -0.02334 -0.00089
Au5 0.00350 -0.00417 0.00266
Au6 -0.00340 0.00423 -0.00279

Br13 moved by -0.01491 -0.00165 0.00010
Br1 -0.00033 0.00082 0.00130
Br2 -0.00602 0.00124 0.01085
Br3 -0.00619 0.00159 -0.00207
Br4 0.00614 -0.00169 0.00232
Br5 -0.00174 0.00172 -0.00134
Br6 0.00158 -0.00072 -0.00006
Br7 0.00434 -0.00100 -0.00253
Br8 -0.00644 -0.00088 -0.00074
Br9 -0.00394 -0.00006 -0.00639
Br10 -0.00069 0.00176 0.01287
Br11 0.00314 -0.00119 -0.00019
Br12 -0.00308 0.00115 -0.00010
Br13 0.08091 0.00182 -0.03236
Br14 -0.00208 0.00085 0.00055
Br15 0.00237 -0.00161 0.00141
Br16 0.00102 0.00034 -0.00371
Br17 0.00016 -0.00009 0.00130
Br18 -0.00143 -0.00054 0.00003
Br19 0.00011 -0.00084 -0.00219
Br20 -0.00263 -0.00149 0.00117
Br21 0.00060 -0.00231 0.00179
Br22 -0.00907 0.00102 -0.00145
Sm1 -0.03214 -0.01888 0.01028
Sm2 -0.00029 -0.00061 0.00016
Sm3 -0.00067 0.00231 -0.00094
Sm4 -0.02389 0.01750 0.00998
Sm5 0.00027 0.00094 -0.00049
Sm6 0.00000 -0.00137 0.00066
Sm7 -0.00038 -0.00033 -0.00656
Sm8 0.00080 0.00090 0.00661
Au1 0.02365 0.04263 0.05977
Au2 -0.01823 0.02330 0.00090
Au3 -0.02398 -0.04293 -0.06014
Au4 0.01822 -0.02327 -0.00083
Au5 0.00341 -0.00431 0.00280
Au6 -0.00351 0.00426 -0.00267

Br13 moved by 0.00137 0.01494 0.00009
Br1 -0.00039 0.00457 -0.00041
Br2 -0.00050 -0.00482 -0.00136
Br3 -0.00617 0.00157 -0.00220
Br4 0.00600 -0.00154 0.00186
Br5 -0.00500 0.00373 -0.00434
Br6 0.00159 -0.00067 -0.00029
Br7 0.00437 -0.00105 -0.00265
Br8 -0.00063 0.00353 0.00739
Br9 -0.00406 -0.00017 -0.00659
Br10 0.00295 -0.00044 0.00737
Br11 0.00309 -0.00112 0.00035
Br12 -0.00314 0.00117 -0.00022
Br13 -0.00068 -0.04433 -0.00366
Br14 -0.00185 0.00055 -0.00001
Br15 0.00261 -0.00156 0.00085
Br16 0.00294 0.00716 -0.00110
Br17 -0.00121 -0.00039 0.00282
Br18 0.00162 -0.00197 -0.00139
Br19 -0.00153 0.01283 -0.00114
Br20 -0.00259 -0.00137 0.00110
Br21 0.00060 -0.00233 0.00213
Br22 0.00182 -0.00429 -0.00016
Sm1 0.01372 0.01320 -0.00606
Sm2 -0.00076 -0.00105 0.00018
Sm3 -0.00211 0.00284 -0.00103
Sm4 -0.01103 0.01642 0.00826
Sm5 0.00040 0.00098 0.00002
Sm6 -0.00028 -0.00285 0.00012
Sm7 -0.00039 -0.00052 -0.00615
Sm8 0.00056 0.00205 0.00627
Au1 0.02352 0.04272 0.05990
Au2 -0.01817 0.02332 0.00083
Au3 -0.02358 -0.04278 -0.05995
Au4 0.01813 -0.02331 -0.00078
Au5 0.00348 -0.00420 0.00289
Au6 -0.00334 0.00415 -0.00286

Br13 moved by -0.00137 -0.01494 -0.00009
Br1 -0.00104 -0.00197 -0.00063
Br2 0.00013 0.00484 -0.00090
Br3 -0.00613 0.00163 -0.00213
Br4 0.00629 -0.00166 0.00247
Br5 0.00180 -0.00236 0.00484
Br6 0.00156 -0.00068 -0.00028
Br7 0.00437 -0.00107 -0.00288
Br8 -0.00816 -0.00141 -0.00194
Br9 -0.00398 -0.00016 -0.00659
Br10 0.00505 0.00079 0.00586
Br11 0.00318 -0.00121 0.00007
Br12 -0.00312 0.00115 -0.00020
Br13 0.00162 0.04880 -0.00031
Br14 -0.00205 0.00070 0.00031
Br15 0.00250 -0.00156 0.00157
Br16 0.00206 -0.00445 -0.00079
Br17 0.00167 0.00035 -0.00066
Br18 -0.00023 -0.00060 0.00247
Br19 -0.00362 -0.00971 -0.00127
Br20 -0.00242 -0.00133 0.00075
Br21 0.00072 -0.00242 0.00130
Br22 0.00217 0.00303 -0.00015
Sm1 -0.01326 -0.01393 0.00592
Sm2 -0.00083 0.00087 0.00030
Sm3 -0.00181 0.00111 -0.00078
Sm4 0.01388 -0.01919 -0.00605
Sm5 0.00026 0.00087 0.00006
Sm6 -0.00037 0.00098 -0.00018
Sm7 -0.00029 -0.00028 -0.00616
Sm8 0.00013 -0.00124 0.00602
Au1 0.02356 0.04279 0.05987
Au2 -0.01817 0.02329 0.00089
Au3 -0.02351 -0.04273 -0.05983
Au4 0.01821 -0.02330 -0.00093
Au5 0.00343 -0.00428 0.00257
Au6 -0.00357 0.00433 -0.00261

Br13 moved by -0.00133 -0.00016 0.01494
Br1 -0.00078 0.00126 -0.00075
Br2 -0.01790 0.00137 0.01891
Br3 -0.00621 0.00158 -0.00188
Br4 0.00620 -0.00165 0.00268
Br5 0.00162 -0.00290 0.00345
Br6 0.00172 -0.00073 0.00037
Br7 0.00440 -0.00100 -0.00199
Br8 -0.00092 0.00397 0.00582
Br9 -0.00394 -0.00007 -0.00615
Br10 -0.00204 0.00168 0.01282
Br11 0.00348 -0.00108 -0.00009
Br12 -0.00308 0.00118 0.00010
Br13 0.03724 -0.00185 -0.04944
Br14 -0.00187 0.00120 0.00083
Br15 0.00239 -0.00193 0.00122
Br16 0.00101 0.00148 -0.00348
Br17 0.00040 0.00011 0.00086
Br18 0.00169 -0.00168 0.00074
Br19 -0.00139 0.00134 -0.00189
Br20 -0.00249 -0.00179 0.00169
Br21 0.00052 -0.00193 0.00182
Br22 0.00270 -0.00067 -0.00129
Sm1 -0.01157 -0.00766 0.00977
Sm2 -0.00068 -0.00015 -0.00015
Sm3 0.00069 0.00170 -0.00257
Sm4 -0.00927 0.00836 0.01113
Sm5 0.00021 0.00117 -0.00147
Sm6 -0.00145 -0.00106 0.00064
Sm7 -0.00044 -0.00053 -0.00741
Sm8 -0.00033 0.00076 0.00548
Au1 0.02353 0.04260 0.05965
Au2 -0.01820 0.02337 0.00083
Au3 -0.02358 -0.04297 -0.05997
Au4 0.01821 -0.02320 -0.00079
Au5 0.00344 -0.00436 0.00304
Au6 -0.00333 0.00405 -0.00250

Br13 moved by 0.00133 0.00016 -0.01494
Br1 -0.00064 0.00133 -0.00032
Br2 0.01686 -0.00130 -0.02043
Br3 -0.00609 0.00162 -0.00245
Br4 0.00610 -0.00155 0.00164
Br5 -0.00485 0.00434 -0.00294
Br6 0.00143 -0.00062 -0.00095
Br7 0.00434 -0.00113 -0.00355
Br8 -0.00789 -0.00192 -0.00035
Br9 -0.00411 -0.00026 -0.00704
Br10 0.01031 -0.00141 0.00018
Br11 0.00278 -0.00125 0.00051
Br12 -0.00319 0.00114 -0.00053
Br13 -0.03808 0.00660 0.04601
Br14 -0.00204 0.00006 -0.00053
Br15 0.00271 -0.00120 0.00119
Br16 0.00401 0.00122 0.00164
Br17 0.00012 -0.00014 0.00125
Br18 -0.00023 -0.00092 0.00030
Br19 -0.00373 0.00179 -0.00051
Br20 -0.00252 -0.00092 0.00016
Br21 0.00080 -0.00280 0.00159
Br22 0.00129 -0.00060 0.00101
Sm1 0.01305 0.00772 -0.01039
Sm2 -0.00092 -0.00003 0.00067
Sm3 -0.00455 0.00223 0.00079
Sm4 0.01309 -0.01216 -0.00947
Sm5 0.00044 0.00068 0.00156
Sm6 0.00080 -0.00078 -0.00073
Sm7 -0.00024 -0.00026 -0.00488
Sm8 0.00102 0.00002 0.00681
Au1 0.02355 0.04292 0.06013
Au2 -0.01814 0.02324 0.00089
Au3 -0.02349 -0.04254 -0.05980
Au4 0.01813 -0.02341 -0.00093
Au5 0.00348 -0.00412 0.00242
Au6 -0.00359 0.00443 -0.00296

Br14 moved by 0.01491 0.00165 -0.00010
Br1 -0.00116 0.00433 -0.00444
Br2 -0.00170 -0.00130 -0.00239
Br3 -0.00628 0.00156 -0.00214
Br4 0.00603 -0.00160 0.00225
Br5 -0.00151 0.00064 0.00063
Br6 0.00444 0.00373 -0.00641
Br7 0.00529 -0.00384 -0.00627
Br8 -0.00434 0.00108 0.00307
Br9 0.00125 0.00658 0.00243
Br10 0.00439 0.00057 0.00717
Br11 0.00329 -0.00119 0.00047
Br12 -0.00154 -0.00250 0.00374
Br13 -0.00056 0.00245 -0.00156
Br14 -0.07694 -0.00819 -0.02205
Br15 0.00416 -0.00017 -0.00027
Br16 0.00239 0.00133 -0.00044
Br17 0.00117 -0.00063 0.00459
Br18 -0.00033 -0.00034 0.00331
Br19 -0.00236 0.00144 -0.00127
Br20 -0.00395 0.00005 -0.00035
Br21 0.01138 -0.00392 0.00334
Br22 0.00187 -0.00050 0.00027
Sm1 0.00181 -0.00033 -0.00078
Sm2 0.01934 -0.01633 0.01055
Sm3 0.02811 0.01999 0.01398
Sm4 0.00272 -0.00181 0.00031
Sm5 0.00248 0.00025 0.00059
Sm6 -0.00070 -0.00082 -0.00075
Sm7 0.00138 -0.00026 -0.01132
Sm8 0.00009 0.00045 0.00562
Au1 0.02331 0.04266 0.05811
Au2 -0.01835 0.02311 0.00073
Au3 -0.02354 -0.04337 -0.05989
Au4 0.01835 -0.02323 -0.00090
Au5 0.00335 -0.00417 0.00277
Au6 -0.00333 0.00429 -0.00271

Br14 moved by -0.01491 -0.00165 0.00010
Br1 -0.00029 -0.00173 0.00336
Br2 0.00120 0.00136 0.00030
Br3 -0.00602 0.00164 -0.00220
Br4 0.00626 -0.00160 0.00208
Br5 -0.00164 0.00071 -0.00006
Br6 -0.00134 -0.00515 0.00593
Br7 0.00346 0.00170 0.00071
Br8 -0.00439 0.00104 0.00246
Br9 -0.00922 -0.00677 -0.01541
Br10 0.00366 -0.00024 0.00602
Br11 0.00298 -0.00114 -0.00005
Br12 -0.00475 0.00478 -0.00411
Br13 -0.00076 0.00229 -0.00186
Br14 0.07442 0.01007 0.02310
Br15 0.00095 -0.00299 0.00268
Br16 0.00262 0.00137 -0.00141
Br17 -0.00067 0.00061 -0.00249
Br18 0.00175 -0.00229 -0.00228
Br19 -0.00274 0.00169 -0.00115
Br20 -0.00107 -0.00275 0.00221
Br21 -0.01038 -0.00075 0.00002
Br22 0.00204 -0.00076 -0.00057
Sm1 -0.00022 0.00051 0.00029
Sm2 -0.02104 0.01674 -0.01031
Sm3 -0.03305 -0.01734 -0.01658
Sm4 0.00117 -0.00212 0.00149
Sm5 -0.00178 0.00161 -0.00049
Sm6 0.00004 -0.00103 0.00068
Sm7 -0.00197 -0.00053 -0.00090
Sm8 0.00060 0.00034 0.00670
Au1 0.02376 0.04285 0.06163
Au2 -0.01799 0.02350 0.00098
Au3 -0.02354 -0.04214 -0.05988
Au4 0.01798 -0.02338 -0.00082
Au5 0.00356 -0.00431 0.00270
Au6 -0.00358 0.00420 -0.00276

Br14 moved by 0.00137 0.01494 0.00009
Br1 0.00080 0.00534 -0.00756
Br2 -0.00112 0.00454 0.00672
Br3 -0.00616 0.00170 -0.00230
Br4 0.00612 -0.00166 0.00214
Br5 -0.00155 0.00067 0.00031
Br6 0.00564 0.00387 -0.00681
Br7 0.00106 0.00431 0.00388
Br8 -0.00435 0.00108 0.00293
Br9 0.00118 0.00451 0.00079
Br10 0.00416 0.00038 0.00684
Br11 0.00312 -0.00121 0.00020
Br12 -0.00573 0.00448 -0.00460
Br13 -0.00086 0.00232 -0.00115
Br14 -0.00955 -0.06881 -0.00275
Br15 0.00317 0.00530 0.00128
Br16 0.00250 0.00144 -0.00078
Br17 0.00002 -0.00244 0.00110
Br18 0.00105 0.00302 0.00059
Br19 -0.00242 0.00153 -0.00169
Br20 -0.00178 0.00549 0.00102
Br21 0.00047 -0.00603 0.00169
Br22 0.00207 -0.00051 -0.00015
Sm1 0.00063 -0.00209 -0.00051
Sm2 -0.01501 0.01792 -0.01006
Sm3 0.01443 0.01607 0.00898
Sm4 0.00208 -0.00028 0.00075
Sm5 0.00023 -0.00192 0.00038
Sm6 -0.00042 -0.00076 -0.00008
Sm7 -0.00009 0.00187 -0.00587
Sm8 0.00035 0.00019 0.00614
Au1 0.02342 0.04269 0.05862
Au2 -0.01809 0.02334 0.00115
Au3 -0.02364 -0.04302 -0.05982
Au4 0.01816 -0.02325 -0.00093
Au5 0.00354 -0.00446 0.00230
Au6 -0.00343 0.00437 -0.00274

Br14 moved by -0.00137 -0.01494 -0.00009
Br1 -0.00220 -0.00272 0.00640
Br2 0.00065 -0.00455 -0.00896
Br3 -0.00614 0.00150 -0.00204
Br4 0.00618 -0.00154 0.00218
Br5 -0.00161 0.00069 0.00026
Br6 -0.00255 -0.00523 0.00635
Br7 0.00761 -0.00641 -0.00931
Br8 -0.00438 0.00105 0.00260
Br9 -0.00914 -0.00482 -0.01386
Br10 0.00388 -0.00006 0.00635
Br11 0.00314 -0.00111 0.00022
Br12 -0.00049 -0.00217 0.00424
Br13 -0.00046 0.00242 -0.00228
Br14 0.00758 0.06985 0.00404
Br15 0.00192 -0.00843 0.00116
Br16 0.00251 0.00126 -0.00108
Br17 0.00049 0.00241 0.00102
Br18 0.00039 -0.00561 0.00043
Br19 -0.00269 0.00159 -0.00073
Br20 -0.00326 -0.00824 0.00084
Br21 0.00089 0.00129 0.00176
Br22 0.00184 -0.00074 -0.00016
Sm1 0.00095 0.00227 0.00003
Sm2 0.01249 -0.01708 0.00992
Sm3 -0.01940 -0.01293 -0.01143
Sm4 0.00181 -0.00365 0.00105
Sm5 0.00041 0.00377 -0.00031
Sm6 -0.00023 -0.00110 0.00001
Sm7 -0.00059 -0.00266 -0.00629
Sm8 0.00033 0.00061 0.00617
Au1 0.02367 0.04281 0.06116
Au2 -0.01825 0.02327 0.00057
Au3 -0.02345 -0.04249 -0.05996
Au4 0.01818 -0.02337 -0.00080
Au5 0.00337 -0.00402 0.00316
Au6 -0.00348 0.00411 -0.00272

Br14 moved by -0.00133 -0.00016 0.01494
Br1 -0.00260 -0.00459 0.00701
Br2 -0.00119 0.00677 0.00746
Br3 -0.00622 0.00140 -0.00182
Br4 0.00591 -0.00153 0.00267
Br5 -0.00129 0.00056 0.00139
Br6 -0.00395 -0.00677 0.00385
Br7 0.00036 0.00583 0.00129
Br8 -0.00415 0.00110 0.00416
Br9 0.00215 0.00610 0.00003
Br10 0.00434 0.00054 0.00763
Br11 0.00339 -0.00111 0.00099
Br12 0.00044 -0.00393 0.00414
Br13 -0.00106 0.00224 -0.00107
Br14 -0.01796 0.00051 -0.05144
Br15 0.00507 -0.00189 -0.00102
Br16 0.00293 0.00138 0.00026
Br17 0.00399 -0.00042 0.00722
Br18 0.00048 -0.00134 0.00058
Br19 -0.00273 0.00172 -0.00058
Br20 -0.00360 -0.00139 -0.00063
Br21 0.00103 -0.00235 0.00053
Br22 0.00240 -0.00068 0.00090
Sm1 0.00010 0.00028 -0.00323
Sm2 0.00620 -0.00669 0.01201
Sm3 0.00623 0.00686 0.01064
Sm4 0.00251 -0.00212 -0.00191
Sm5 -0.00018 0.00113 0.00066
Sm6 -0.00083 -0.00046 -0.00259
Sm7 -0.00219 -0.00049 -0.01229
Sm8 -0.00018 0.00020 0.00408
Au1 0.02357 0.04258 0.05876
Au2 -0.01832 0.02341 0.00094
Au3 -0.02358 -0.04327 -0.06022
Au4 0.01871 -0.02303 -0.00084
Au5 0.00343 -0.00463 0.00291
Au6 -0.00324 0.00407 -0.00247

Br14 moved by 0.00133 0.00016 -0.01494
Br1 0.00123 0.00736 -0.00823
Br2 0.00072 -0.00695 -0.00976
Br3 -0.00608 0.00179 -0.00250
Br4 0.00638 -0.00167 0.00167
Br5 -0.00186 0.00079 -0.00080
Br6 0.00698 0.00530 -0.00436
Br7 0.00829 -0.00782 -0.00677
Br8 -0.00459 0.00102 0.00138
Br9 -0.01006 -0.00630 -0.01313
Br10 0.00371 -0.00021 0.00557
Br11 0.00289 -0.00121 -0.00056
Br12 -0.00663 0.00614 -0.00448
Br13 -0.00027 0.00250 -0.00233
Br14 0.01422 0.00070 0.05159
Br15 0.00004 -0.00123 0.00343
Br16 0.00209 0.00133 -0.00210
Br17 -0.00361 0.00040 -0.00525
Br18 0.00094 -0.00125 0.00051
Br19 -0.00239 0.00141 -0.00182
Br20 -0.00142 -0.00132 0.00245
Br21 0.00037 -0.00240 0.00289
Br22 0.00152 -0.00057 -0.00118
Sm1 0.00150 -0.00010 0.00269
Sm2 -0.00788 0.00671 -0.01141
Sm3 -0.01023 -0.00308 -0.01233
Sm4 0.00138 -0.00180 0.00365
Sm5 0.00085 0.00072 -0.00054
Sm6 0.00016 -0.00139 0.00248
Sm7 0.00145 -0.00030 0.00014
Sm8 0.00086 0.00059 0.00819
Au1 0.02351 0.04293 0.06100
Au2 -0.01803 0.02320 0.00077
Au3 -0.02351 -0.04224 -0.05955
Au4 0.01766 -0.02358 -0.00088
Au5 0.00348 -0.00386 0.00255
Au6 -0.00366 0.00442 -0.00299

Br15 moved by 0.01491 0.00165 -0.00010
Br1 -0.00062 0.00135 -0.00075
Br2 0.00160 -0.00060 -0.00068
Br3 -0.00587 0.00165 -0.00242
Br4 0.00618 -0.00157 0.00218
Br5 -0.00157 0.00066 0.00011
Br6 0.00364 0.00140 0.00311
Br7 0.00467 -0.00247 -0.00098
Br8 -0.00436 0.00108 0.00254
Br9 -0.00414 -0.00026 -0.00620
Br10 0.00402 0.00017 0.00648
Br11 0.00311 -0.00120 0.00011
Br12 -0.00019 0.00000 -0.00327
Br13 -0.00047 0.00241 -0.00189
Br14 -0.00030 0.00186 0.00280
Br15 -0.07216 -0.00241 0.02867
Br16 0.00263 0.00121 -0.00133
Br17 -0.00013 0.00055 -0.00078
Br18 0.00561 -0.00248 -0.01030
Br19 -0.00251 0.00152 -0.00128
Br20 0.00803 -0.00267 0.00267
Br21 -0.00201 0.00015 0.00265
Br22 0.00212 -0.00051 -0.00029
Sm1 -0.00039 -0.00027 -0.00026
Sm2 0.02360 -0.01821 -0.00917
Sm3 0.02894 0.02005 -0.01228
Sm4 0.00143 -0.00148 0.00092
Sm5 -0.00001 0.00058 -0.00102
Sm6 -0.00031 -0.00103 0.00044
Sm7 -0.00099 0.00002 -0.00646
Sm8 0.00036 0.00048 0.00654
Au1 0.02353 0.04272 0.05985
Au2 -0.01807 0.02336 0.00103
Au3 -0.02354 -0.04273 -0.05982
Au4 0.01820 -0.02335 -0.00085
Au5 0.00347 -0.00422 0.00270
Au6 -0.00348 0.00425 -0.00279

Br15 moved by -0.01491 -0.00165 0.00010
Br1 -0.00081 0.00124 -0.00030
Br2 -0.00214 0.00064 -0.00148
Br3 -0.00643 0.00155 -0.00191
Br4 0.00611 -0.00163 0.00215
Br5 -0.00158 0.00069 0.00046
Br6 -0.00048 -0.00272 -0.00363
Br7 0.00403 0.00036 -0.00457
Br8 -0.00437 0.00105 0.00299
Br9 -0.00391 -0.00006 -0.00699
Br10 0.00402 0.00016 0.00670
Br11 0.00316 -0.00112 0.00031
Br12 -0.00613 0.00235 0.00293
Br13 -0.00085 0.00233 -0.00153
Br14 -0.00360 -0.00057 -0.00250
Br15 0.07548 -0.00137 -0.02540
Br16 0.00239 0.00150 -0.00053
Br17 0.00062 -0.00056 0.00288
Br18 -0.00423 -0.00013 0.01125
Br19 -0.00260 0.00161 -0.00114
Br20 -0.01277 -0.00008 -0.00079
Br21 0.00335 -0.00490 0.00077
Br22 0.00179 -0.00075 -0.00001
Sm1 0.00200 0.00046 -0.00024
Sm2 -0.02486 0.01725 0.00941
Sm3 -0.03153 -0.01475 0.00988
Sm4 0.00245 -0.00246 0.00089
Sm5 0.00070 0.00129 0.00110
Sm6 -0.00034 -0.00083 -0.00052
Sm7 0.00033 -0.00083 -0.00584
Sm8 0.00032 0.00032 0.00576
Au1 0.02355 0.04279 0.05992
Au2 -0.01828 0.02325 0.00069
Au3 -0.02354 -0.04278 -0.05996
Au4 0.01814 -0.02326 -0.00087
Au5 0.00343 -0.00426 0.00276
Au6 -0.00343 0.00424 -0.00268

Br15 moved by 0.00137 0.01494 0.00009
Br1 -0.00203 0.00095 0.00105
Br2 0.00077 -0.00063 -0.00283
Br3 -0.00606 0.00152 -0.00185
Br4 0.00616 -0.00145 0.00217
Br5 -0.00158 0.00067 0.00029
Br6 0.00572 0.00175 0.00450
Br7 0.00036 0.00249 -0.00818
Br8 -0.00436 0.00105 0.00268
Br9 -0.00404 -0.00023 -0.00631
Br10 0.00406 0.00017 0.00659
Br11 0.00315 -0.00116 0.00023
Br12 -0.00396 0.00105 0.00055
Br13 -0.00060 0.00237 -0.00208
Br14 -0.00116 0.00748 0.00019
Br15 -0.00050 -0.04786 0.00088
Br16 0.00259 0.00131 -0.00110
Br17 0.00061 0.00328 0.00109
Br18 0.00035 -0.00583 0.00036
Br19 -0.00259 0.00160 -0.00085
Br20 -0.00237 -0.00429 0.00095
Br21 0.00161 0.00891 0.00179
Br22 0.00185 -0.00064 -0.00001
Sm1 0.00068 0.00089 -0.00025
Sm2 -0.01149 0.01469 0.00708
Sm3 0.01106 0.01467 -0.00792
Sm4 0.00197 -0.00286 0.00098
Sm5 0.00040 0.00296 0.00016
Sm6 -0.00040 -0.00096 0.00001
Sm7 -0.00055 -0.00238 -0.00626
Sm8 0.00039 0.00046 0.00613
Au1 0.02354 0.04272 0.05992
Au2 -0.01814 0.02333 0.00080
Au3 -0.02354 -0.04272 -0.05990
Au4 0.01822 -0.02337 -0.00081
Au5 0.00340 -0.00414 0.00285
Au6 -0.00348 0.00423 -0.00287

Br15 moved by -0.00137 -0.01494 -0.00009
Br1 0.00064 0.00165 -0.00214
Br2 -0.00122 0.00064 0.00069
Br3 -0.00623 0.00167 -0.00248
Br4 0.00614 -0.00174 0.00215
Br5 -0.00157 0.00068 0.00028
Br6 -0.00251 -0.00309 -0.00499
Br7 0.00843 -0.00464 0.00273
Br8 -0.00437 0.00108 0.00285
Br9 -0.00400 -0.00009 -0.00688
Br10 0.00398 0.00016 0.00660
Br11 0.00312 -0.00116 0.00019
Br12 -0.00228 0.00125 -0.00099
Br13 -0.00073 0.00237 -0.00134
Br14 -0.00274 -0.00622 0.00013
Br15 0.00346 0.04495 0.00210
Br16 0.00243 0.00140 -0.00075
Br17 -0.00011 -0.00331 0.00101
Br18 0.00096 0.00325 0.00082
Br19 -0.00251 0.00153 -0.00157
Br20 -0.00273 0.00159 0.00091
Br21 -0.00024 -0.01366 0.00162
Br22 0.00206 -0.00062 -0.00028
Sm1 0.00094 -0.00073 -0.00025
Sm2 0.01086 -0.01596 -0.00700
Sm3 -0.01385 -0.00983 0.00572
Sm4 0.00191 -0.00106 0.00085
Sm5 0.00025 -0.00111 -0.00006
Sm6 -0.00026 -0.00089 -0.00008
Sm7 -0.00014 0.00159 -0.00605
Sm8 0.00030 0.00034 0.00617
Au1 0.02354 0.04279 0.05985
Au2 -0.01820 0.02328 0.00093
Au3 -0.02354 -0.04279 -0.05987
Au4 0.01812 -0.02324 -0.00091
Au5 0.00351 -0.00434 0.00262
Au6 -0.00343 0.00425 -0.00259

Br15 moved by -0.00133 -0.00016 0.01494
Br1 -0.00064 0.00145 -0.00069
Br2 0.00049 -0.00032 -0.00087
Br3 -0.00628 0.00146 -0.00154
Br4 0.00603 -0.00158 0.00273
Br5 -0.00149 0.00064 0.00092
Br6 0.00537 0.00230 0.00292
Br7 0.00828 -0.00542 0.00118
Br8 -0.00427 0.00109 0.00356
Br9 -0.00369 -0.00007 -0.00684
Br10 0.00406 0.00022 0.00694
Br11 0.00324 -0.00110 0.00062
Br12 -0.00641 0.00245 0.00316
Br13 -0.00084 0.00202 -0.00169
Br14 -0.00362 0.00073 -0.00245
Br15 0.03592 -0.00429 -0.04474
Br16 0.00258 0.00175 -0.00015
Br17 0.00018 -0.00004 0.00087
Br18 -0.01498 0.00003 0.01895
Br19 -0.00267 0.00193 -0.00107
Br20 -0.00207 -0.00135 -0.00035
Br21 0.00188 -0.00263 0.00101
Br22 0.00194 -0.00112 0.00048
Sm1 0.00335 -0.00003 -0.00201
Sm2 -0.01199 0.00984 0.01158
Sm3 -0.01439 -0.00608 0.01030
Sm4 0.00205 -0.00198 0.00049
Sm5 -0.00044 0.00154 -0.00039
Sm6 -0.00045 -0.00080 -0.00154
Sm7 -0.00152 -0.00072 -0.00640
Sm8 0.00026 0.00038 0.00483
Au1 0.02364 0.04263 0.05988
Au2 -0.01818 0.02338 0.00078
Au3 -0.02358 -0.04285 -0.06011
Au4 0.01820 -0.02321 -0.00076
Au5 0.00346 -0.00440 0.00283
Au6 -0.00342 0.00415 -0.00244

Br15 moved by 0.00133 0.00016 -0.01494
Br1 -0.00080 0.00115 -0.00035
Br2 -0.00102 0.00035 -0.00124
Br3 -0.00602 0.00174 -0.00278
Br4 0.00627 -0.00162 0.00160
Br5 -0.00166 0.00072 -0.00035
Br6 -0.00214 -0.00358 -0.00343
Br7 0.00053 0.00319 -0.00665
Br8 -0.00446 0.00103 0.00198
Br9 -0.00435 -0.00026 -0.00635
Br10 0.00399 0.00011 0.00625
Br11 0.00303 -0.00122 -0.00019
Br12 0.00000 -0.00008 -0.00347
Br13 -0.00048 0.00272 -0.00172
Br14 -0.00029 0.00053 0.00273
Br15 -0.03145 0.00117 0.04726
Br16 0.00243 0.00095 -0.00170
Br17 0.00032 0.00001 0.00127
Br18 0.01690 -0.00266 -0.01847
Br19 -0.00244 0.00119 -0.00134
Br20 -0.00302 -0.00135 0.00217
Br21 -0.00055 -0.00212 0.00239
Br22 0.00197 -0.00013 -0.00077
Sm1 -0.00179 0.00020 0.00149
Sm2 0.01050 -0.01018 -0.01095
Sm3 0.01066 0.01017 -0.01198
Sm4 0.00184 -0.00194 0.00128
Sm5 0.00111 0.00032 0.00049
Sm6 -0.00021 -0.00105 0.00145
Sm7 0.00082 -0.00009 -0.00591
Sm8 0.00043 0.00042 0.00746
Au1 0.02345 0.04288 0.05990
Au2 -0.01816 0.02323 0.00093
Au3 -0.02350 -0.04266 -0.05966
Au4 0.01814 -0.02340 -0.00096
Au5 0.00345 -0.00408 0.00263
Au6 -0.00349 0.00433 -0.00302

Br16 moved by 0.01491 0.00165 -0.00010
Br1 0.00006 0.00089 0.00239
Br2 -0.00117 0.00065 0.00127
Br3 -0.00618 0.00161 -0.00241
Br4 0.00605 -0.00138 0.00236
Br5 -0.00103 -0.00189 -0.00315
Br6 0.00162 -0.00066 0.00002
Br7 0.00440 -0.00106 -0.00239
Br8 -0.00164 0.00516 -0.00331
Br9 -0.00392 -0.00012 -0.00637
Br10 0.00509 -0.00441 0.01097
Br11 0.00558 0.00306 0.00499
Br12 -0.00300 0.00121 -0.00002
Br13 0.00080 0.00334 -0.00303
Br14 -0.00207 0.00064 0.00056
Br15 0.00265 -0.00150 0.00133
Br16 -0.06312 -0.00177 -0.01299
Br17 -0.00012 0.00287 -0.00276
Br18 -0.00049 -0.00239 -0.00063
Br19 0.00797 0.00043 0.00021
Br20 -0.00258 -0.00130 0.00134
Br21 0.00081 -0.00247 0.00169
Br22 0.00049 0.00101 -0.00135
Sm1 0.02502 0.01394 0.01119
Sm2 -0.00016 0.00005 -0.00040
Sm3 -0.00110 0.00162 -0.00146
Sm4 0.02074 -0.01673 0.01062
Sm5 0.00020 0.00106 -0.00066
Sm6 0.00320 -0.00035 -0.00797
Sm7 -0.00060 -0.00050 -0.00679
Sm8 0.00302 -0.00031 0.00648
Au1 0.02349 0.04259 0.05979
Au2 -0.01831 0.02340 0.00094
Au3 -0.02358 -0.04312 -0.06009
Au4 0.01808 -0.02335 -0.00112
Au5 0.00336 -0.00456 0.00299
Au6 -0.00360 0.00432 -0.00223

Br16 moved by -0.01491 -0.00165 0.00010
Br1 -0.00148 0.00169 -0.00342
Br2 0.00067 -0.00060 -0.00336
Br3 -0.00612 0.00159 -0.00191
Br4 0.00625 -0.00180 0.00198
Br5 -0.00213 0.00325 0.00373
Br6 0.00154 -0.00070 -0.00059
Br7 0.00433 -0.00106 -0.00313
Br8 -0.00704 -0.00297 0.00876
Br9 -0.00412 -0.00020 -0.00681
Br10 0.00298 0.00478 0.00218
Br11 0.00067 -0.00547 -0.00469
Br12 -0.00327 0.00111 -0.00040
Br13 -0.00213 0.00142 -0.00039
Br14 -0.00183 0.00062 -0.00025
Br15 0.00245 -0.00163 0.00108
Br16 0.06694 0.00403 0.01032
Br17 0.00064 -0.00291 0.00490
Br18 0.00192 -0.00022 0.00167
Br19 -0.01278 0.00264 -0.00258
Br20 -0.00244 -0.00141 0.00052
Br21 0.00051 -0.00226 0.00173
Br22 0.00342 -0.00227 0.00104
Sm1 -0.02260 -0.01277 -0.01106
Sm2 -0.00144 -0.00022 0.00088
Sm3 -0.00278 0.00231 -0.00036
Sm4 -0.01671 0.01226 -0.00855
Sm5 0.00045 0.00079 0.00073
Sm6 -0.00399 -0.00150 0.00793
Sm7 -0.00009 -0.00030 -0.00552
Sm8 -0.00238 0.00111 0.00582
Au1 0.02358 0.04292 0.05998
Au2 -0.01804 0.02321 0.00077
Au3 -0.02350 -0.04239 -0.05967
Au4 0.01827 -0.02326 -0.00059
Au5 0.00355 -0.00393 0.00249
Au6 -0.00331 0.00416 -0.00323

Br16 moved by 0.00137 0.01494 0.00009
Br1 -0.00081 -0.00060 -0.00049
Br2 0.00007 0.00342 -0.00100
Br3 -0.00613 0.00194 -0.00220
Br4 0.00623 -0.00178 0.00202
Br5 -0.00475 0.00509 0.00626
Br6 0.00160 -0.00066 -0.00030
Br7 0.00438 -0.00107 -0.00280
Br8 -0.00029 0.00492 -0.00356
Br9 -0.00403 -0.00022 -0.00663
Br10 0.00070 0.00539 0.00040
Br11 0.00573 0.00179 0.00421
Br12 -0.00312 0.00118 -0.00017
Br13 -0.00014 0.00817 -0.00163
Br14 -0.00199 0.00072 0.00022
Br15 0.00242 -0.00159 0.00161
Br16 -0.00034 -0.06044 0.00243
Br17 0.00170 0.00380 -0.00572
Br18 0.00006 0.00242 0.00706
Br19 -0.00258 -0.00136 -0.00122
Br20 -0.00246 -0.00128 0.00086
Br21 0.00081 -0.00241 0.00130
Br22 0.00247 0.00624 -0.00018
Sm1 0.01367 0.01073 0.00701
Sm2 -0.00069 0.00121 0.00027
Sm3 -0.00211 0.00025 -0.00089
Sm4 -0.01002 0.01212 -0.00692
Sm5 0.00029 0.00091 0.00002
Sm6 0.00001 0.00326 -0.00031
Sm7 -0.00050 -0.00040 -0.00619
Sm8 -0.00007 -0.00218 0.00619
Au1 0.02359 0.04281 0.05989
Au2 -0.01811 0.02332 0.00090
Au3 -0.02364 -0.04244 -0.05965
Au4 0.01818 -0.02328 -0.00122
Au5 0.00337 -0.00441 0.00286
Au6 -0.00348 0.00445 -0.00244

Br16 moved by -0.00137 -0.01494 -0.00009
Br1 -0.00062 0.00319 -0.00055
Br2 -0.00059 -0.00339 -0.00109
Br3 -0.00617 0.00126 -0.00213
Br4 0.00606 -0.00140 0.00233
Br5 0.00165 -0.00376 -0.00578
Br6 0.00156 -0.00069 -0.00026
Br7 0.00436 -0.00105 -0.00272
Br8 -0.00838 -0.00279 0.00899
Br9 -0.00401 -0.00011 -0.00655
Br10 0.00726 -0.00499 0.01268
Br11 0.00049 -0.00412 -0.00386
Br12 -0.00315 0.00114 -0.00025
Br13 -0.00117 -0.00343 -0.00180
Br14 -0.00191 0.00053 0.00009
Br15 0.00268 -0.00154 0.00081
Br16 0.00377 0.06330 -0.00517
Br17 -0.00123 -0.00386 0.00796
Br18 0.00135 -0.00498 -0.00590
Br19 -0.00257 0.00449 -0.00122
Br20 -0.00255 -0.00143 0.00100
Br21 0.00051 -0.00233 0.00213
Br22 0.00147 -0.00753 -0.00012
Sm1 -0.01123 -0.00993 -0.00699
Sm2 -0.00090 -0.00138 0.00021
Sm3 -0.00177 0.00368 -0.00093
Sm4 0.01470 -0.01683 0.00926
Sm5 0.00036 0.00094 0.00004
Sm6 -0.00065 -0.00511 0.00019
Sm7 -0.00018 -0.00039 -0.00614
Sm8 0.00077 0.00296 0.00612
Au1 0.02348 0.04270 0.05988
Au2 -0.01823 0.02330 0.00081
Au3 -0.02344 -0.04307 -0.06012
Au4 0.01817 -0.02333 -0.00050
Au5 0.00354 -0.00408 0.00262
Au6 -0.00344 0.00403 -0.00301

Br16 moved by -0.00133 -0.00016 0.01494
Br1 0.00258 0.00106 0.00512
Br2 -0.00052 0.00003 -0.00078
Br3 -0.00626 0.00150 -0.00121
Br4 0.00574 -0.00038 0.00370
Br5 -0.00552 0.00643 0.00310
Br6 0.00185 -0.00073 0.00120
Br7 0.00459 -0.00100 -0.00131
Br8 -0.00930 -0.00409 0.00593
Br9 -0.00389 -0.00002 -0.00582
Br10 0.00715 -0.00562 0.01090
Br11 0.00622 0.00258 0.00321
Br12 -0.00301 0.00123 0.00048
Br13 0.00202 0.00188 -0.00390
Br14 -0.00146 0.00073 0.00133
Br15 0.00217 -0.00172 0.00193
Br16 -0.00451 0.00706 -0.06860
Br17 -0.00194 -0.00682 0.01014
Br18 -0.00009 0.00487 0.00870
Br19 -0.00178 0.00154 -0.00244
Br20 -0.00207 -0.00147 0.00230
Br21 0.00039 -0.00216 0.00245
Br22 0.00077 -0.00056 -0.00169
Sm1 0.00503 0.00122 0.00936
Sm2 -0.00026 -0.00018 -0.00304
Sm3 -0.00263 0.00214 -0.00425
Sm4 0.00743 -0.00555 0.01162
Sm5 0.00012 0.00119 -0.00290
Sm6 -0.00221 -0.00078 0.01493
Sm7 -0.00045 -0.00046 -0.00878
Sm8 0.00015 0.00027 0.00661
Au1 0.02327 0.04244 0.05946
Au2 -0.01833 0.02348 0.00071
Au3 -0.02291 -0.04347 -0.05964
Au4 0.01828 -0.02314 -0.00083
Au5 0.00304 -0.00537 0.00389
Au6 -0.00366 0.00387 -0.00188

Br16 moved by 0.00133 0.00016 -0.01494
Br1 -0.00390 0.00152 -0.00604
Br2 0.00003 0.00000 -0.00138
Br3 -0.00604 0.00170 -0.00313
Br4 0.00656 -0.00285 0.00060
Br5 0.00245 -0.00519 -0.00256
Br6 0.00130 -0.00063 -0.00179
Br7 0.00414 -0.00112 -0.00424
Br8 0.00067 0.00631 -0.00044
Br9 -0.00415 -0.00031 -0.00738
Br10 0.00082 0.00608 0.00223
Br11 -0.00001 -0.00498 -0.00284
Br12 -0.00326 0.00109 -0.00090
Br13 -0.00334 0.00286 0.00049
Br14 -0.00245 0.00053 -0.00104
Br15 0.00294 -0.00141 0.00048
Br16 0.00932 -0.00434 0.06827
Br17 0.00236 0.00657 -0.00781
Br18 0.00148 -0.00727 -0.00747
Br19 -0.00341 0.00160 0.00002
Br20 -0.00295 -0.00123 -0.00046
Br21 0.00093 -0.00257 0.00096
Br22 0.00314 -0.00069 0.00141
Sm1 -0.00336 -0.00092 -0.00989
Sm2 -0.00133 0.00000 0.00360
Sm3 -0.00127 0.00180 0.00249
Sm4 -0.00346 0.00145 -0.00987
Sm5 0.00053 0.00066 0.00301
Sm6 0.00162 -0.00107 -0.01671
Sm7 -0.00024 -0.00033 -0.00350
Sm8 0.00053 0.00053 0.00565
Au1 0.02382 0.04307 0.06031
Au2 -0.01802 0.02313 0.00102
Au3 -0.02418 -0.04203 -0.06014
Au4 0.01806 -0.02347 -0.00088
Au5 0.00387 -0.00309 0.00155
Au6 -0.00324 0.00462 -0.00360

Sm1 moved by 0.01491 0.00165 -0.00010
Br1 0.00506 0.00116 -0.00239
Br2 0.00802 0.00364 0.00139
Br3 -0.00617 0.00165 -0.00206
Br4 0.00623 -0.00187 0.00239
Br5 0.00152 -0.00017 0.00056
Br6 0.00170 -0.00068 -0.00001
Br7 0.00450 -0.00109 -0.00232
Br8 -0.00029 0.00158 0.00216
Br9 -0.00404 -0.00020 -0.00652
Br10 0.00432 0.00042 0.00666
Br11 0.00242 -0.00150 -0.00080
Br12 -0.00322 0.00123 -0.00003
Br13 0.03297 0.01511 -0.01211
Br14 -0.00095 0.00014 -0.00041
Br15 0.00133 -0.00151 0.00367
Br16 0.02607 0.01215 0.00532
Br17 0.00209 -0.00077 0.00120
Br18 0.01329 -0.00117 0.00079
Br19 0.02118 -0.01039 -0.00952
Br20 -0.00187 -0.00117 0.00153
Br21 0.00022 -0.00240 0.00178
Br22 0.02175 -0.01396 0.00760
Sm1 -0.09960 -0.01371 0.00017
Sm2 -0.00229 0.00582 -0.00347
Sm3 -0.00701 -0.00343 -0.00358
Sm4 -0.02496 0.01070 0.00033
Sm5 0.00039 0.00114 -0.00051
Sm6 -0.00193 -0.00152 0.00635
Sm7 -0.00033 -0.00056 -0.00641
Sm8 -0.00057 0.00105 0.00796
Au1 0.02358 0.04274 0.05981
Au2 -0.01822 0.02331 0.00082
Au3 -0.02371 -0.04261 -0.05982
Au4 0.01820 -0.02320 -0.00074
Au5 0.00355 -0.00411 0.00291
Au6 -0.00325 0.00417 -0.00268

Sm1 moved by -0.01491 -0.00165 0.00010
Br1 -0.00650 0.00142 0.00134
Br2 -0.00854 -0.00350 -0.00343
Br3 -0.00612 0.00155 -0.00226
Br4 0.00607 -0.00133 0.00195
Br5 -0.00467 0.00152 0.00006
Br6 0.00146 -0.00068 -0.00056
Br7 0.00423 -0.00103 -0.00321
Br8 -0.00848 0.00054 0.00335
Br9 -0.00399 -0.00013 -0.00666
Br10 0.00370 -0.00010 0.00654
Br11 0.00384 -0.00082 0.00121
Br12 -0.00304 0.00109 -0.00038
Br13 -0.03282 -0.00901 0.00817
Br14 -0.00299 0.00112 0.00073
Br15 0.00378 -0.00162 -0.00125
Br16 -0.02195 -0.01043 -0.00769
Br17 -0.00161 0.00074 0.00091
Br18 -0.01278 -0.00137 0.00080
Br19 -0.02595 0.01284 0.00690
Br20 -0.00316 -0.00154 0.00032
Br21 0.00111 -0.00234 0.00163
Br22 -0.01795 0.01321 -0.00807
Sm1 0.10131 0.01352 -0.00002
Sm2 0.00076 -0.00606 0.00400
Sm3 0.00318 0.00741 0.00182
Sm4 0.02883 -0.01461 0.00161
Sm5 0.00026 0.00072 0.00058
Sm6 0.00129 -0.00031 -0.00650
Sm7 -0.00036 -0.00023 -0.00592
Sm8 0.00127 -0.00027 0.00433
Au1 0.02350 0.04277 0.05996
Au2 -0.01813 0.02330 0.00090
Au3 -0.02337 -0.04290 -0.05997
Au4 0.01815 -0.02341 -0.00097
Au5 0.00336 -0.00437 0.00255
Au6 -0.00367 0.00431 -0.00277

Sm1 moved by 0.00137 0.01494 0.00009
Br1 -0.00523 0.01112 -0.00883
Br2 0.00597 0.01004 0.00877
Br3 -0.00615 0.00169 -0.00258
Br4 0.00637 -0.00189 0.00178
Br5 -0.00183 -0.00272 0.00027
Br6 0.00145 -0.00082 -0.00023
Br7 0.00451 -0.00102 -0.00278
Br8 -0.00417 0.00554 0.00226
Br9 -0.00396 0.00005 -0.00649
Br10 0.00371 0.00190 0.00733
Br11 0.00366 -0.00344 -0.00034
Br12 -0.00301 0.00108 -0.00014
Br13 0.01956 0.01584 -0.00875
Br14 -0.00205 -0.00156 0.00023
Br15 0.00198 -0.00071 0.00130
Br16 0.01665 0.01118 0.00180
Br17 0.00021 -0.00373 0.00116
Br18 0.00087 0.00559 0.00058
Br19 -0.01942 0.01688 0.00628
Br20 -0.00245 -0.00005 0.00087
Br21 0.00125 -0.00338 0.00169
Br22 -0.01512 0.01765 -0.00769
Sm1 -0.00715 -0.13676 0.00034
Sm2 0.00520 -0.00232 -0.00351
Sm3 -0.00796 0.00372 0.00263
Sm4 0.00758 0.05624 0.00183
Sm5 0.00021 0.00134 0.00006
Sm6 -0.00088 -0.00196 0.00831
Sm7 -0.00046 -0.00066 -0.00606
Sm8 0.00056 0.00114 0.00076
Au1 0.02360 0.04249 0.05987
Au2 -0.01798 0.02328 0.00083
Au3 -0.02396 -0.04267 -0.06068
Au4 0.01816 -0.02329 -0.00062
Au5 0.00359 -0.00403 0.00261
Au6 -0.00331 0.00424 -0.00286

Sm1 moved by -0.00137 -0.01494 -0.00009
Br1 0.00385 -0.00923 0.00845
Br2 -0.00631 -0.00933 -0.01018
Br3 -0.00615 0.00151 -0.00175
Br4 0.00593 -0.00131 0.00256
Br5 -0.00132 0.00407 0.00034
Br6 0.00170 -0.00053 -0.00034
Br7 0.00422 -0.00111 -0.00275
Br8 -0.00460 -0.00341 0.00314
Br9 -0.00408 -0.00037 -0.00669
Br10 0.00433 -0.00157 0.00591
Br11 0.00260 0.00112 0.00076
Br12 -0.00325 0.00124 -0.00028
Br13 -0.01979 -0.01017 0.00498
Br14 -0.00187 0.00282 0.00008
Br15 0.00312 -0.00242 0.00116
Br16 -0.01240 -0.00915 -0.00404
Br17 0.00030 0.00370 0.00092
Br18 0.00047 -0.00819 0.00060
Br19 0.01520 -0.01489 -0.00909
Br20 -0.00255 -0.00265 0.00096
Br21 0.00007 -0.00136 0.00171
Br22 0.01822 -0.01786 0.00688
Sm1 0.00823 0.13677 -0.00057
Sm2 -0.00683 0.00221 0.00400
Sm3 0.00403 0.00015 -0.00444
Sm4 -0.00363 -0.06015 0.00000
Sm5 0.00044 0.00051 0.00002
Sm6 0.00025 0.00015 -0.00845
Sm7 -0.00023 -0.00013 -0.00624
Sm8 0.00015 -0.00038 0.01150
Au1 0.02349 0.04302 0.05990
Au2 -0.01836 0.02333 0.00089
Au3 -0.02313 -0.04285 -0.05910
Au4 0.01818 -0.02332 -0.00110
Au5 0.00332 -0.00446 0.00285
Au6 -0.00361 0.00425 -0.00260

Sm1 moved by -0.00133 -0.00016 0.01494
Br1 0.00168 -0.00804 0.02206
Br2 0.00385 0.00862 0.02218
Br3 -0.00576 0.00196 -0.00473
Br4 0.00642 -0.00164 0.00058
Br5 -0.00183 0.00069 0.00044
Br6 0.00081 -0.00043 -0.00366
Br7 0.00382 -0.00125 -0.00700
Br8 -0.01026 0.00023 -0.00081
Br9 -0.00437 -0.00065 -0.00884
Br10 0.00296 -0.00030 0.00576
Br11 0.00248 -0.00127 0.00056
Br12 -0.00333 0.00093 -0.00205
Br13 -0.01315 -0.00379 0.00840
Br14 -0.00258 0.00047 -0.00279
Br15 0.00263 -0.00156 -0.00075
Br16 0.01083 0.00621 0.00911
Br17 0.00185 -0.00007 0.00396
Br18 -0.00555 -0.00084 0.00389
Br19 -0.01468 0.01036 0.00999
Br20 -0.00324 -0.00126 -0.00251
Br21 0.00078 -0.00243 0.00130
Br22 0.01189 -0.01044 0.01181
Sm1 0.00936 0.00242 -0.08267
Sm2 -0.00397 -0.00414 0.00908
Sm3 -0.00459 0.00646 0.00756
Sm4 0.00334 -0.00253 -0.02385
Sm5 0.00097 -0.00041 0.00781
Sm6 0.00505 0.00374 0.00436
Sm7 0.00053 0.00057 0.00049
Sm8 0.00448 -0.00452 0.01078
Au1 0.02378 0.04365 0.06098
Au2 -0.01800 0.02297 0.00102
Au3 -0.02370 -0.04194 -0.05904
Au4 0.01820 -0.02378 -0.00141
Au5 0.00324 -0.00375 0.00111
Au6 -0.00395 0.00575 -0.00309

Sm1 moved by 0.00133 0.00016 -0.01494
Br1 -0.00309 0.00974 -0.02224
Br2 -0.00418 -0.00773 -0.02339
Br3 -0.00653 0.00123 0.00040
Br4 0.00588 -0.00156 0.00374
Br5 -0.00133 0.00066 0.00009
Br6 0.00234 -0.00093 0.00308
Br7 0.00491 -0.00086 0.00146
Br8 0.00163 0.00190 0.00557
Br9 -0.00367 0.00032 -0.00436
Br10 0.00509 0.00062 0.00742
Br11 0.00379 -0.00105 -0.00018
Br12 -0.00294 0.00139 0.00163
Br13 0.01199 0.00870 -0.01174
Br14 -0.00134 0.00079 0.00312
Br15 0.00246 -0.00157 0.00319
Br16 -0.00596 -0.00368 -0.01098
Br17 -0.00134 0.00004 -0.00184
Br18 0.00650 -0.00172 -0.00254
Br19 0.00971 -0.00746 -0.01234
Br20 -0.00177 -0.00145 0.00436
Br21 0.00053 -0.00231 0.00212
Br22 -0.00812 0.00944 -0.01208
Sm1 -0.00746 -0.00227 0.08083
Sm2 0.00236 0.00393 -0.00857
Sm3 0.00069 -0.00250 -0.00935
Sm4 0.00056 -0.00141 0.02551
Sm5 -0.00031 0.00227 -0.00772
Sm6 -0.00578 -0.00567 -0.00440
Sm7 -0.00122 -0.00137 -0.01280
Sm8 -0.00384 0.00539 0.00154
Au1 0.02331 0.04187 0.05880
Au2 -0.01835 0.02364 0.00070
Au3 -0.02338 -0.04357 -0.06073
Au4 0.01814 -0.02283 -0.00029
Au5 0.00367 -0.00473 0.00436
Au6 -0.00296 0.00274 -0.00237

Sm3 moved by 0.01491 0.00165 -0.00010
Br1 0.00118 0.00043 -0.00029
Br2 0.01365 -0.00003 -0.00170
Br3 -0.00601 0.00136 -0.00161
Br4 0.00614 -0.00159 0.00240
Br5 -0.00140 0.00059 0.00055
Br6 0.00588 -0.00043 -0.00043
Br7 0.00734 -0.00210 -0.00246
Br8 -0.00431 0.00111 0.00314
Br9 -0.00420 -0.00038 -0.00751
Br10 0.00391 0.00018 0.00674
Br11 0.00309 -0.00121 0.00029
Br12 -0.00368 0.00160 -0.00066
Br13 -0.00198 0.00242 0.00077
Br14 0.02949 0.01677 0.01210
Br15 0.03283 0.00886 -0.00912
Br16 0.00337 0.00092 -0.00151
Br17 0.00619 -0.00030 -0.00058
Br18 0.00870 0.00125 0.00216
Br19 -0.00301 0.00153 -0.00114
Br20 0.01604 -0.01401 0.00751
Br21 0.02542 -0.01474 -0.00620
Br22 0.00273 -0.00038 0.00049
Sm1 -0.00434 -0.00526 -0.00297
Sm2 -0.02789 0.01441 -0.00059
Sm3 -0.10742 -0.01564 -0.00355
Sm4 0.00063 0.00383 -0.00281
Sm5 -0.00102 0.00206 0.00337
Sm6 -0.00031 -0.00100 -0.00017
Sm7 -0.00147 -0.00093 -0.00223
Sm8 0.00047 0.00045 0.00559
Au1 0.02349 0.04280 0.06024
Au2 -0.01811 0.02337 0.00087
Au3 -0.02356 -0.04265 -0.06003
Au4 0.01805 -0.02331 -0.00082
Au5 0.00356 -0.00426 0.00280
Au6 -0.00345 0.00428 -0.00263

Sm3 moved by -0.01491 -0.00165 0.00010
Br1 -0.00258 0.00215 -0.00075
Br2 -0.01322 0.00000 -0.00096
Br3 -0.00628 0.00184 -0.00272
Br4 0.00616 -0.00160 0.00192
Br5 -0.00175 0.00076 0.00001
Br6 -0.00269 -0.00093 -0.00011
Br7 0.00139 -0.00003 -0.00312
Br8 -0.00442 0.00101 0.00239
Br9 -0.00383 0.00005 -0.00567
Br10 0.00413 0.00015 0.00645
Br11 0.00318 -0.00112 0.00013
Br12 -0.00258 0.00073 0.00022
Br13 0.00065 0.00232 -0.00419
Br14 -0.03232 -0.01427 -0.01112
Br15 -0.02904 -0.01328 0.01208
Br16 0.00167 0.00178 -0.00037
Br17 -0.00566 0.00030 0.00270
Br18 -0.00727 -0.00397 -0.00118
Br19 -0.00210 0.00160 -0.00127
Br20 -0.02090 0.01081 -0.00547
Br21 -0.02448 0.01074 0.00982
Br22 0.00119 -0.00088 -0.00078
Sm1 0.00587 0.00538 0.00244
Sm2 0.02630 -0.01459 0.00094
Sm3 0.10305 0.01953 0.00091
Sm4 0.00319 -0.00769 0.00458
Sm5 0.00167 -0.00019 -0.00328
Sm6 -0.00035 -0.00086 0.00012
Sm7 0.00077 0.00013 -0.01001
Sm8 0.00022 0.00035 0.00673
Au1 0.02359 0.04272 0.05954
Au2 -0.01823 0.02325 0.00085
Au3 -0.02352 -0.04285 -0.05975
Au4 0.01829 -0.02331 -0.00090
Au5 0.00335 -0.00422 0.00267
Au6 -0.00346 0.00421 -0.00284

Sm3 moved by 0.00137 0.01494 0.00009
Br1 -0.00064 -0.00245 -0.00004
Br2 0.00037 0.00691 -0.00172
Br3 -0.00636 0.00187 -0.00182
Br4 0.00616 -0.00154 0.00258
Br5 -0.00145 0.00078 0.00022
Br6 0.00182 0.00373 0.00016
Br7 0.00423 -0.00451 -0.00277
Br8 -0.00451 0.00098 0.00279
Br9 -0.00365 -0.00216 -0.00719
Br10 0.00395 -0.00007 0.00646
Br11 0.00300 -0.00110 0.00013
Br12 -0.00365 0.00324 0.00020
Br13 -0.00123 0.00327 -0.00181
Br14 0.01861 0.01527 0.00815
Br15 0.02082 0.00964 -0.00600
Br16 0.00242 -0.00037 -0.00087
Br17 -0.00398 0.01050 -0.00780
Br18 0.00675 0.00690 0.00919
Br19 -0.00200 0.00061 -0.00118
Br20 -0.01656 0.01286 -0.00293
Br21 -0.01861 0.01661 0.00974
Br22 0.00198 0.00106 -0.00025
Sm1 -0.00527 0.00191 0.00352
Sm2 0.00294 0.05831 0.00062
Sm3 -0.01363 -0.13732 -0.00456
Sm4 0.00788 -0.00482 -0.00261
Sm5 0.00089 0.00197 -0.00836
Sm6 -0.00021 -0.00134 -0.00004
Sm7 -0.00051 -0.00134 -0.00079
Sm8 0.00048 0.00057 0.00606
Au1 0.02398 0.04264 0.06072
Au2 -0.01813 0.02328 0.00061
Au3 -0.02362 -0.04250 -0.05985
Au4 0.01798 -0.02330 -0.00082
Au5 0.00334 -0.00418 0.00286
Au6 -0.00361 0.00404 -0.00259

Sm3 moved by -0.00137 -0.01494 -0.00009
Br1 -0.00080 0.00504 -0.00098
Br2 -0.00079 -0.00689 -0.00052
Br3 -0.00593 0.00133 -0.00251
Br4 0.00614 -0.00165 0.00175
Br5 -0.00170 0.00058 0.00035
Br6 0.00138 -0.00509 -0.00061
Br7 0.00450 0.00238 -0.00281
Br8 -0.00423 0.00115 0.00274
Br9 -0.00438 0.00182 -0.00600
Br10 0.00409 0.00039 0.00673
Br11 0.00327 -0.00123 0.00029
Br12 -0.00261 -0.00092 -0.00066
Br13 -0.00008 0.00147 -0.00165
Br14 -0.02153 -0.01318 -0.00732
Br15 -0.01676 -0.01371 0.00880
Br16 0.00259 0.00308 -0.00099
Br17 0.00446 -0.00984 0.00924
Br18 -0.00548 -0.01017 -0.00883
Br19 -0.00310 0.00251 -0.00123
Br20 0.01224 -0.01641 0.00519
Br21 0.01895 -0.02015 -0.00592
Br22 0.00191 -0.00232 -0.00004
Sm1 0.00691 -0.00168 -0.00401
Sm2 -0.00457 -0.05843 -0.00015
Sm3 0.01014 0.14095 0.00240
Sm4 -0.00396 0.00082 0.00442
Sm5 -0.00026 -0.00008 0.00850
Sm6 -0.00045 -0.00052 -0.00003
Sm7 -0.00021 0.00051 -0.01147
Sm8 0.00021 0.00022 0.00625
Au1 0.02310 0.04287 0.05906
Au2 -0.01821 0.02333 0.00111
Au3 -0.02346 -0.04301 -0.05992
Au4 0.01836 -0.02331 -0.00090
Au5 0.00357 -0.00431 0.00260
Au6 -0.00330 0.00444 -0.00288

Sm3 moved by -0.00133 -0.00016 0.01494
Br1 0.00091 0.00116 0.00248
Br2 -0.00622 0.00038 0.00216
Br3 -0.00641 0.00194 -0.00499
Br4 0.00645 -0.00206 -0.00050
Br5 -0.00226 0.00095 -0.00304
Br6 -0.00485 0.00089 -0.00470
Br7 0.00423 -0.00107 -0.00284
Br8 -0.00489 0.00092 -0.00093
Br9 -0.00465 -0.00043 -0.00650
Br10 0.00363 -0.00031 0.00432
Br11 0.00270 -0.00130 -0.00163
Br12 -0.00447 0.00116 -0.00100
Br13 -0.00049 0.00225 -0.00362
Br14 0.00976 0.00813 0.01194
Br15 -0.01069 -0.00859 0.01227
Br16 0.00185 0.00148 -0.00431
Br17 0.00261 -0.00825 0.02254
Br18 0.00433 0.00655 0.02241
Br19 -0.00250 0.00163 -0.00161
Br20 0.00662 -0.00950 0.01195
Br21 -0.01139 0.00683 0.01188
Br22 0.00129 -0.00073 -0.00304
Sm1 -0.00181 0.00431 0.00820
Sm2 0.00068 -0.00029 -0.02435
Sm3 0.00482 0.00093 -0.07930
Sm4 -0.00123 -0.00573 0.00925
Sm5 0.00557 -0.00711 0.00510
Sm6 0.00068 -0.00169 0.00761
Sm7 0.00512 0.00495 -0.00138
Sm8 0.00112 0.00055 0.01286
Au1 0.02322 0.04366 0.05999
Au2 -0.01835 0.02271 0.00091
Au3 -0.02341 -0.04225 -0.05860
Au4 0.01822 -0.02353 -0.00095
Au5 0.00337 -0.00356 0.00112
Au6 -0.00355 0.00501 -0.00374

Sm3 moved by 0.00133 0.00016 -0.01494
Br1 -0.00234 0.00143 -0.00354
Br2 0.00620 -0.00040 -0.00456
Br3 -0.00589 0.00126 0.00065
Br4 0.00585 -0.00114 0.00483
Br5 -0.00089 0.00039 0.00362
Br6 0.00792 -0.00223 0.00474
Br7 0.00451 -0.00105 -0.00266
Br8 -0.00384 0.00121 0.00647
Br9 -0.00339 0.00011 -0.00664
Br10 0.00441 0.00064 0.00888
Br11 0.00356 -0.00103 0.00205
Br12 -0.00182 0.00116 0.00059
Br13 -0.00082 0.00249 0.00017
Br14 -0.01350 -0.00668 -0.01168
Br15 0.01560 0.00525 -0.00991
Br16 0.00317 0.00122 0.00243
Br17 -0.00211 0.00912 -0.02131
Br18 -0.00306 -0.00999 -0.02220
Br19 -0.00260 0.00149 -0.00081
Br20 -0.01149 0.00657 -0.01008
Br21 0.01261 -0.01138 -0.00855
Br22 0.00262 -0.00052 0.00274
Sm1 0.00341 -0.00417 -0.00871
Sm2 -0.00229 0.00010 0.02499
Sm3 -0.00907 0.00308 0.07897
Sm4 0.00513 0.00182 -0.00746
Sm5 -0.00485 0.00887 -0.00505
Sm6 -0.00133 -0.00016 -0.00769
Sm7 -0.00575 -0.00568 -0.01094
Sm8 -0.00044 0.00024 -0.00057
Au1 0.02385 0.04185 0.05977
Au2 -0.01799 0.02389 0.00080
Au3 -0.02367 -0.04326 -0.06117
Au4 0.01812 -0.02308 -0.00077
Au5 0.00354 -0.00492 0.00433
Au6 -0.00336 0.00348 -0.00172

Sm5 moved by 0.01491 0.00165 -0.00010
Br1 -0.00056 0.00129 -0.00089
Br2 -0.00012 0.00008 -0.00162
Br3 -0.00231 0.00612 0.00057
Br4 0.00575 -0.00065 0.00293
Br5 -0.00153 0.00015 -0.00020
Br6 0.01794 -0.01327 0.00636
Br7 0.02736 0.01301 0.00638
Br8 -0.00439 0.00149 0.00328
Br9 0.00494 -0.01008 -0.01680
Br10 0.00202 -0.00154 0.00467
Br11 0.00222 -0.00138 -0.00019
Br12 0.02471 0.01885 -0.01259
Br13 -0.00062 0.00244 -0.00178
Br14 0.00017 0.00003 -0.00015
Br15 0.00211 -0.00123 0.00047
Br16 0.00240 0.00133 -0.00109
Br17 0.00041 -0.00009 0.00080
Br18 0.00091 -0.00127 0.00051
Br19 -0.00254 0.00149 -0.00130
Br20 0.00111 -0.00089 -0.00072
Br21 0.00038 -0.00250 0.00054
Br22 0.00160 -0.00067 -0.00061
Sm1 0.00090 0.00000 0.00020
Sm2 -0.00239 -0.00069 0.00597
Sm3 -0.00324 0.00278 0.00328
Sm4 0.00195 -0.00189 0.00177
Sm5 -0.09247 -0.01759 -0.00952
Sm6 0.00178 0.00235 -0.00287
Sm7 -0.01875 0.01049 -0.00855
Sm8 -0.00026 -0.00299 0.00629
Au1 0.04447 0.03310 0.07228
Au2 -0.01663 0.02533 0.00365
Au3 -0.02504 -0.03901 -0.05844
Au4 0.01701 -0.02398 -0.00024
Au5 0.01730 -0.00596 0.00206
Au6 -0.00660 0.00534 -0.00445

Sm5 moved by -0.01491 -0.00165 0.00010
Br1 -0.00086 0.00129 -0.00018
Br2 -0.00038 -0.00004 -0.00051
Br3 -0.01006 -0.00297 -0.00490
Br4 0.00656 -0.00259 0.00140
Br5 -0.00163 0.00121 0.00078
Br6 -0.01507 0.01250 -0.00713
Br7 -0.01968 -0.01626 -0.01239
Br8 -0.00436 0.00064 0.00226
Br9 -0.01283 0.00939 0.00346
Br10 0.00601 0.00186 0.00850
Br11 0.00405 -0.00095 0.00060
Br12 -0.02974 -0.01522 0.01173
Br13 -0.00070 0.00230 -0.00163
Br14 -0.00407 0.00123 0.00048
Br15 0.00297 -0.00191 0.00195
Br16 0.00261 0.00138 -0.00076
Br17 0.00009 0.00007 0.00132
Br18 0.00050 -0.00133 0.00055
Br19 -0.00256 0.00164 -0.00111
Br20 -0.00619 -0.00182 0.00261
Br21 0.00094 -0.00223 0.00287
Br22 0.00231 -0.00059 0.00031
Sm1 0.00069 0.00017 -0.00070
Sm2 0.00084 0.00055 -0.00552
Sm3 -0.00062 0.00111 -0.00507
Sm4 0.00194 -0.00203 0.00003
Sm5 0.09293 0.01970 0.00983
Sm6 -0.00239 -0.00426 0.00283
Sm7 0.01802 -0.01125 -0.00368
Sm8 0.00102 0.00384 0.00604
Au1 0.00325 0.05184 0.04796
Au2 -0.01968 0.02127 -0.00196
Au3 -0.02205 -0.04647 -0.06127
Au4 0.01935 -0.02264 -0.00149
Au5 -0.01083 -0.00258 0.00374
Au6 -0.00036 0.00317 -0.00098

Sm5 moved by 0.00137 0.01494 0.00009
Br1 -0.00071 0.00142 0.00023
Br2 -0.00044 0.00021 -0.00112
Br3 -0.00205 0.01435 0.00787
Br4 0.00779 -0.00414 0.00147
Br5 -0.00166 -0.00103 0.00036
Br6 -0.01523 0.02056 -0.00568
Br7 0.02072 0.01339 0.00335
Br8 -0.00452 0.00312 0.00410
Br9 -0.00966 0.01138 0.00400
Br10 0.00449 0.00169 0.00723
Br11 0.00295 -0.00229 -0.00029
Br12 0.01655 0.01751 -0.01065
Br13 -0.00067 0.00243 -0.00149
Br14 -0.00212 -0.00222 0.00028
Br15 0.00192 0.00054 0.00173
Br16 0.00263 0.00132 -0.00069
Br17 0.00031 -0.00043 0.00129
Br18 0.00046 -0.00092 0.00108
Br19 -0.00264 0.00153 -0.00111
Br20 -0.00214 0.00283 0.00105
Br21 0.00129 -0.00433 0.00151
Br22 0.00201 -0.00048 0.00027
Sm1 0.00096 0.00049 -0.00146
Sm2 -0.00134 -0.00110 0.00539
Sm3 -0.00106 0.00293 -0.00833
Sm4 0.00192 -0.00235 0.00026
Sm5 -0.01272 -0.12735 0.00641
Sm6 0.00293 0.00097 -0.00240
Sm7 0.00240 0.04122 -0.00363
Sm8 -0.00353 -0.00076 0.00912
Au1 0.00999 0.04683 0.05185
Au2 -0.01623 0.02394 0.00464
Au3 -0.02190 -0.04624 -0.06005
Au4 0.01631 -0.02248 -0.00223
Au5 0.00764 -0.00421 0.00062
Au6 -0.00465 0.01170 -0.01498

Sm5 moved by -0.00137 -0.01494 -0.00009
Br1 -0.00072 0.00116 -0.00129
Br2 -0.00006 -0.00017 -0.00100
Br3 -0.01019 -0.01068 -0.01156
Br4 0.00453 0.00088 0.00283
Br5 -0.00150 0.00238 0.00023
Br6 0.01749 -0.02098 0.00474
Br7 -0.01290 -0.01630 -0.00926
Br8 -0.00419 -0.00099 0.00141
Br9 0.00216 -0.01253 -0.01753
Br10 0.00356 -0.00135 0.00597
Br11 0.00330 -0.00004 0.00069
Br12 -0.02166 -0.01428 0.00990
Br13 -0.00065 0.00231 -0.00193
Br14 -0.00178 0.00347 0.00005
Br15 0.00317 -0.00366 0.00072
Br16 0.00238 0.00139 -0.00116
Br17 0.00019 0.00040 0.00084
Br18 0.00095 -0.00167 -0.00002
Br19 -0.00246 0.00160 -0.00130
Br20 -0.00293 -0.00553 0.00075
Br21 0.00003 -0.00041 0.00191
Br22 0.00190 -0.00078 -0.00056
Sm1 0.00063 -0.00031 0.00096
Sm2 -0.00021 0.00098 -0.00494
Sm3 -0.00279 0.00094 0.00646
Sm4 0.00198 -0.00158 0.00153
Sm5 0.01329 0.12875 -0.00624
Sm6 -0.00359 -0.00280 0.00227
Sm7 -0.00309 -0.04192 -0.00847
Sm8 0.00420 0.00157 0.00321
Au1 0.03731 0.03861 0.06802
Au2 -0.02012 0.02267 -0.00291
Au3 -0.02522 -0.03929 -0.05971
Au4 0.02001 -0.02416 0.00048
Au5 -0.00073 -0.00429 0.00496
Au6 -0.00230 -0.00339 0.00994

Sm5 moved by -0.00133 -0.00016 0.01494
Br1 -0.00023 0.00047 -0.00403
Br2 0.00044 0.00081 -0.00461
Br3 -0.00316 0.01547 0.02230
Br4 0.00618 -0.00178 0.00464
Br5 -0.00150 0.00151 -0.00323
Br6 0.00831 -0.00442 0.00916
Br7 0.01154 0.00291 0.00919
Br8 -0.00455 0.00092 0.00065
Br9 -0.00811 0.00410 0.00348
Br10 0.00439 -0.00006 0.00565
Br11 0.00374 -0.00072 -0.00003
Br12 -0.01246 -0.00420 0.01129
Br13 -0.00013 0.00230 -0.00317
Br14 -0.00163 0.00098 0.00081
Br15 0.00152 -0.00139 0.00074
Br16 0.00179 0.00143 -0.00392
Br17 0.00083 0.00001 -0.00150
Br18 0.00066 -0.00136 -0.00278
Br19 -0.00209 0.00158 -0.00265
Br20 -0.01067 -0.00103 0.01532
Br21 -0.00003 -0.00214 0.00242
Br22 0.00125 -0.00059 -0.00271
Sm1 0.00029 0.00011 0.00741
Sm2 0.00491 0.00776 0.00469
Sm3 0.00249 -0.00691 0.00410
Sm4 0.00185 -0.00202 0.00845
Sm5 -0.00252 0.01075 -0.09911
Sm6 -0.00309 -0.00337 0.00828
Sm7 -0.00007 -0.00144 -0.02902
Sm8 -0.00331 0.00183 0.01153
Au1 0.03420 0.03685 0.05907
Au2 -0.01932 0.02354 -0.00298
Au3 -0.02172 -0.04233 -0.05790
Au4 0.02092 -0.02373 0.00215
Au5 -0.00774 -0.00395 0.00503
Au6 -0.00295 -0.01189 0.02125

Sm5 moved by 0.00133 0.00016 -0.01494
Br1 -0.00119 0.00213 0.00299
Br2 -0.00094 -0.00079 0.00250
Br3 -0.00908 -0.01128 -0.02536
Br4 0.00613 -0.00145 -0.00032
Br5 -0.00165 -0.00014 0.00382
Br6 -0.00518 0.00305 -0.00970
Br7 -0.00290 -0.00511 -0.01465
Br8 -0.00418 0.00122 0.00494
Br9 0.00025 -0.00464 -0.01666
Br10 0.00366 0.00040 0.00754
Br11 0.00252 -0.00160 0.00045
Br12 0.00632 0.00666 -0.01160
Br13 -0.00119 0.00244 -0.00024
Br14 -0.00228 0.00028 -0.00054
Br15 0.00361 -0.00175 0.00167
Br16 0.00322 0.00127 0.00208
Br17 -0.00033 -0.00003 0.00362
Br18 0.00077 -0.00123 0.00384
Br19 -0.00302 0.00155 0.00024
Br20 0.00579 -0.00169 -0.01520
Br21 0.00137 -0.00260 0.00097
Br22 0.00266 -0.00067 0.00241
Sm1 0.00130 0.00006 -0.00794
Sm2 -0.00658 -0.00803 -0.00420
Sm3 -0.00644 0.01095 -0.00590
Sm4 0.00203 -0.00191 -0.00667
Sm5 0.00336 -0.00872 0.09835
Sm6 0.00242 0.00152 -0.00834
Sm7 -0.00062 0.00062 0.01657
Sm8 0.00400 -0.00103 0.00080
Au1 0.01292 0.04857 0.06050
Au2 -0.01704 0.02307 0.00464
Au3 -0.02537 -0.04319 -0.06183
Au4 0.01546 -0.02288 -0.00386
Au5 0.01425 -0.00459 0.00075
Au6 -0.00406 0.01954 -0.02565

Sm7 moved by 0.01491 0.00165 -0.00010
Br1 -0.00056 0.00135 -0.00108
Br2 -0.00008 -0.00005 -0.00156
Br3 -0.00308 0.00143 -0.00333
Br4 0.02455 -0.00059 -0.00303
Br5 -0.00118 0.00059 0.00091
Br6 0.01830 0.00435 0.00433
Br7 0.01721 -0.00603 0.00321
Br8 -0.00417 0.00080 0.00238
Br9 0.01871 0.00932 -0.02404
Br10 0.00280 -0.00033 0.00605
Br11 -0.00050 -0.00198 0.00064
Br12 0.01625 -0.01077 -0.01145
Br13 -0.00063 0.00231 -0.00181
Br14 -0.00031 0.00098 -0.00153
Br15 0.00197 -0.00193 -0.00005
Br16 0.00226 0.00121 -0.00104
Br17 0.00035 0.00002 0.00082
Br18 0.00088 -0.00137 0.00020
Br19 -0.00253 0.00161 -0.00128
Br20 0.00022 -0.00231 0.00097
Br21 0.00007 -0.00193 0.00104
Br22 0.00170 -0.00061 -0.00070
Sm1 0.00082 -0.00006 0.00068
Sm2 -0.00167 0.00027 0.00375
Sm3 -0.00308 0.00177 0.00495
Sm4 0.00207 -0.00183 0.00167
Sm5 -0.01784 0.00992 -0.00112
Sm6 -0.00091 -0.00483 -0.00363
Sm7 -0.10020 -0.01785 -0.00560
Sm8 0.00427 0.00498 0.00354
Au1 0.02846 0.04529 0.06299
Au2 -0.01676 0.02178 0.00133
Au3 -0.02424 -0.04013 -0.06006
Au4 0.03735 -0.02024 0.01914
Au5 0.00347 -0.00668 0.00185
Au6 -0.00398 0.01152 0.00089

Sm7 moved by -0.01491 -0.00165 0.00010
Br1 -0.00086 0.00124 0.00002
Br2 -0.00042 0.00007 -0.00057
Br3 -0.00924 0.00171 -0.00094
Br4 -0.01330 -0.00251 0.00813
Br5 -0.00199 0.00076 -0.00035
Br6 -0.01586 -0.00635 -0.00535
Br7 -0.00866 0.00425 -0.00892
Br8 -0.00458 0.00132 0.00320
Br9 -0.02579 -0.00878 0.01004
Br10 0.00524 0.00065 0.00714
Br11 0.00679 -0.00032 -0.00018
Br12 -0.02221 0.01246 0.01074
Br13 -0.00070 0.00244 -0.00160
Br14 -0.00366 0.00027 0.00174
Br15 0.00314 -0.00120 0.00246
Br16 0.00275 0.00149 -0.00081
Br17 0.00014 -0.00005 0.00130
Br18 0.00054 -0.00122 0.00086
Br19 -0.00257 0.00151 -0.00113
Br20 -0.00523 -0.00040 0.00092
Br21 0.00124 -0.00283 0.00239
Br22 0.00220 -0.00064 0.00040
Sm1 0.00077 0.00024 -0.00119
Sm2 0.00009 -0.00049 -0.00326
Sm3 -0.00079 0.00220 -0.00681
Sm4 0.00182 -0.00210 0.00014
Sm5 0.01850 -0.00805 0.00130
Sm6 0.00030 0.00302 0.00361
Sm7 0.09964 0.01684 -0.00686
Sm8 -0.00353 -0.00425 0.00879
Au1 0.01864 0.04025 0.05681
Au2 -0.01958 0.02483 0.00036
Au3 -0.02283 -0.04536 -0.05972
Au4 -0.00050 -0.02619 -0.01997
Au5 0.00345 -0.00185 0.00361
Au6 -0.00297 -0.00300 -0.00627

Sm7 moved by 0.00137 0.01494 0.00009
Br1 -0.00073 0.00140 -0.00099
Br2 -0.00010 0.00002 -0.00110
Br3 -0.00750 0.01274 -0.01004
Br4 0.00606 0.00190 0.00240
Br5 -0.00152 0.00162 0.00059
Br6 0.01197 0.00804 0.00245
Br7 -0.00531 0.01004 -0.00810
Br8 -0.00404 -0.00106 0.00049
Br9 0.00982 0.01033 -0.02059
Br10 0.00371 -0.00062 0.00648
Br11 0.00291 -0.00103 0.00035
Br12 -0.01600 0.01855 0.01213
Br13 -0.00071 0.00225 -0.00187
Br14 -0.00197 0.00291 -0.00015
Br15 0.00314 -0.00362 0.00081
Br16 0.00238 0.00135 -0.00102
Br17 0.00012 0.00032 0.00095
Br18 0.00093 -0.00165 0.00013
Br19 -0.00248 0.00162 -0.00123
Br20 -0.00268 -0.00394 0.00075
Br21 -0.00009 -0.00064 0.00197
Br22 0.00201 -0.00084 -0.00040
Sm1 0.00067 -0.00018 0.00082
Sm2 -0.00031 0.00063 -0.00426
Sm3 -0.00241 0.00108 0.00487
Sm4 0.00198 -0.00178 0.00117
Sm5 0.00493 0.04229 -0.00029
Sm6 -0.00370 -0.00217 0.00078
Sm7 -0.01449 -0.11332 -0.00459
Sm8 0.00528 0.00028 0.00323
Au1 0.02673 0.04416 0.06389
Au2 -0.01969 0.02228 -0.00223
Au3 -0.02457 -0.04039 -0.06001
Au4 0.02570 -0.02337 0.00577
Au5 0.00226 -0.00365 0.00382
Au6 -0.00231 0.01446 0.00301

Sm7 moved by -0.00137 -0.01494 -0.00009
Br1 -0.00069 0.00120 -0.00007
Br2 -0.00040 0.00001 -0.00102
Br3 -0.00480 -0.01040 0.00645
Br4 0.00618 -0.00507 0.00202
Br5 -0.00163 -0.00028 -0.00003
Br6 -0.00941 -0.00986 -0.00336
Br7 0.01355 -0.01149 0.00219
Br8 -0.00469 0.00318 0.00504
Br9 -0.01717 -0.01014 0.00685
Br10 0.00433 0.00094 0.00671
Br11 0.00341 -0.00128 0.00014
Br12 0.01050 -0.01711 -0.01303
Br13 -0.00061 0.00249 -0.00155
Br14 -0.00197 -0.00166 0.00039
Br15 0.00197 0.00049 0.00160
Br16 0.00264 0.00136 -0.00082
Br17 0.00037 -0.00035 0.00117
Br18 0.00049 -0.00094 0.00093
Br19 -0.00263 0.00151 -0.00118
Br20 -0.00232 0.00124 0.00113
Br21 0.00140 -0.00411 0.00146
Br22 0.00191 -0.00042 0.00010
Sm1 0.00093 0.00036 -0.00133
Sm2 -0.00127 -0.00083 0.00473
Sm3 -0.00146 0.00288 -0.00671
Sm4 0.00191 -0.00215 0.00062
Sm5 -0.00427 -0.04054 0.00029
Sm6 0.00299 0.00023 -0.00085
Sm7 0.01347 0.11310 -0.00715
Sm8 -0.00465 0.00059 0.00909
Au1 0.02035 0.04133 0.05589
Au2 -0.01666 0.02434 0.00393
Au3 -0.02250 -0.04510 -0.05977
Au4 0.01066 -0.02322 -0.00742
Au5 0.00464 -0.00480 0.00163
Au6 -0.00455 -0.00550 -0.00808

Sm7 moved by -0.00133 -0.00016 0.01494
Br1 -0.00011 0.00182 -0.00343
Br2 0.00028 -0.00065 -0.00401
Br3 -0.00744 -0.01017 0.01405
Br4 -0.00824 -0.00252 0.01022
Br5 -0.00245 0.00027 -0.00165
Br6 0.00608 -0.00159 0.00803
Br7 0.01006 -0.00406 0.00795
Br8 -0.00448 0.00135 -0.00027
Br9 -0.01545 -0.00569 0.01051
Br10 0.00519 0.00142 0.00708
Br11 0.00385 -0.00121 -0.00089
Br12 -0.01297 0.00964 0.01260
Br13 -0.00026 0.00235 -0.00293
Br14 -0.00740 0.00133 -0.00646
Br15 0.00231 -0.00161 0.00103
Br16 0.00187 0.00142 -0.00361
Br17 0.00034 0.00003 -0.00186
Br18 0.00130 -0.00136 -0.00176
Br19 -0.00217 0.00151 -0.00248
Br20 -0.00241 -0.00126 0.00142
Br21 0.00023 -0.00224 0.00106
Br22 0.00142 -0.00058 -0.00220
Sm1 0.00058 0.00017 0.00629
Sm2 0.00172 -0.00569 0.00473
Sm3 0.00149 0.00694 0.00372
Sm4 0.00141 -0.00207 0.00750
Sm5 -0.00098 0.00293 -0.02290
Sm6 -0.00044 0.00236 0.00568
Sm7 0.00818 0.00300 -0.08861
Sm8 -0.00229 -0.00278 0.01385
Au1 0.02426 0.04378 0.05317
Au2 -0.01923 0.02197 -0.00208
Au3 -0.02252 -0.04472 -0.05896
Au4 0.03851 -0.02122 0.02388
Au5 0.00287 -0.00520 0.00215
Au6 -0.00314 0.01232 0.00921

Sm7 moved by 0.00133 0.00016 -0.01494
Br1 -0.00131 0.00076 0.00238
Br2 -0.00077 0.00069 0.00190
Br3 -0.00491 0.01267 -0.01783
Br4 0.01984 -0.00062 -0.00550
Br5 -0.00070 0.00108 0.00223
Br6 -0.00305 0.00012 -0.00874
Br7 -0.00149 0.00216 -0.01360
Br8 -0.00427 0.00078 0.00584
Br9 0.00789 0.00577 -0.02393
Br10 0.00284 -0.00110 0.00610
Br11 0.00246 -0.00110 0.00137
Br12 0.00697 -0.00769 -0.01305
Br13 -0.00106 0.00239 -0.00049
Br14 0.00358 -0.00008 0.00660
Br15 0.00281 -0.00152 0.00135
Br16 0.00314 0.00129 0.00176
Br17 0.00017 -0.00006 0.00399
Br18 0.00013 -0.00123 0.00281
Br19 -0.00294 0.00162 0.00007
Br20 -0.00260 -0.00145 0.00041
Br21 0.00111 -0.00250 0.00235
Br22 0.00249 -0.00068 0.00190
Sm1 0.00101 0.00000 -0.00680
Sm2 -0.00338 0.00562 -0.00421
Sm3 -0.00547 -0.00310 -0.00549
Sm4 0.00248 -0.00186 -0.00570
Sm5 0.00160 -0.00105 0.02290
Sm6 -0.00022 -0.00421 -0.00573
Sm7 -0.00946 -0.00387 0.07508
Sm8 0.00296 0.00357 -0.00154
Au1 0.02280 0.04169 0.06657
Au2 -0.01714 0.02465 0.00376
Au3 -0.02457 -0.04077 -0.06080
Au4 -0.00127 -0.02521 -0.02491
Au5 0.00404 -0.00330 0.00328
Au6 -0.00373 -0.00345 -0.01433

Au1 moved by 0.01491 0.00165 -0.00010
Br1 -0.00070 0.00132 -0.00060
Br2 -0.00024 -0.00002 -0.00110
Br3 -0.00453 -0.00054 -0.00267
Br4 0.01066 -0.00397 0.00204
Br5 -0.00197 0.00070 0.00010
Br6 0.00208 -0.00306 0.00002
Br7 0.00455 -0.00075 -0.00327
Br8 -0.00436 0.00092 0.00250
Br9 0.00428 0.01543 0.02198
Br10 0.00138 0.00047 0.00770
Br11 0.00354 -0.00069 0.00002
Br12 -0.00379 0.00021 -0.00029
Br13 -0.00075 0.00236 -0.00174
Br14 -0.00218 0.00051 0.00013
Br15 0.00254 -0.00157 0.00129
Br16 0.00243 0.00142 -0.00124
Br17 0.00033 -0.00001 0.00088
Br18 0.00073 -0.00131 0.00045
Br19 -0.00255 0.00157 -0.00126
Br20 -0.00258 -0.00142 0.00146
Br21 0.00113 -0.00245 0.00169
Br22 0.00190 -0.00075 -0.00025
Sm1 0.00083 0.00011 0.00009
Sm2 -0.00090 -0.00048 0.00016
Sm3 -0.00204 0.00240 -0.00112
Sm4 0.00194 -0.00201 0.00109
Sm5 0.02124 -0.01391 0.01148
Sm6 -0.00156 0.00046 0.00175
Sm7 0.00452 0.00245 -0.00486
Sm8 0.00003 -0.00036 0.00692
Au1 -0.04811 0.00748 0.00329
Au2 -0.01871 0.02600 0.00059
Au3 -0.01017 -0.02057 -0.02420
Au4 0.01732 -0.00640 -0.00986
Au5 0.00374 -0.00543 -0.00007
Au6 0.01997 0.00189 -0.01310

Au1 moved by -0.01491 -0.00165 0.00010
Br1 -0.00073 0.00127 -0.00047
Br2 -0.00026 0.00005 -0.00103
Br3 -0.00777 0.00381 -0.00164
Br4 0.00184 0.00063 0.00232
Br5 -0.00118 0.00065 0.00046
Br6 0.00104 0.00174 -0.00059
Br7 0.00420 -0.00140 -0.00228
Br8 -0.00437 0.00120 0.00304
Br9 -0.01224 -0.01603 -0.03584
Br10 0.00668 -0.00015 0.00556
Br11 0.00272 -0.00162 0.00039
Br12 -0.00248 0.00212 -0.00012
Br13 -0.00057 0.00238 -0.00168
Br14 -0.00176 0.00072 0.00014
Br15 0.00256 -0.00156 0.00113
Br16 0.00258 0.00128 -0.00062
Br17 0.00017 -0.00002 0.00123
Br18 0.00069 -0.00128 0.00060
Br19 -0.00255 0.00156 -0.00116
Br20 -0.00244 -0.00129 0.00038
Br21 0.00019 -0.00229 0.00174
Br22 0.00201 -0.00051 -0.00006
Sm1 0.00076 0.00007 -0.00057
Sm2 -0.00068 0.00030 0.00034
Sm3 -0.00184 0.00154 -0.00068
Sm4 0.00194 -0.00192 0.00073
Sm5 -0.02125 0.01638 -0.01193
Sm6 0.00090 -0.00229 -0.00177
Sm7 -0.00520 -0.00328 -0.00756
Sm8 0.00068 0.00113 0.00540
Au1 0.09782 0.07812 0.11652
Au2 -0.01765 0.02061 0.00111
Au3 -0.03752 -0.06478 -0.09551
Au4 0.01909 -0.04045 0.00833
Au5 0.00309 -0.00313 0.00555
Au6 -0.02848 0.00643 0.00852

Au1 moved by 0.00137 0.01494 0.00009
Br1 -0.00063 0.00128 -0.00095
Br2 -0.00014 0.00002 -0.00154
Br3 -0.00877 0.00295 -0.00110
Br4 0.00278 0.00131 0.00335
Br5 -0.00215 0.00100 0.00090
Br6 0.00135 -0.00039 -0.00021
Br7 0.00361 -0.00149 -0.00273
Br8 -0.00480 0.00097 0.00277
Br9 0.00695 0.01990 0.03159
Br10 0.00107 -0.00458 0.00315
Br11 0.00263 0.00018 -0.00051
Br12 -0.00277 0.00397 -0.00199
Br13 -0.00054 0.00232 -0.00186
Br14 -0.00208 0.00055 -0.00004
Br15 0.00252 -0.00160 0.00109
Br16 0.00233 0.00143 -0.00128
Br17 0.00039 -0.00002 0.00060
Br18 0.00078 -0.00131 0.00011
Br19 -0.00253 0.00160 -0.00130
Br20 -0.00291 -0.00100 0.00024
Br21 0.00089 -0.00242 0.00151
Br22 0.00136 -0.00084 -0.00073
Sm1 0.00082 -0.00018 0.00067
Sm2 -0.00066 -0.00006 0.00107
Sm3 -0.00189 0.00189 -0.00002
Sm4 0.00202 -0.00173 0.00144
Sm5 -0.00764 0.00448 -0.00556
Sm6 0.00370 -0.00464 0.00089
Sm7 0.00247 0.00109 -0.00485
Sm8 0.00266 0.00246 0.00451
Au1 -0.00616 -0.07630 -0.04251
Au2 -0.01873 0.02782 -0.00033
Au3 -0.00646 0.02494 0.03114
Au4 0.02211 0.00091 -0.01476
Au5 0.00485 -0.00424 0.00135
Au6 0.00361 -0.00028 -0.00411

Au1 moved by -0.00137 -0.01494 -0.00009
Br1 -0.00079 0.00131 -0.00010
Br2 -0.00036 0.00001 -0.00058
Br3 -0.00356 0.00030 -0.00321
Br4 0.00961 -0.00452 0.00099
Br5 -0.00100 0.00036 -0.00034
Br6 0.00182 -0.00099 -0.00035
Br7 0.00512 -0.00064 -0.00280
Br8 -0.00393 0.00116 0.00276
Br9 -0.01534 -0.02010 -0.04584
Br10 0.00702 0.00487 0.01017
Br11 0.00368 -0.00251 0.00097
Br12 -0.00349 -0.00160 0.00150
Br13 -0.00078 0.00242 -0.00156
Br14 -0.00184 0.00069 0.00033
Br15 0.00259 -0.00153 0.00133
Br16 0.00268 0.00127 -0.00057
Br17 0.00011 -0.00001 0.00151
Br18 0.00064 -0.00128 0.00094
Br19 -0.00257 0.00153 -0.00112
Br20 -0.00209 -0.00170 0.00163
Br21 0.00044 -0.00232 0.00191
Br22 0.00255 -0.00041 0.00043
Sm1 0.00077 0.00036 -0.00116
Sm2 -0.00093 -0.00012 -0.00057
Sm3 -0.00199 0.00205 -0.00178
Sm4 0.00187 -0.00220 0.00037
Sm5 0.00806 -0.00264 0.00555
Sm6 -0.00435 0.00276 -0.00096
Sm7 -0.00321 -0.00185 -0.00753
Sm8 -0.00198 -0.00166 0.00781
Au1 0.05371 0.16150 0.15867
Au2 -0.01760 0.01876 0.00205
Au3 -0.04008 -0.10876 -0.14732
Au4 0.01363 -0.04910 0.01416
Au5 0.00209 -0.00423 0.00412
Au6 -0.01049 0.00887 -0.00138

Au1 moved by -0.00133 -0.00016 0.01494
Br1 -0.00061 0.00130 -0.00096
Br2 -0.00012 -0.00004 -0.00157
Br3 -0.00743 0.00217 -0.00178
Br4 0.00655 -0.00335 0.00302
Br5 -0.00137 0.00097 -0.00037
Br6 0.00223 -0.00205 0.00069
Br7 0.00406 -0.00048 -0.00168
Br8 -0.00453 0.00096 0.00252
Br9 0.00761 0.02974 0.05631
Br10 0.00478 0.00178 0.00469
Br11 0.00346 -0.00192 0.00095
Br12 -0.00278 -0.00173 0.00119
Br13 -0.00054 0.00238 -0.00194
Br14 -0.00359 -0.00048 -0.00113
Br15 0.00251 -0.00153 0.00119
Br16 0.00242 0.00136 -0.00133
Br17 0.00039 0.00000 0.00049
Br18 0.00080 -0.00132 0.00009
Br19 -0.00248 0.00155 -0.00142
Br20 -0.00274 -0.00109 0.00112
Br21 0.00089 -0.00244 0.00165
Br22 0.00195 -0.00054 -0.00047
Sm1 0.00072 0.00007 0.00081
Sm2 -0.00061 -0.00087 0.00110
Sm3 -0.00167 0.00274 -0.00074
Sm4 0.00181 -0.00193 0.00216
Sm5 0.01150 -0.00695 -0.00063
Sm6 0.00122 -0.00135 0.00192
Sm7 0.00186 0.00316 -0.01270
Sm8 0.00021 0.00034 0.00701
Au1 -0.01721 -0.05043 -0.13505
Au2 -0.01722 0.02229 0.00022
Au3 0.00315 0.04375 0.06450
Au4 0.01726 -0.03999 0.00588
Au5 0.00504 -0.00324 0.00270
Au6 -0.01752 0.00717 0.00158

Au1 moved by 0.00133 0.00016 -0.01494
Br1 -0.00081 0.00129 -0.00010
Br2 -0.00038 0.00007 -0.00055
Br3 -0.00485 0.00104 -0.00257
Br4 0.00581 0.00012 0.00131
Br5 -0.00178 0.00039 0.00093
Br6 0.00093 0.00067 -0.00126
Br7 0.00466 -0.00163 -0.00385
Br8 -0.00420 0.00115 0.00300
Br9 -0.01718 -0.03206 -0.07288
Br10 0.00338 -0.00134 0.00866
Br11 0.00282 -0.00040 -0.00051
Br12 -0.00350 0.00403 -0.00159
Br13 -0.00079 0.00236 -0.00148
Br14 -0.00033 0.00173 0.00143
Br15 0.00259 -0.00160 0.00123
Br16 0.00260 0.00135 -0.00052
Br17 0.00011 -0.00002 0.00163
Br18 0.00062 -0.00127 0.00097
Br19 -0.00262 0.00158 -0.00099
Br20 -0.00227 -0.00162 0.00075
Br21 0.00044 -0.00230 0.00177
Br22 0.00197 -0.00071 0.00018
Sm1 0.00087 0.00011 -0.00130
Sm2 -0.00097 0.00068 -0.00061
Sm3 -0.00221 0.00120 -0.00106
Sm4 0.00208 -0.00201 -0.00035
Sm5 -0.01114 0.00894 0.00072
Sm6 -0.00192 -0.00047 -0.00194
Sm7 -0.00253 -0.00392 0.00037
Sm8 0.00046 0.00043 0.00532
Au1 0.06479 0.13312 0.25265
Au2 -0.01914 0.02431 0.00151
Au3 -0.04845 -0.12415 -0.17913
Au4 0.01892 -0.00712 -0.00751
Au5 0.00187 -0.00528 0.00277
Au6 0.01015 0.00131 -0.00696

Au2 moved by 0.01491 0.00165 -0.00010
Br1 -0.00071 0.00130 -0.00057
Br2 -0.00022 0.00001 -0.00107
Br3 0.00092 0.00304 -0.00222
Br4 0.00909 0.00460 0.00199
Br5 -0.00063 0.00265 0.00024
Br6 0.00151 0.00012 -0.00170
Br7 0.00422 -0.00106 -0.00314
Br8 -0.00430 -0.00025 0.00254
Br9 -0.00430 -0.00013 -0.00671
Br10 0.00267 0.00027 0.00350
Br11 0.00261 -0.00082 -0.00002
Br12 -0.00080 0.00313 0.00666
Br13 -0.00060 0.00237 -0.00172
Br14 -0.00217 0.00073 0.00000
Br15 0.00266 -0.00154 0.00122
Br16 0.00237 0.00143 -0.00107
Br17 0.00024 0.00002 0.00105
Br18 0.00074 -0.00132 0.00049
Br19 -0.00253 0.00161 -0.00117
Br20 -0.00261 -0.00134 0.00104
Br21 0.00061 -0.00241 0.00176
Br22 0.00216 -0.00065 0.00043
Sm1 0.00073 0.00028 -0.00012
Sm2 -0.00076 -0.00010 0.00023
Sm3 -0.00188 0.00200 -0.00115
Sm4 0.00184 -0.00215 0.00091
Sm5 0.00186 0.00276 -0.00088
Sm6 -0.00134 -0.00259 0.00252
Sm7 0.00112 -0.00211 -0.00721
Sm8 0.01927 0.00606 0.02826
Au1 0.02333 0.04274 0.06070
Au2 -0.11493 0.08828 -0.00511
Au3 -0.02325 -0.03580 -0.06242
Au4 0.04506 -0.06915 -0.01409
Au5 0.04301 -0.04698 0.00137
Au6 -0.00500 0.00500 -0.00452

Au2 moved by -0.01491 -0.00165 0.00010
Br1 -0.00072 0.00129 -0.00049
Br2 -0.00028 0.00002 -0.00104
Br3 -0.01336 0.00014 -0.00209
Br4 0.00320 -0.00769 0.00233
Br5 -0.00254 -0.00132 0.00034
Br6 0.00163 -0.00146 0.00109
Br7 0.00452 -0.00106 -0.00240
Br8 -0.00443 0.00238 0.00300
Br9 -0.00373 -0.00019 -0.00646
Br10 0.00538 0.00008 0.00969
Br11 0.00366 -0.00149 0.00042
Br12 -0.00559 -0.00088 -0.00735
Br13 -0.00072 0.00237 -0.00169
Br14 -0.00174 0.00052 0.00030
Br15 0.00245 -0.00159 0.00120
Br16 0.00264 0.00128 -0.00078
Br17 0.00026 -0.00005 0.00108
Br18 0.00068 -0.00127 0.00057
Br19 -0.00258 0.00152 -0.00125
Br20 -0.00241 -0.00137 0.00081
Br21 0.00071 -0.00234 0.00166
Br22 0.00176 -0.00060 -0.00071
Sm1 0.00086 -0.00010 -0.00039
Sm2 -0.00083 -0.00008 0.00026
Sm3 -0.00201 0.00193 -0.00067
Sm4 0.00205 -0.00179 0.00088
Sm5 -0.00119 -0.00095 0.00098
Sm6 0.00076 0.00074 -0.00257
Sm7 -0.00174 0.00135 -0.00508
Sm8 -0.01802 -0.00517 -0.01499
Au1 0.02376 0.04283 0.05904
Au2 0.07748 -0.04120 0.00533
Au3 -0.02377 -0.04995 -0.05725
Au4 -0.00923 0.02422 0.01295
Au5 -0.03500 0.03655 0.00423
Au6 -0.00191 0.00330 -0.00094

Au2 moved by 0.00137 0.01494 0.00009
Br1 -0.00075 0.00130 -0.00040
Br2 -0.00028 0.00002 -0.00093
Br3 -0.00249 0.00276 -0.00253
Br4 0.01352 0.00680 0.00080
Br5 -0.00173 0.00027 0.00027
Br6 0.00087 -0.00032 -0.00003
Br7 0.00442 -0.00115 -0.00182
Br8 -0.00398 0.00008 0.00275
Br9 -0.00405 -0.00064 -0.00614
Br10 0.00312 0.00056 0.00277
Br11 0.00281 0.00108 0.00154
Br12 -0.00342 0.00183 0.00086
Br13 -0.00065 0.00238 -0.00165
Br14 -0.00218 0.00069 0.00022
Br15 0.00262 -0.00154 0.00129
Br16 0.00259 0.00136 -0.00076
Br17 0.00020 -0.00001 0.00120
Br18 0.00070 -0.00129 0.00065
Br19 -0.00258 0.00151 -0.00111
Br20 -0.00257 -0.00133 0.00109
Br21 0.00062 -0.00238 0.00182
Br22 0.00204 -0.00058 0.00017
Sm1 0.00079 0.00008 -0.00056
Sm2 -0.00069 -0.00008 -0.00021
Sm3 -0.00188 0.00194 -0.00150
Sm4 0.00193 -0.00197 0.00068
Sm5 0.00245 0.00156 0.00035
Sm6 -0.00114 -0.00018 -0.00026
Sm7 -0.00165 -0.00143 -0.00773
Sm8 0.00525 0.00056 0.01060
Au1 0.02571 0.04703 0.05917
Au2 0.05494 -0.12717 -0.01062
Au3 -0.00977 -0.01948 -0.07430
Au4 -0.03490 0.04436 0.02315
Au5 -0.04745 0.04168 0.00042
Au6 -0.00243 0.00169 0.00072

Au2 moved by -0.00137 -0.01494 -0.00009
Br1 -0.00067 0.00129 -0.00066
Br2 -0.00022 0.00001 -0.00120
Br3 -0.00980 0.00048 -0.00179
Br4 -0.00106 -0.00987 0.00353
Br5 -0.00145 0.00103 0.00031
Br6 0.00225 -0.00104 -0.00052
Br7 0.00431 -0.00098 -0.00374
Br8 -0.00476 0.00206 0.00280
Br9 -0.00398 0.00031 -0.00705
Br10 0.00494 -0.00018 0.01045
Br11 0.00350 -0.00343 -0.00112
Br12 -0.00291 0.00052 -0.00131
Br13 -0.00068 0.00236 -0.00177
Br14 -0.00174 0.00056 0.00007
Br15 0.00249 -0.00158 0.00113
Br16 0.00242 0.00135 -0.00110
Br17 0.00030 -0.00002 0.00092
Br18 0.00073 -0.00130 0.00041
Br19 -0.00252 0.00162 -0.00131
Br20 -0.00245 -0.00138 0.00075
Br21 0.00070 -0.00236 0.00160
Br22 0.00186 -0.00068 -0.00049
Sm1 0.00080 0.00009 0.00007
Sm2 -0.00090 -0.00009 0.00072
Sm3 -0.00201 0.00199 -0.00030
Sm4 0.00196 -0.00196 0.00112
Sm5 -0.00179 0.00028 -0.00026
Sm6 0.00057 -0.00167 0.00019
Sm7 0.00094 0.00069 -0.00457
Sm8 -0.00444 0.00020 0.00182
Au1 0.02136 0.03848 0.06055
Au2 -0.09039 0.17444 0.00944
Au3 -0.03810 -0.06768 -0.04439
Au4 0.06821 -0.08794 -0.02337
Au5 0.05710 -0.05227 0.00530
Au6 -0.00456 0.00667 -0.00623

Au2 moved by -0.00133 -0.00016 0.01494
Br1 -0.00073 0.00130 -0.00053
Br2 -0.00026 0.00001 -0.00102
Br3 -0.00785 0.00039 -0.00303
Br4 0.00654 -0.00092 0.00067
Br5 -0.00078 0.00285 0.00053
Br6 0.00093 -0.00149 0.00167
Br7 0.00420 -0.00089 -0.00188
Br8 -0.00402 -0.00018 0.00230
Br9 -0.00361 -0.00019 -0.00576
Br10 0.00410 -0.00299 0.01362
Br11 0.00392 0.00211 0.00232
Br12 -0.00266 0.00181 0.00817
Br13 -0.00070 0.00234 -0.00174
Br14 -0.00209 0.00092 0.00024
Br15 0.00272 -0.00165 0.00115
Br16 0.00260 0.00139 -0.00106
Br17 0.00022 0.00000 0.00108
Br18 0.00074 -0.00131 0.00051
Br19 -0.00255 0.00161 -0.00111
Br20 -0.00273 -0.00169 0.00092
Br21 0.00062 -0.00229 0.00177
Br22 0.00190 -0.00069 -0.00018
Sm1 0.00076 0.00005 -0.00011
Sm2 -0.00071 0.00015 -0.00030
Sm3 -0.00191 0.00171 -0.00083
Sm4 0.00199 -0.00191 0.00080
Sm5 0.00258 0.00432 -0.00342
Sm6 0.00061 -0.00224 0.00279
Sm7 0.00033 -0.00336 -0.00893
Sm8 0.01835 0.00467 0.03070
Au1 0.02343 0.04159 0.05914
Au2 -0.01420 0.00818 -0.04857
Au3 -0.03122 -0.05747 -0.05374
Au4 -0.00058 0.00575 0.00466
Au5 0.00050 -0.00800 0.00020
Au6 -0.00047 0.00614 -0.00103

Au2 moved by 0.00133 0.00016 -0.01494
Br1 -0.00069 0.00129 -0.00052
Br2 -0.00024 0.00002 -0.00110
Br3 -0.00439 0.00283 -0.00134
Br4 0.00574 -0.00230 0.00365
Br5 -0.00238 -0.00148 0.00007
Br6 0.00224 0.00015 -0.00228
Br7 0.00453 -0.00122 -0.00365
Br8 -0.00470 0.00228 0.00324
Br9 -0.00443 -0.00013 -0.00742
Br10 0.00395 0.00326 -0.00022
Br11 0.00235 -0.00439 -0.00188
Br12 -0.00379 0.00049 -0.00890
Br13 -0.00062 0.00240 -0.00168
Br14 -0.00182 0.00033 0.00006
Br15 0.00238 -0.00148 0.00127
Br16 0.00241 0.00132 -0.00079
Br17 0.00028 -0.00003 0.00104
Br18 0.00068 -0.00128 0.00055
Br19 -0.00256 0.00152 -0.00130
Br20 -0.00228 -0.00101 0.00094
Br21 0.00070 -0.00245 0.00165
Br22 0.00201 -0.00057 -0.00011
Sm1 0.00083 0.00013 -0.00040
Sm2 -0.00088 -0.00032 0.00079
Sm3 -0.00197 0.00222 -0.00098
Sm4 0.00190 -0.00202 0.00098
Sm5 -0.00192 -0.00250 0.00353
Sm6 -0.00119 0.00035 -0.00288
Sm7 -0.00104 0.00260 -0.00336
Sm8 -0.01679 -0.00368 -0.01772
Au1 0.02367 0.04394 0.06062
Au2 -0.02217 0.03806 0.04971
Au3 -0.01606 -0.02858 -0.06596
Au4 0.03666 -0.05186 -0.00651
Au5 0.00608 -0.00008 0.00534
Au6 -0.00646 0.00219 -0.00443

Au5 moved by 0.01491 0.00165 -0.00010
Br1 -0.00075 0.00129 -0.00054
Br2 -0.00023 0.00003 -0.00106
Br3 0.00064 0.00825 -0.00211
Br4 0.00598 0.00051 0.00222
Br5 -0.00187 0.00126 0.00040
Br6 0.00170 -0.00059 -0.00040
Br7 0.00409 -0.00104 -0.00176
Br8 -0.00374 0.00092 0.00509
Br9 -0.00431 -0.00053 -0.00650
Br10 0.00531 -0.00056 0.00463
Br11 0.00343 -0.00073 0.00041
Br12 -0.00277 0.00198 0.00082
Br13 -0.00061 0.00239 -0.00174
Br14 -0.00206 0.00070 0.00007
Br15 0.00258 -0.00161 0.00120
Br16 0.00238 0.00126 -0.00150
Br17 0.00024 0.00004 0.00105
Br18 0.00070 -0.00135 0.00050
Br19 -0.00258 0.00154 -0.00119
Br20 -0.00265 -0.00134 0.00065
Br21 0.00070 -0.00227 0.00182
Br22 0.00209 -0.00060 0.00005
Sm1 0.00088 0.00025 -0.00037
Sm2 -0.00061 0.00005 -0.00004
Sm3 -0.00183 0.00185 -0.00088
Sm4 0.00198 -0.00215 0.00090
Sm5 0.01401 0.00398 -0.00993
Sm6 -0.00334 -0.00095 -0.00162
Sm7 -0.00048 -0.00150 -0.00688
Sm8 0.00038 0.00263 0.00730
Au1 0.02365 0.04410 0.06156
Au2 0.02135 -0.02629 0.00069
Au3 -0.00087 -0.03843 -0.07081
Au4 0.01664 -0.02239 0.00219
Au5 -0.13871 0.06459 0.00730
Au6 0.05867 -0.03526 0.00848

Au5 moved by -0.01491 -0.00165 0.00010
Br1 -0.00067 0.00130 -0.00053
Br2 -0.00026 0.00000 -0.00107
Br3 -0.01282 -0.00488 -0.00219
Br4 0.00634 -0.00363 0.00213
Br5 -0.00131 0.00009 0.00018
Br6 0.00147 -0.00074 -0.00018
Br7 0.00469 -0.00111 -0.00380
Br8 -0.00501 0.00121 0.00044
Br9 -0.00374 0.00021 -0.00667
Br10 0.00276 0.00090 0.00860
Br11 0.00287 -0.00158 0.00001
Br12 -0.00349 0.00036 -0.00124
Br13 -0.00071 0.00235 -0.00168
Br14 -0.00185 0.00055 0.00022
Br15 0.00253 -0.00151 0.00122
Br16 0.00263 0.00144 -0.00038
Br17 0.00026 -0.00007 0.00106
Br18 0.00073 -0.00124 0.00055
Br19 -0.00253 0.00159 -0.00123
Br20 -0.00237 -0.00137 0.00119
Br21 0.00062 -0.00248 0.00159
Br22 0.00182 -0.00065 -0.00035
Sm1 0.00070 -0.00007 -0.00010
Sm2 -0.00098 -0.00023 0.00058
Sm3 -0.00206 0.00208 -0.00090
Sm4 0.00191 -0.00179 0.00091
Sm5 -0.01296 -0.00206 0.00950
Sm6 0.00266 -0.00100 0.00158
Sm7 -0.00022 0.00074 -0.00547
Sm8 0.00029 -0.00172 0.00506
Au1 0.02349 0.04137 0.05812
Au2 -0.05864 0.07493 0.00107
Au3 -0.04783 -0.04735 -0.04805
Au4 0.01968 -0.02416 -0.00395
Au5 0.14432 -0.07271 -0.00318
Au6 -0.06234 0.04120 -0.01302

Au5 moved by 0.00137 0.01494 0.00009
Br1 -0.00067 0.00127 -0.00083
Br2 -0.00016 0.00003 -0.00137
Br3 0.00021 0.00579 -0.00112
Br4 0.00680 0.00492 0.00344
Br5 -0.00110 0.00188 0.00005
Br6 0.00205 0.00054 -0.00185
Br7 0.00476 -0.00025 0.00022
Br8 -0.00471 0.00048 0.00331
Br9 -0.00399 -0.00064 -0.00664
Br10 0.00401 -0.00010 0.00553
Br11 0.00279 -0.00011 0.00095
Br12 -0.00220 0.00162 0.00027
Br13 -0.00059 0.00240 -0.00182
Br14 -0.00187 0.00041 -0.00023
Br15 0.00256 -0.00147 0.00105
Br16 0.00220 0.00122 -0.00211
Br17 0.00033 0.00001 0.00076
Br18 0.00076 -0.00134 0.00021
Br19 -0.00255 0.00155 -0.00129
Br20 -0.00246 -0.00115 0.00055
Br21 0.00066 -0.00245 0.00154
Br22 0.00200 -0.00050 -0.00029
Sm1 0.00091 0.00030 0.00022
Sm2 -0.00084 -0.00008 0.00169
Sm3 -0.00196 0.00202 -0.00025
Sm4 0.00201 -0.00219 0.00164
Sm5 -0.00008 0.00138 -0.00069
Sm6 -0.00046 0.00647 -0.01524
Sm7 -0.00283 0.00032 -0.00736
Sm8 0.00664 0.01012 0.01509
Au1 0.02241 0.04298 0.06094
Au2 -0.06293 0.07061 -0.00683
Au3 -0.02319 -0.04671 -0.05822
Au4 0.01914 -0.02570 0.00147
Au5 0.07056 -0.10009 0.01536
Au6 -0.03821 0.02644 -0.00813

Au5 moved by -0.00137 -0.01494 -0.00009
Br1 -0.00076 0.00132 -0.00021
Br2 -0.00034 0.00000 -0.00074
Br3 -0.01234 -0.00254 -0.00321
Br4 0.00549 -0.00830 0.00085
Br5 -0.00205 -0.00053 0.00053
Br6 0.00110 -0.00189 0.00126
Br7 0.00397 -0.00184 -0.00581
Br8 -0.00404 0.00164 0.00219
Br9 -0.00406 0.00031 -0.00656
Br10 0.00403 0.00041 0.00764
Br11 0.00346 -0.00221 -0.00056
Br12 -0.00409 0.00069 -0.00070
Br13 -0.00073 0.00234 -0.00159
Br14 -0.00204 0.00085 0.00053
Br15 0.00254 -0.00166 0.00137
Br16 0.00282 0.00149 0.00029
Br17 0.00017 -0.00004 0.00137
Br18 0.00066 -0.00125 0.00086
Br19 -0.00256 0.00158 -0.00112
Br20 -0.00255 -0.00156 0.00131
Br21 0.00066 -0.00229 0.00189
Br22 0.00191 -0.00076 0.00000
Sm1 0.00067 -0.00013 -0.00073
Sm2 -0.00075 -0.00009 -0.00122
Sm3 -0.00193 0.00191 -0.00157
Sm4 0.00187 -0.00174 0.00014
Sm5 0.00085 0.00047 0.00072
Sm6 -0.00019 -0.00847 0.01565
Sm7 0.00219 -0.00110 -0.00492
Sm8 -0.00588 -0.00885 -0.00221
Au1 0.02472 0.04255 0.05881
Au2 0.02397 -0.02179 0.00838
Au3 -0.02384 -0.03876 -0.06157
Au4 0.01716 -0.02074 -0.00317
Au5 -0.06224 0.08914 -0.01064
Au6 0.03214 -0.01815 0.00276

Au5 moved by -0.00133 -0.00016 0.01494
Br1 -0.00082 0.00130 0.00004
Br2 -0.00041 0.00002 -0.00057
Br3 -0.00585 0.00249 -0.00514
Br4 0.00607 -0.00148 -0.00001
Br5 -0.00041 0.00032 0.00023
Br6 0.00122 -0.00297 0.00211
Br7 0.00600 0.00228 0.00342
Br8 -0.00206 0.00158 0.00747
Br9 -0.00441 0.00032 -0.00746
Br10 0.00168 0.00082 0.01030
Br11 0.00076 -0.00173 -0.00057
Br12 -0.00366 -0.00039 -0.00041
Br13 -0.00075 0.00253 -0.00140
Br14 -0.00186 0.00019 0.00034
Br15 0.00251 -0.00144 0.00131
Br16 0.00277 0.00146 0.00033
Br17 0.00012 -0.00004 0.00157
Br18 0.00059 -0.00125 0.00109
Br19 -0.00259 0.00143 -0.00092
Br20 -0.00202 -0.00112 0.00185
Br21 0.00061 -0.00250 0.00193
Br22 0.00197 -0.00064 0.00010
Sm1 0.00097 -0.00006 -0.00186
Sm2 -0.00075 -0.00023 -0.00011
Sm3 -0.00191 0.00211 -0.00251
Sm4 0.00202 -0.00180 -0.00012
Sm5 -0.00128 -0.00143 0.00284
Sm6 -0.00029 -0.01394 0.02394
Sm7 -0.00134 0.00088 -0.00674
Sm8 0.00345 0.00559 0.01833
Au1 0.02086 0.04151 0.05943
Au2 -0.02276 0.02533 -0.00182
Au3 -0.03661 -0.04356 -0.05553
Au4 0.01609 -0.01968 0.00038
Au5 0.01958 0.00293 -0.04793
Au6 0.00252 0.00118 -0.00391

Au5 moved by 0.00133 0.00016 -0.01494
Br1 -0.00060 0.00129 -0.00109
Br2 -0.00009 0.00001 -0.00154
Br3 -0.00649 0.00070 0.00079
Br4 0.00626 -0.00164 0.00430
Br5 -0.00272 0.00101 0.00036
Br6 0.00194 0.00167 -0.00273
Br7 0.00273 -0.00454 -0.00913
Br8 -0.00661 0.00056 -0.00184
Br9 -0.00363 -0.00067 -0.00572
Br10 0.00631 -0.00045 0.00302
Br11 0.00545 -0.00059 0.00096
Br12 -0.00260 0.00274 -0.00002
Br13 -0.00057 0.00221 -0.00201
Br14 -0.00205 0.00108 -0.00003
Br15 0.00260 -0.00169 0.00112
Br16 0.00225 0.00125 -0.00216
Br17 0.00038 0.00001 0.00056
Br18 0.00083 -0.00134 -0.00003
Br19 -0.00251 0.00170 -0.00149
Br20 -0.00300 -0.00159 0.00000
Br21 0.00071 -0.00224 0.00150
Br22 0.00194 -0.00061 -0.00039
Sm1 0.00062 0.00023 0.00134
Sm2 -0.00084 0.00006 0.00055
Sm3 -0.00197 0.00182 0.00069
Sm4 0.00187 -0.00212 0.00189
Sm5 0.00230 0.00336 -0.00303
Sm6 -0.00044 0.01125 -0.02295
Sm7 0.00067 -0.00171 -0.00558
Sm8 -0.00272 -0.00438 -0.00565
Au1 0.02626 0.04403 0.06030
Au2 -0.01332 0.02102 0.00353
Au3 -0.01092 -0.04197 -0.06418
Au4 0.02020 -0.02685 -0.00216
Au5 -0.01250 -0.01098 0.05224
Au6 -0.00971 0.00739 -0.00144
```

### The modes' shifts

Each relaxed mode's eigenvector was applied to the two cells' dynamical matrices, which gives its frequency in each to first order and keeps the modes paired. The bulk modulus from the two cells is 0.3068/0.02400 = 12.8 GPa. For the highest mode the slope is (234.04 − 229.19)/0.3068 = 15.80 cm⁻¹ per GPa, and its Grüneisen parameter, the modulus times the slope over the frequency, is 12.8 × 15.80/233.4 = 0.87. An error bar is half the difference between the slopes from squeezing and from stretching, so it holds both the noise and the curvature.

| cm⁻¹ | Symmetry | Squeezed | Stretched | Slope (cm⁻¹ per GPa) | Grüneisen parameter | Kinetic energy and motion |
| --- | --- | --- | --- | --- | --- | --- |
| 23.34 | Ag | 25.61 | 24.31 | 4.25 ± 10.99 | 2.33 | Au 57%, Br 25%, Sm 18% |
| 23.81 | Au | 23.73 | 23.74 | -0.02 ± 0.52 | -0.01 | Au 59%, Br 27% |
| 28.13 | Au | 27.80 | 28.41 | -1.97 ± 0.31 | -0.89 | Au 56%, Br 24%, Sm 20% |
| 30.51 | Ag | 32.24 | 30.72 | 4.96 ± 6.70 | 2.08 | Au 41%, Br 36%, Sm 23% |
| 30.75 | Au | 30.43 | 31.31 | -2.87 ± 0.53 | -1.19 | Au 50%, Br 28%, Sm 21% |
| 37.07 | Ag | 37.05 | 37.40 | -1.16 ± 0.93 | -0.40 | Br 52%, Sm 39% |
| 40.13 | Ag | 41.73 | 39.38 | 7.68 ± 3.34 | 2.44 | Au 53%, Sm 33% |
| 40.81 | Au | 41.30 | 40.27 | 3.34 ± 0.10 | 1.05 | Au 42%, Sm 33%, Br 26% |
| 42.10 | Au | 42.15 | 42.09 | 0.20 ± 0.10 | 0.06 | Au 54%, Br 26%, Sm 20% |
| 42.45 | Au | 41.83 | 43.36 | -4.98 ± 0.59 | -1.50 | Au 51%, Br 29%, Sm 20% |
| 48.26 | Ag | 48.45 | 49.16 | -2.34 ± 3.43 | -0.62 | Au 92% |
| 50.51 | Au | 50.60 | 50.55 | 0.15 ± 0.44 | 0.04 | Sm 36%, Br 35%, Au 29% |
| 50.52 | Ag | 50.07 | 51.30 | -4.00 ± 0.81 | -1.01 | Sm 42%, Br 40%, Au 19% |
| 51.76 | Au | 51.42 | 52.22 | -2.60 ± 0.19 | -0.64 | Br 50%, Sm 40% |
| 55.04 | Ag | 54.31 | 55.87 | -5.10 ± 0.05 | -1.18 | Sm 48%, Br 43% |
| 55.19 | Au | 54.69 | 55.50 | -2.66 ± 0.86 | -0.62 | Sm 38%, Au 31%, Br 31% |
| 56.15 | Ag | 56.75 | 55.79 | 3.11 ± 1.03 | 0.71 | Br 48%, Sm 44% |
| 58.97 | Au | 58.99 | 59.09 | -0.34 ± 0.42 | -0.07 | Sm 51%, Br 44% |
| 59.17 | Ag | 59.27 | 59.27 | 0.00 ± 0.65 | 0.00 | Br 47%, Sm 33%, Au 20% |
| 60.65 | Ag | 60.92 | 60.54 | 1.23 ± 0.62 | 0.26 | Sm 51%, Br 40% |
| 61.41 | Au | 61.10 | 61.78 | -2.22 ± 0.06 | -0.46 | Sm 39%, Br 31%, Au 30% |
| 62.63 | Ag | 62.81 | 62.48 | 1.08 ± 0.19 | 0.22 | Br 56%, Sm 31% |
| 63.17 | Au | 63.46 | 62.89 | 1.85 ± 0.18 | 0.38 | Br 75% |
| 64.57 | Au | 65.36 | 63.81 | 5.04 ± 0.45 | 1.00 | Br 79% |
| 65.36 | Ag | 65.61 | 65.25 | 1.19 ± 0.56 | 0.23 | Br 58%, Au 22%, Sm 20% |
| 67.82 | Ag | 67.99 | 67.59 | 1.32 ± 0.11 | 0.25 | Br 51%, Sm 43% |
| 69.95 | Au | 69.56 | 70.24 | -2.22 ± 0.51 | -0.41 | Br 44%, Au 34%, Sm 22% |
| 72.31 | Ag | 73.02 | 71.79 | 4.02 ± 0.91 | 0.71 | Br 47%, Au 28%, Sm 25% |
| 74.32 | Au | 74.38 | 74.36 | 0.04 ± 0.36 | 0.01 | Br 63%, Au 19%, Sm 18% |
| 77.99 | Ag | 78.16 | 77.98 | 0.57 ± 0.57 | 0.09 | Br 60%, Sm 24%, Au 16% |
| 78.75 | Au | 78.31 | 78.75 | -1.42 ± 1.54 | -0.23 | Au 59%, Br 27% |
| 79.45 | Ag | 80.10 | 79.36 | 2.42 ± 2.00 | 0.39 | Br 51%, Au 42% |
| 80.72 | Ag | 81.21 | 80.84 | 1.21 ± 2.11 | 0.19 | Au 50%, Br 43% |
| 81.48 | Au | 82.16 | 80.87 | 4.20 ± 0.56 | 0.66 | Br 92% |
| 81.74 | Au | 82.47 | 81.06 | 4.61 ± 0.54 | 0.72 | Br 82% |
| 84.32 | Au | 84.89 | 83.65 | 4.04 ± 0.04 | 0.61 | Br 58%, Au 31% |
| 86.36 | Ag | 86.38 | 86.36 | 0.05 ± 0.08 | 0.01 | Br 79% |
| 87.69 | Au | 87.94 | 87.45 | 1.61 ± 0.13 | 0.23 | Br 75%, Au 19% |
| 88.27 | Ag | 88.35 | 88.25 | 0.32 ± 0.22 | 0.05 | Br 78%, Sm 16% |
| 88.58 | Ag | 88.98 | 88.22 | 2.50 ± 0.29 | 0.36 | Br 65%, Au 20% |
| 90.11 | Au | 90.96 | 89.31 | 5.38 ± 0.59 | 0.76 | Br 81%, Sm 16% |
| 92.17 | Ag | 92.46 | 91.90 | 1.81 ± 0.22 | 0.25 | Br 83% |
| 95.29 | Au | 95.72 | 94.78 | 3.07 ± 0.05 | 0.41 | Br 71%, Sm 16% |
| 95.33 | Ag | 95.82 | 94.85 | 3.18 ± 0.28 | 0.43 | Br 69%, Sm 23% |
| 97.03 | Ag | 97.54 | 96.50 | 3.38 ± 0.15 | 0.44 | Br 79%, Sm 16% |
| 97.54 | Au | 98.07 | 97.03 | 3.40 ± 0.35 | 0.45 | Br 78%, Sm 17% |
| 99.94 | Au | 100.31 | 99.52 | 2.55 ± 0.05 | 0.33 | Br 55%, Sm 30%, Au 15% |
| 102.44 | Au | 102.17 | 102.69 | -1.73 ± 0.21 | -0.22 | Br 75%, Sm 20% |
| 103.14 | Ag | 103.29 | 102.84 | 1.45 ± 0.41 | 0.18 | Br 82%, Sm 16% |
| 105.48 | Au | 105.83 | 105.14 | 2.28 ± 0.17 | 0.28 | Br 62%, Sm 30% |
| 105.78 | Ag | 106.37 | 105.16 | 3.96 ± 0.21 | 0.48 | Br 71%, Sm 21% |
| 106.62 | Au | 106.91 | 106.34 | 1.87 ± 0.16 | 0.22 | Br 87% |
| 107.32 | Ag | 107.61 | 107.02 | 1.91 ± 0.13 | 0.23 | Br 64%, Sm 26% |
| 109.87 | Ag | 110.21 | 109.47 | 2.41 ± 0.01 | 0.28 | Br 86% |
| 110.77 | Ag | 111.22 | 110.28 | 3.08 ± 0.13 | 0.36 | Br 71%, Sm 21% |
| 112.45 | Au | 112.70 | 112.21 | 1.57 ± 0.12 | 0.18 | Br 83%, Sm 16% |
| 113.00 | Ag | 113.63 | 112.40 | 4.02 ± 0.41 | 0.45 | Br 87% |
| 113.53 | Au | 114.28 | 112.75 | 5.00 ± 0.28 | 0.56 | Br 85% |
| 116.47 | Au | 117.25 | 115.69 | 5.11 ± 0.37 | 0.56 | Br 82%, Sm 16% |
| 119.55 | Ag | 120.17 | 118.89 | 4.18 ± 0.16 | 0.45 | Br 85% |
| 119.65 | Ag | 120.03 | 119.25 | 2.55 ± 0.13 | 0.27 | Br 81%, Sm 17% |
| 119.83 | Au | 120.11 | 119.49 | 2.04 ± 0.02 | 0.22 | Br 83% |
| 121.69 | Au | 122.40 | 120.95 | 4.75 ± 0.26 | 0.50 | Br 78%, Sm 21% |
| 122.82 | Ag | 123.49 | 122.03 | 4.78 ± 0.07 | 0.50 | Br 82%, Sm 15% |
| 124.00 | Ag | 124.45 | 123.46 | 3.23 ± 0.04 | 0.33 | Br 72%, Sm 19% |
| 126.37 | Au | 126.65 | 126.02 | 2.04 ± 0.04 | 0.21 | Br 76%, Sm 19% |
| 127.68 | Au | 127.73 | 127.55 | 0.60 ± 0.26 | 0.06 | Br 78%, Sm 20% |
| 128.41 | Au | 130.03 | 126.70 | 10.86 ± 0.53 | 1.08 | Br 60%, Sm 40% |
| 128.53 | Ag | 129.37 | 127.53 | 6.02 ± 0.07 | 0.60 | Br 80%, Sm 18% |
| 131.76 | Ag | 132.82 | 130.72 | 6.85 ± 0.58 | 0.66 | Br 86% |
| 132.78 | Ag | 133.29 | 132.22 | 3.48 ± 0.10 | 0.34 | Br 81%, Sm 18% |
| 133.06 | Ag | 133.58 | 132.47 | 3.62 ± 0.04 | 0.35 | Br 75%, Sm 23% |
| 134.06 | Au | 134.72 | 133.32 | 4.58 ± 0.07 | 0.44 | Br 78%, Sm 18% |
| 134.20 | Au | 135.06 | 133.23 | 5.96 ± 0.10 | 0.57 | Br 74%, Sm 22% |
| 137.29 | Ag | 137.75 | 136.70 | 3.44 ± 0.20 | 0.32 | Br 79% |
| 137.65 | Au | 138.42 | 136.76 | 5.39 ± 0.03 | 0.50 | Br 68%, Sm 31% |
| 138.19 | Au | 138.85 | 137.44 | 4.61 ± 0.06 | 0.43 | Br 83%, Sm 15% |
| 138.77 | Ag | 139.63 | 137.71 | 6.26 ± 0.21 | 0.58 | Br 68%, Sm 27% |
| 140.93 | Ag | 139.06 | 141.64 | -8.42 ± 4.42 | -0.76 | Au 66%, Br 26% |
| 141.80 | Ag | 142.28 | 141.15 | 3.68 ± 0.26 | 0.33 | Br 74%, Sm 24% |
| 142.75 | Au | 141.11 | 144.49 | -11.01 ± 0.49 | -0.99 | Au 78% |
| 143.43 | Au | 144.11 | 142.70 | 4.60 ± 0.18 | 0.41 | Br 73%, Sm 18% |
| 145.77 | Ag | 146.75 | 144.34 | 7.86 ± 0.88 | 0.69 | Br 83% |
| 146.12 | Au | 146.92 | 145.26 | 5.38 ± 0.21 | 0.47 | Br 83%, Sm 17% |
| 149.87 | Au | 150.95 | 148.65 | 7.48 ± 0.08 | 0.64 | Br 79%, Sm 18% |
| 149.92 | Ag | 151.28 | 147.98 | 10.76 ± 1.12 | 0.92 | Br 79% |
| 151.05 | Ag | 152.54 | 149.45 | 10.09 ± 0.40 | 0.85 | Br 77%, Sm 16% |
| 152.55 | Au | 153.54 | 151.41 | 6.95 ± 0.02 | 0.58 | Br 66%, Sm 30% |
| 153.33 | Ag | 154.24 | 152.40 | 5.98 ± 0.37 | 0.50 | Br 80%, Sm 20% |
| 155.54 | Au | 156.60 | 154.43 | 7.06 ± 0.34 | 0.58 | Br 90% |
| 155.54 | Ag | 156.52 | 154.38 | 6.98 ± 0.10 | 0.57 | Br 82% |
| 160.72 | Ag | 161.47 | 159.85 | 5.28 ± 0.05 | 0.42 | Br 52%, Sm 45% |
| 164.19 | Ag | 164.54 | 162.91 | 5.32 ± 2.69 | 0.41 | Br 49%, Sm 38% |
| 165.73 | Au | 166.99 | 164.48 | 8.16 ± 0.62 | 0.63 | Br 72%, Sm 26% |
| 168.75 | Au | 170.08 | 167.39 | 8.77 ± 0.57 | 0.66 | Br 56%, Sm 43% |
| 170.91 | Au | 171.87 | 169.89 | 6.46 ± 0.26 | 0.48 | Br 67%, Sm 33% |
| 171.99 | Ag | 173.45 | 170.39 | 9.97 ± 0.29 | 0.74 | Br 64%, Sm 33% |
| 172.54 | Ag | 174.17 | 170.77 | 11.06 ± 0.37 | 0.82 | Br 64%, Sm 32% |
| 179.08 | Au | 179.94 | 178.07 | 6.09 ± 0.01 | 0.43 | Br 62%, Sm 38% |
| 180.01 | Ag | 180.79 | 179.11 | 5.48 ± 0.02 | 0.39 | Br 64%, Sm 36% |
| 184.68 | Au | 186.79 | 182.52 | 13.92 ± 0.81 | 0.96 | Br 53%, Sm 45% |
| 184.83 | Ag | 186.73 | 182.73 | 13.04 ± 0.33 | 0.90 | Br 58%, Sm 40% |
| 195.73 | Ag | 191.94 | 197.95 | -19.62 ± 6.62 | -1.28 | Au 99% |
| 199.70 | Au | 202.49 | 196.69 | 18.92 ± 0.66 | 1.21 | Br 77%; stretches Au–Br |
| 233.37 | Ag | 234.04 | 229.19 | 15.80 ± 10.31 | 0.87 | Au 67%, Br 33%; stretches Au–Br |

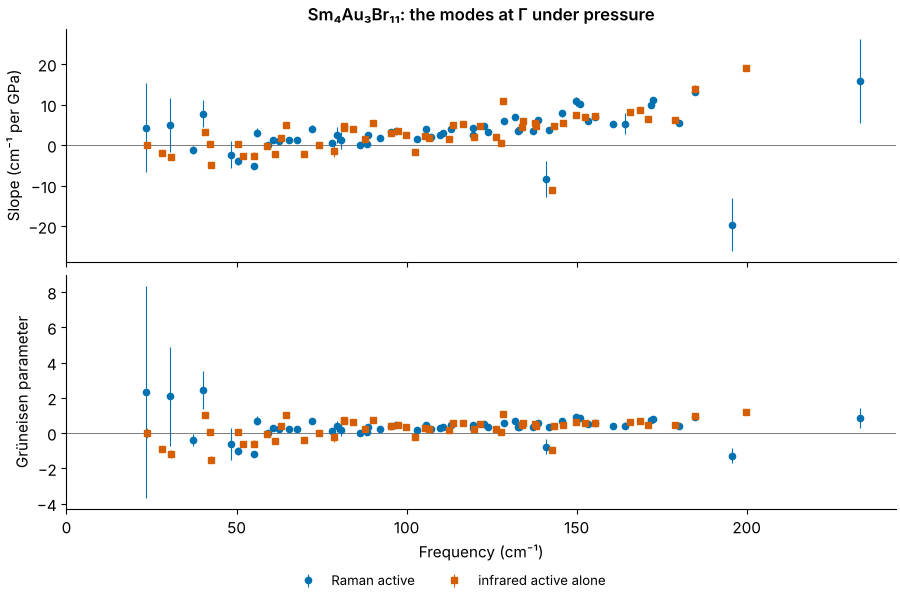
The slope with pressure (top) and the Grüneisen parameter (bottom) of each mode at Γ of polymorph S18 of Sm4Au3Br11. An error bar is half the difference between the slopes from squeezing and from stretching.

The error bars are numerical, and rounded up. They leave out the functional's own error, which is usually the larger, and all effects of temperature.


```
Our DFT code, r²SCAN+rVV10 with spin, the stress and forces of a strained cell: 36 atoms (P-1 at rest), 5×5×3 k-points, 500 eV, 13 s (median of 12 runs) on one NVIDIA H100 GPU
Our DFT code, r²SCAN+rVV10 with spin, the forces in the squeezed cell: 36 atoms (P-1 at rest), 5×5×2 k-points, 500 eV, 7 s (median of 109 runs) on one NVIDIA H100 GPU
Our DFT code, r²SCAN+rVV10 with spin, the forces in the stretched cell: 36 atoms (P-1 at rest), 5×5×2 k-points, 500 eV, 8 s (median of 109 runs) on one NVIDIA H100 GPU
```

## Thermal expansion and heat capacity of polymorph S18

The phonons here are calculated in the learned interatomic potential that was used for the structure search.

A harmonic crystal doesn't expand. A real one does because its frequencies change with strain, so that straining it can lower the phonons' free energy at the cost of some elastic energy. Two routes are taken. The first expands to first order about the static structure, which gives every direction. The second finds the least of the free energy over several volumes, which also gives the bulk modulus against temperature, but it keeps the static shape of the cell at each volume. Neither includes the change of frequency that the phonons' own amplitudes bring.

### Polymorph S18

The structure (P-1, 36 atoms) was taken from DFT and relaxed again in the learned potential, since phonons need a structure at rest in the forces that are used. Its volume went from 29.287 to 28.310 Å³ per atom, a change of −3.3%, and the furthest that an atom moved within the cell was 0.151 Å. The conventional cell is then a = 7.507, b = 8.047 and c = 16.930 Å, with α = 90.6°, β = 94.5° and γ = 91.5°.

The force constants come from moving each of the 36 atoms of the primitive cell by ±0.02 Å along three axes, in a supercell of 1404 atoms whose shortest repeat is 36.5 Å. On a mesh of 10×10×4 wave vectors, which avoids Γ, the frequencies reach 7.17 THz and average 3.10 THz. The lowest is 0.12 THz, so none is imaginary.

The mesh's modes are spread as follows, per atom of the crystal. Each mode is divided among the elements by their shares of its kinetic energy.

| Frequency (THz) | All | Br | Sm | Au |
| --- | --- | --- | --- | --- |
| 0.00 to 0.24 | 0.0017 | 0.0007 | 0.0005 | 0.0005 |
| 0.24 to 0.48 | 0.0247 | 0.0100 | 0.0089 | 0.0058 |
| 0.48 to 0.72 | 0.0824 | 0.0211 | 0.0174 | 0.0438 |
| 0.72 to 0.96 | 0.0929 | 0.0291 | 0.0211 | 0.0427 |
| 0.96 to 1.19 | 0.0926 | 0.0364 | 0.0291 | 0.0272 |
| 1.19 to 1.43 | 0.1278 | 0.0539 | 0.0457 | 0.0282 |
| 1.43 to 1.67 | 0.1533 | 0.0705 | 0.0543 | 0.0285 |
| 1.67 to 1.91 | 0.1999 | 0.1019 | 0.0550 | 0.0429 |
| 1.91 to 2.15 | 0.1542 | 0.0720 | 0.0355 | 0.0467 |
| 2.15 to 2.39 | 0.1054 | 0.0539 | 0.0246 | 0.0269 |
| 2.39 to 2.63 | 0.1303 | 0.0850 | 0.0226 | 0.0227 |
| 2.63 to 2.87 | 0.1619 | 0.1159 | 0.0278 | 0.0182 |
| 2.87 to 3.11 | 0.1729 | 0.1192 | 0.0274 | 0.0263 |
| 3.11 to 3.35 | 0.1824 | 0.1376 | 0.0244 | 0.0204 |
| 3.35 to 3.58 | 0.1636 | 0.1290 | 0.0223 | 0.0124 |
| 3.58 to 3.82 | 0.1875 | 0.1498 | 0.0290 | 0.0087 |
| 3.82 to 4.06 | 0.1650 | 0.1253 | 0.0336 | 0.0061 |
| 4.06 to 4.30 | 0.1457 | 0.1062 | 0.0347 | 0.0048 |
| 4.30 to 4.54 | 0.1567 | 0.1142 | 0.0320 | 0.0104 |
| 4.54 to 4.78 | 0.1099 | 0.0720 | 0.0285 | 0.0094 |
| 4.78 to 5.02 | 0.1081 | 0.0733 | 0.0293 | 0.0055 |
| 5.02 to 5.26 | 0.0669 | 0.0435 | 0.0168 | 0.0066 |
| 5.26 to 5.50 | 0.0769 | 0.0457 | 0.0211 | 0.0102 |
| 5.50 to 5.74 | 0.0540 | 0.0281 | 0.0237 | 0.0022 |
| 5.74 to 5.97 | 0.0182 | 0.0019 | 0.0002 | 0.0161 |
| 5.97 to 6.21 | 0.0096 | 0.0009 | 0.0002 | 0.0084 |
| 6.45 to 6.69 | 0.0278 | 0.0212 | 0.0008 | 0.0058 |
| 6.93 to 7.17 | 0.0278 | 0.0149 | 0.0003 | 0.0126 |

#### Heat capacity and entropy

With x = hν/kT, a mode adds k·x²eˣ/(eˣ − 1)² to the heat capacity, k[x/(eˣ − 1) − ln(1 − e⁻ˣ)] to the entropy, and hν/2 + kT ln(1 − e⁻ˣ) to the free energy. These are averaged over the mesh, and given per atom. The mean square frequency is 11.70 THz², which corresponds to a Debye temperature of (h/k)·√(5⟨ν²⟩/3) = 212 K.

| T (K) | Free energy (meV) | Energy (meV) | Entropy (k) | Cv (k) | Cv (J/(g K)) |
| --- | --- | --- | --- | --- | --- |
| 0 | 19.22 | 19.22 | 0.0000 | 0.0000 | 0.0000 |
| 30 | 18.79 | 20.06 | 0.4930 | 0.8646 | 0.0625 |
| 40 | 18.24 | 20.98 | 0.7958 | 1.2520 | 0.0905 |
| 50 | 17.41 | 22.21 | 1.1120 | 1.5834 | 0.1144 |
| 75 | 14.19 | 26.28 | 1.8719 | 2.1462 | 0.1551 |
| 100 | 9.42 | 31.27 | 2.5355 | 2.4511 | 0.1771 |
| 125 | 3.33 | 36.75 | 3.1027 | 2.6237 | 0.1896 |
| 150 | −3.89 | 42.53 | 3.5910 | 2.7281 | 0.1971 |
| 200 | −21.16 | 54.55 | 4.3933 | 2.8407 | 0.2053 |
| 250 | −41.52 | 66.92 | 5.0338 | 2.8960 | 0.2093 |
| 300 | −64.39 | 79.48 | 5.5648 | 2.9270 | 0.2115 |
| 350 | −89.36 | 92.13 | 6.0175 | 2.9460 | 0.2129 |
| 400 | −116.16 | 104.85 | 6.4118 | 2.9585 | 0.2138 |
| 450 | −144.55 | 117.62 | 6.7608 | 2.9671 | 0.2144 |
| 500 | −174.37 | 130.42 | 7.0737 | 2.9733 | 0.2148 |
| 600 | −237.73 | 156.08 | 7.6166 | 2.9814 | 0.2154 |
| 700 | −305.40 | 181.79 | 8.0766 | 2.9863 | 0.2158 |
| 800 | −376.75 | 207.54 | 8.4756 | 2.9895 | 0.2160 |
| 900 | −451.34 | 233.31 | 8.8278 | 2.9917 | 0.2162 |
| 1000 | −528.79 | 259.10 | 9.1431 | 2.9933 | 0.2163 |

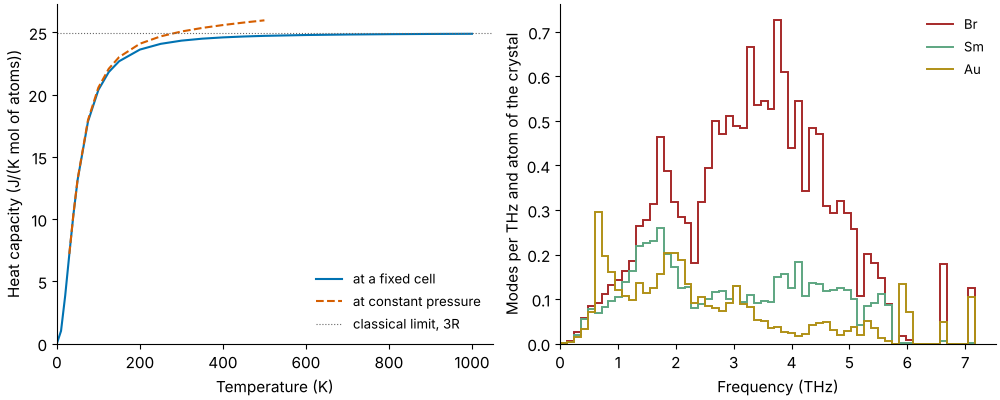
The lattice's heat capacity in S18 (left), and the density of the phonons from which it comes, divided among the elements by their shares of each mode's kinetic energy (right). The curve at constant pressure ends before the strain from warming passes 1.7% in the mean or 3% in one direction.

#### Stiffness

The cell was strained by ±0.6% in each of the six Voigt directions, with shears as engineering strains, and its atoms were relaxed each time. x, y and z are the Cartesian axes in which the conventional cell's unit vectors are a = (1.000, −0.004, −0.005), b = (−0.021, 1.000, −0.004), c = (−0.074, −0.008, 0.997). Stresses are in GPa, and positive in tension.

| Strain | xx | yy | zz | yz | xz | xy | Energy (meV/atom) | Largest shift (Å) |
| --- | --- | --- | --- | --- | --- | --- | --- | --- |
| +xx | 0.216 | 0.083 | 0.084 | −0.010 | −0.027 | −0.022 | 0.120 | 0.020 |
| −xx | −0.239 | −0.090 | −0.091 | 0.010 | 0.027 | 0.024 | 0.128 | 0.019 |
| +yy | 0.084 | 0.375 | 0.146 | −0.018 | −0.016 | −0.002 | 0.203 | 0.014 |
| −yy | −0.089 | −0.390 | −0.149 | 0.018 | 0.016 | 0.001 | 0.208 | 0.014 |
| +zz | 0.084 | 0.145 | 0.170 | −0.003 | −0.021 | 0.005 | 0.095 | 0.022 |
| −zz | −0.091 | −0.151 | −0.191 | 0.004 | 0.024 | −0.006 | 0.100 | 0.020 |
| +yz | −0.011 | −0.020 | −0.005 | 0.139 | 0.004 | 0.003 | 0.076 | 0.010 |
| −yz | 0.009 | 0.017 | 0.002 | −0.138 | −0.004 | −0.002 | 0.076 | 0.011 |
| +xz | −0.029 | −0.017 | −0.025 | 0.004 | 0.062 | −0.009 | 0.036 | 0.024 |
| −xz | 0.025 | 0.015 | 0.021 | −0.004 | −0.063 | 0.009 | 0.036 | 0.023 |
| +xy | −0.024 | −0.002 | 0.004 | 0.002 | −0.009 | 0.051 | 0.030 | 0.017 |
| −xy | 0.022 | 0.001 | −0.007 | −0.003 | 0.009 | −0.051 | 0.030 | 0.017 |

Each column of the stiffness is the difference between two such stresses over 0.012. So C₁₁ = (0.216 − (−0.239))/0.012 = 38.0 GPa. Making the matrix symmetric and giving it the relaxed structure's symmetry changes no entry by more than 0.1 GPa.

| C (GPa) | xx | yy | zz | yz | xz | xy |
| --- | --- | --- | --- | --- | --- | --- |
| xx | 38.0 | 14.4 | 14.6 | −1.6 | −4.5 | −3.8 |
| yy | 14.4 | 63.8 | 24.7 | −3.0 | −2.7 | −0.2 |
| zz | 14.6 | 24.7 | 30.1 | −0.6 | −3.8 | 0.9 |
| yz | −1.6 | −3.0 | −0.6 | 23.1 | 0.6 | 0.4 |
| xz | −4.5 | −2.7 | −3.8 | 0.6 | 10.4 | −1.5 |
| xy | −3.8 | −0.2 | 0.9 | 0.4 | −1.5 | 8.5 |

Its least eigenvalue is 6.5 GPa, so it resists every strain. Its inverse is the compliance S, and one over the sum of S's upper left nine entries is the static bulk modulus under even pressure, 21.7 GPa.

#### Grüneisen parameters

The force constants were calculated again in each of the twelve strained cells. A mode with eigenvector e and angular frequency ω then has γᵢ = −⟨e|∂D/∂εᵢ|e⟩/(2ω²) = −∂ln ω/∂εᵢ, where D is the dynamical matrix, and its volume parameter is the mean of γ along x, y and z. The optical modes at Γ are these. Modes within 0.005 THz share their mean. No separate long-range electric term is added to the phonons, so the splitting of longitudinal from transverse optical modes is missing at Γ and rough near it.

| Mode | THz | Mostly | γ xx | γ yy | γ zz | γ volume |
| --- | --- | --- | --- | --- | --- | --- |
| 4 | 0.61 | Au 42% | 0.46 | 0.83 | 7.13 | 2.81 |
| 5 | 0.67 | Au 91% | −1.33 | −1.08 | −1.12 | −1.18 |
| 6 | 0.77 | Br 60% | 2.68 | 1.67 | 2.68 | 2.35 |
| 7 | 0.80 | Sm 38% | 1.76 | 2.17 | 10.15 | 4.69 |
| 8 | 0.89 | Au 62% | 2.89 | 2.08 | 3.81 | 2.93 |
| 9 | 1.06 | Au 41% | 2.38 | 2.11 | 4.33 | 2.94 |
| 10 | 1.13 | Br 51% | 0.34 | 1.96 | 1.46 | 1.26 |
| 11 | 1.15 | Au 53% | −0.08 | 1.84 | 1.89 | 1.22 |
| 12 | 1.22 | Br 38% | 1.27 | 2.15 | 2.57 | 1.99 |
| 13 | 1.26 | Sm 49% | 0.47 | 0.49 | 4.07 | 1.67 |
| 14 | 1.29 | Au 35% | −0.21 | 2.21 | 2.67 | 1.56 |
| 15 | 1.37 | Sm 50% | 0.37 | 1.56 | 1.94 | 1.29 |
| 16 | 1.41 | Br 40% | 1.33 | 1.17 | 1.68 | 1.39 |
| 17 | 1.47 | Sm 41% | 0.57 | 0.35 | 2.65 | 1.19 |
| 18 | 1.55 | Br 49% | 0.81 | 0.16 | 1.70 | 0.89 |
| 19 | 1.60 | Au 48% | 1.07 | 2.38 | 0.98 | 1.48 |
| 20 | 1.62 | Br 49% | 1.09 | 0.08 | 1.34 | 0.84 |
| 21 | 1.65 | Br 46% | 1.57 | 1.37 | 0.87 | 1.27 |
| 22 | 1.71 | Sm 45% | 0.11 | 0.57 | 1.05 | 0.58 |
| 23 | 1.73 | Sm 54% | 0.72 | 0.41 | 0.56 | 0.56 |
| 24 | 1.74 | Br 40% | 0.79 | 0.75 | 0.63 | 0.72 |
| 25 | 1.74 | Br 62% | 0.79 | 0.75 | 0.63 | 0.72 |
| 26 | 1.78 | Br 75% | 0.93 | 0.96 | 1.02 | 0.97 |
| 27 | 1.80 | Br 74% | 0.90 | 0.29 | 1.43 | 0.87 |
| 28 | 1.84 | Au 44% | 1.03 | 0.86 | 1.93 | 1.27 |
| 29 | 1.89 | Br 37% | 1.29 | 0.59 | 1.23 | 1.04 |
| 30 | 1.90 | Br 62% | 1.01 | 1.11 | 1.76 | 1.29 |
| 31 | 1.96 | Au 43% | 0.61 | 0.94 | 1.12 | 0.89 |
| 32 | 1.96 | Au 77% | 0.61 | 0.94 | 1.12 | 0.89 |
| 33 | 2.10 | Au 49% | 0.36 | 1.56 | 2.01 | 1.31 |
| 34 | 2.19 | Br 53% | 0.75 | 1.03 | 0.88 | 0.89 |
| 35 | 2.22 | Au 49% | −0.22 | −0.03 | 0.18 | −0.02 |
| 36 | 2.25 | Br 79% | 0.52 | 1.27 | 3.37 | 1.72 |
| 37 | 2.36 | Br 40% | −0.39 | 0.22 | 0.27 | 0.03 |
| 38 | 2.43 | Br 60% | 0.85 | 1.35 | 2.24 | 1.48 |
| 39 | 2.51 | Br 59% | 0.39 | 0.92 | 1.67 | 0.99 |
| 40 | 2.59 | Br 68% | 1.10 | 2.32 | 1.11 | 1.51 |
| 41 | 2.60 | Br 90% | 1.10 | 2.32 | 1.11 | 1.51 |
| 42 | 2.63 | Br 91% | 0.54 | 1.35 | 1.29 | 1.06 |
| 43 | 2.64 | Br 59% | 1.37 | 1.19 | 0.69 | 1.08 |
| 44 | 2.70 | Br 74% | 0.70 | 1.57 | 0.87 | 1.05 |
| 45 | 2.71 | Br 96% | 0.95 | 2.38 | 1.51 | 1.61 |
| 46 | 2.76 | Br 72% | 1.12 | 1.17 | 0.86 | 1.05 |
| 47 | 2.82 | Br 82% | 0.65 | 1.10 | 1.14 | 0.96 |
| 48 | 2.85 | Br 74% | 0.63 | 1.32 | 1.54 | 1.16 |
| 49 | 2.95 | Br 66% | 0.92 | 1.21 | 1.47 | 1.20 |
| 50 | 2.96 | Br 77% | 1.15 | 1.98 | 1.55 | 1.56 |
| 51 | 3.01 | Br 51% | 1.17 | 1.36 | 0.72 | 1.08 |
| 52 | 3.05 | Br 50% | 0.64 | 1.50 | 0.99 | 1.04 |
| 53 | 3.05 | Br 82% | 0.64 | 1.50 | 0.99 | 1.04 |
| 54 | 3.10 | Br 58% | 0.83 | 1.53 | 0.43 | 0.93 |
| 55 | 3.15 | Br 85% | 0.85 | 1.62 | 0.69 | 1.05 |
| 56 | 3.18 | Br 61% | 1.09 | 1.06 | 0.72 | 0.96 |
| 57 | 3.19 | Au 47% | 0.64 | 1.49 | 1.45 | 1.19 |
| 58 | 3.19 | Br 88% | 0.64 | 1.49 | 1.45 | 1.19 |
| 59 | 3.23 | Br 72% | 0.78 | 0.56 | 0.82 | 0.72 |
| 60 | 3.26 | Br 92% | 0.39 | 0.89 | 0.82 | 0.70 |
| 61 | 3.34 | Br 85% | 0.76 | 1.27 | 1.46 | 1.16 |
| 62 | 3.35 | Br 67% | 0.64 | 1.13 | 0.66 | 0.81 |
| 63 | 3.38 | Br 80% | 0.73 | 1.85 | 1.31 | 1.30 |
| 64 | 3.42 | Br 85% | 0.85 | 1.13 | 1.86 | 1.28 |
| 65 | 3.50 | Br 69% | 1.46 | 1.05 | 1.20 | 1.24 |
| 66 | 3.57 | Br 69% | 0.63 | 1.37 | 1.11 | 1.04 |
| 67 | 3.62 | Br 71% | 1.04 | 1.50 | 0.81 | 1.12 |
| 68 | 3.70 | Br 86% | 0.56 | 2.22 | 0.89 | 1.22 |
| 69 | 3.72 | Br 90% | 0.49 | 1.30 | 0.85 | 0.88 |
| 70 | 3.73 | Br 85% | 0.63 | 0.57 | 0.45 | 0.55 |
| 71 | 3.75 | Br 85% | 0.81 | 0.62 | 0.85 | 0.76 |
| 72 | 3.78 | Br 74% | 0.59 | 1.05 | 0.97 | 0.87 |
| 73 | 3.83 | Br 69% | 0.83 | 1.70 | 0.78 | 1.11 |
| 74 | 3.84 | Br 79% | 0.83 | 1.70 | 0.78 | 1.11 |
| 75 | 3.87 | Br 82% | 0.35 | 1.84 | 0.97 | 1.05 |
| 76 | 3.93 | Br 76% | 0.52 | 1.44 | 1.90 | 1.29 |
| 77 | 3.95 | Br 76% | 0.63 | 1.65 | 0.67 | 0.98 |
| 78 | 4.00 | Br 76% | 0.46 | 1.71 | 0.06 | 0.74 |
| 79 | 4.02 | Br 85% | 0.65 | 1.14 | 1.17 | 0.99 |
| 80 | 4.03 | Br 69% | 0.64 | 2.16 | 0.95 | 1.25 |
| 81 | 4.06 | Br 75% | 0.83 | 1.85 | 0.78 | 1.15 |
| 82 | 4.12 | Br 70% | 0.82 | 1.61 | 1.40 | 1.28 |
| 83 | 4.17 | Br 73% | 0.97 | 1.53 | 1.34 | 1.28 |
| 84 | 4.20 | Br 81% | 0.59 | 1.64 | 1.03 | 1.09 |
| 85 | 4.25 | Br 71% | 1.08 | 0.66 | 0.65 | 0.80 |
| 86 | 4.31 | Br 74% | 0.55 | 1.55 | 1.43 | 1.17 |
| 87 | 4.31 | Br 73% | 0.55 | 1.55 | 1.43 | 1.17 |
| 88 | 4.35 | Br 77% | 0.61 | 1.04 | 0.92 | 0.86 |
| 89 | 4.43 | Br 78% | 0.67 | 1.29 | 0.96 | 0.97 |
| 90 | 4.47 | Br 71% | 0.69 | 1.23 | 0.72 | 0.88 |
| 91 | 4.48 | Br 74% | 0.69 | 1.23 | 0.72 | 0.88 |
| 92 | 4.60 | Br 66% | 0.70 | 1.28 | −0.09 | 0.63 |
| 93 | 4.68 | Br 65% | 0.56 | 1.35 | 0.33 | 0.75 |
| 94 | 4.78 | Br 68% | 0.43 | 1.26 | 1.19 | 0.96 |
| 95 | 4.87 | Br 87% | 0.53 | 0.99 | 1.16 | 0.90 |
| 96 | 4.92 | Br 62% | 1.16 | 1.24 | 0.31 | 0.90 |
| 97 | 4.96 | Br 50% | 1.08 | 1.38 | 0.18 | 0.88 |
| 98 | 5.09 | Br 63% | 0.59 | 1.66 | 0.29 | 0.85 |
| 99 | 5.15 | Br 63% | 0.33 | 1.50 | 0.68 | 0.84 |
| 100 | 5.22 | Br 60% | 1.12 | 1.17 | 0.65 | 0.98 |
| 101 | 5.34 | Br 64% | 0.28 | 1.54 | 0.63 | 0.82 |
| 102 | 5.36 | Br 68% | 0.49 | 1.32 | 0.59 | 0.80 |
| 103 | 5.39 | Br 52% | 1.27 | 1.02 | 0.91 | 1.06 |
| 104 | 5.69 | Br 49% | 0.62 | 1.49 | 0.52 | 0.88 |
| 105 | 5.69 | Sm 52% | 0.62 | 1.49 | 0.52 | 0.88 |
| 106 | 5.95 | Au 89% | 1.51 | 0.44 | 0.19 | 0.71 |
| 107 | 6.63 | Br 77% | −0.04 | 0.20 | 0.85 | 0.34 |
| 108 | 7.17 | Br 53% | −0.31 | −0.15 | 0.49 | 0.01 |

Over the whole mesh, with the branches numbered by frequency at each wave vector:

| Branch | Range (THz) | Mean γ | Its standard deviation | Heat capacity at 300 K (k) | Mostly |
| --- | --- | --- | --- | --- | --- |
| 1 | 0.12 to 0.61 | 9.35 | 5.42 | 1.000 | Br 40% |
| 2 | 0.16 to 0.68 | 3.22 | 2.25 | 0.999 | Au 50% |
| 3 | 0.29 to 0.73 | 2.45 | 2.11 | 0.999 | Au 56% |
| 4 | 0.55 to 0.83 | 1.37 | 1.40 | 0.999 | Au 62% |
| 5 | 0.60 to 0.88 | 2.08 | 1.08 | 0.999 | Au 51% |
| 6 | 0.67 to 0.92 | 2.24 | 0.75 | 0.999 | Au 46% |
| 7 | 0.75 to 1.04 | 2.32 | 0.60 | 0.998 | Br 37% |
| 8 | 0.78 to 1.10 | 2.27 | 0.51 | 0.998 | Au 38% |
| 9 | 0.95 to 1.13 | 2.01 | 0.42 | 0.998 | Br 39% |
| 10 | 1.03 to 1.20 | 2.04 | 0.47 | 0.997 | Br 39% |
| 11 | 1.10 to 1.30 | 1.76 | 0.49 | 0.997 | Br 43% |
| 12 | 1.15 to 1.34 | 1.68 | 0.39 | 0.997 | Br 42% |
| 13 | 1.25 to 1.39 | 1.60 | 0.36 | 0.996 | Br 41% |
| 14 | 1.29 to 1.42 | 1.51 | 0.29 | 0.996 | Br 43% |
| 15 | 1.34 to 1.45 | 1.41 | 0.32 | 0.996 | Br 42% |
| 16 | 1.38 to 1.51 | 1.28 | 0.23 | 0.996 | Br 42% |
| 17 | 1.43 to 1.54 | 1.12 | 0.22 | 0.995 | Br 45% |
| 18 | 1.49 to 1.58 | 1.12 | 0.20 | 0.995 | Br 48% |
| 19 | 1.52 to 1.63 | 1.09 | 0.22 | 0.995 | Br 47% |
| 20 | 1.57 to 1.67 | 0.98 | 0.22 | 0.994 | Br 47% |
| 21 | 1.61 to 1.71 | 0.84 | 0.21 | 0.994 | Br 46% |
| 22 | 1.64 to 1.75 | 0.76 | 0.20 | 0.994 | Br 51% |
| 23 | 1.70 to 1.81 | 0.77 | 0.19 | 0.994 | Br 53% |
| 24 | 1.71 to 1.84 | 0.83 | 0.26 | 0.993 | Br 50% |
| 25 | 1.74 to 1.86 | 0.87 | 0.22 | 0.993 | Br 53% |
| 26 | 1.77 to 1.90 | 0.93 | 0.21 | 0.993 | Br 54% |
| 27 | 1.80 to 1.93 | 1.02 | 0.22 | 0.993 | Br 52% |
| 28 | 1.84 to 1.97 | 1.15 | 0.21 | 0.992 | Br 46% |
| 29 | 1.86 to 2.01 | 1.14 | 0.20 | 0.992 | Br 47% |
| 30 | 1.89 to 2.06 | 1.20 | 0.22 | 0.992 | Br 47% |
| 31 | 1.92 to 2.08 | 1.20 | 0.27 | 0.991 | Br 45% |
| 32 | 1.99 to 2.14 | 1.10 | 0.24 | 0.991 | Br 44% |
| 33 | 2.05 to 2.16 | 1.07 | 0.27 | 0.991 | Br 47% |
| 34 | 2.08 to 2.22 | 0.96 | 0.28 | 0.990 | Br 50% |
| 35 | 2.14 to 2.25 | 1.03 | 0.32 | 0.990 | Br 51% |
| 36 | 2.21 to 2.32 | 0.96 | 0.26 | 0.989 | Br 53% |
| 37 | 2.27 to 2.37 | 0.69 | 0.23 | 0.989 | Br 47% |
| 38 | 2.35 to 2.46 | 1.06 | 0.19 | 0.988 | Br 65% |
| 39 | 2.40 to 2.53 | 1.02 | 0.19 | 0.987 | Br 61% |
| 40 | 2.43 to 2.58 | 1.11 | 0.23 | 0.987 | Br 65% |
| 41 | 2.49 to 2.64 | 1.22 | 0.27 | 0.986 | Br 68% |
| 42 | 2.51 to 2.67 | 1.14 | 0.25 | 0.986 | Br 68% |
| 43 | 2.58 to 2.70 | 1.26 | 0.25 | 0.985 | Br 72% |
| 44 | 2.61 to 2.73 | 1.22 | 0.25 | 0.985 | Br 74% |
| 45 | 2.65 to 2.77 | 1.23 | 0.24 | 0.984 | Br 71% |
| 46 | 2.72 to 2.84 | 1.12 | 0.18 | 0.984 | Br 70% |
| 47 | 2.78 to 2.86 | 1.14 | 0.15 | 0.983 | Br 71% |
| 48 | 2.80 to 2.91 | 1.16 | 0.15 | 0.983 | Br 71% |
| 49 | 2.85 to 2.96 | 1.19 | 0.15 | 0.982 | Br 69% |
| 50 | 2.90 to 3.00 | 1.23 | 0.16 | 0.982 | Br 74% |
| 51 | 2.94 to 3.03 | 1.21 | 0.19 | 0.981 | Br 75% |
| 52 | 2.96 to 3.04 | 1.08 | 0.18 | 0.981 | Br 67% |
| 53 | 3.00 to 3.10 | 1.14 | 0.17 | 0.980 | Br 59% |
| 54 | 3.05 to 3.13 | 1.04 | 0.19 | 0.980 | Br 70% |
| 55 | 3.08 to 3.16 | 1.08 | 0.21 | 0.979 | Br 63% |
| 56 | 3.14 to 3.23 | 1.06 | 0.16 | 0.979 | Br 78% |
| 57 | 3.17 to 3.26 | 1.15 | 0.13 | 0.978 | Br 77% |
| 58 | 3.20 to 3.28 | 1.11 | 0.19 | 0.978 | Br 76% |
| 59 | 3.23 to 3.32 | 1.14 | 0.15 | 0.977 | Br 78% |
| 60 | 3.27 to 3.35 | 1.16 | 0.13 | 0.977 | Br 80% |
| 61 | 3.30 to 3.41 | 1.13 | 0.11 | 0.976 | Br 78% |
| 62 | 3.34 to 3.44 | 1.07 | 0.12 | 0.976 | Br 78% |
| 63 | 3.37 to 3.47 | 1.09 | 0.10 | 0.975 | Br 79% |
| 64 | 3.39 to 3.52 | 1.07 | 0.15 | 0.975 | Br 80% |
| 65 | 3.45 to 3.55 | 1.03 | 0.13 | 0.974 | Br 79% |
| 66 | 3.48 to 3.59 | 0.99 | 0.09 | 0.974 | Br 76% |
| 67 | 3.54 to 3.67 | 0.92 | 0.21 | 0.973 | Br 79% |
| 68 | 3.57 to 3.70 | 0.90 | 0.19 | 0.972 | Br 82% |
| 69 | 3.61 to 3.74 | 0.92 | 0.20 | 0.972 | Br 82% |
| 70 | 3.66 to 3.75 | 0.87 | 0.22 | 0.971 | Br 82% |
| 71 | 3.69 to 3.78 | 0.95 | 0.14 | 0.971 | Br 81% |
| 72 | 3.73 to 3.81 | 0.94 | 0.14 | 0.970 | Br 79% |
| 73 | 3.75 to 3.84 | 1.03 | 0.11 | 0.970 | Br 77% |
| 74 | 3.80 to 3.87 | 1.03 | 0.11 | 0.969 | Br 76% |
| 75 | 3.84 to 3.90 | 1.04 | 0.11 | 0.969 | Br 78% |
| 76 | 3.88 to 3.94 | 1.06 | 0.11 | 0.968 | Br 76% |
| 77 | 3.91 to 3.99 | 1.07 | 0.11 | 0.968 | Br 76% |
| 78 | 3.94 to 4.03 | 1.07 | 0.12 | 0.967 | Br 77% |
| 79 | 3.96 to 4.09 | 1.11 | 0.08 | 0.966 | Br 73% |
| 80 | 4.02 to 4.13 | 1.12 | 0.07 | 0.965 | Br 74% |
| 81 | 4.06 to 4.16 | 1.07 | 0.09 | 0.965 | Br 74% |
| 82 | 4.10 to 4.19 | 1.03 | 0.11 | 0.964 | Br 73% |
| 83 | 4.12 to 4.28 | 1.05 | 0.14 | 0.963 | Br 71% |
| 84 | 4.16 to 4.32 | 1.05 | 0.07 | 0.962 | Br 74% |
| 85 | 4.22 to 4.39 | 0.98 | 0.08 | 0.961 | Br 75% |
| 86 | 4.26 to 4.42 | 1.06 | 0.11 | 0.961 | Br 69% |
| 87 | 4.31 to 4.45 | 1.09 | 0.14 | 0.960 | Br 71% |
| 88 | 4.35 to 4.48 | 1.08 | 0.14 | 0.959 | Br 75% |
| 89 | 4.40 to 4.52 | 1.03 | 0.10 | 0.959 | Br 75% |
| 90 | 4.44 to 4.63 | 0.90 | 0.09 | 0.958 | Br 71% |
| 91 | 4.48 to 4.64 | 0.73 | 0.06 | 0.957 | Br 68% |
| 92 | 4.58 to 4.68 | 0.74 | 0.08 | 0.956 | Br 64% |
| 93 | 4.64 to 4.75 | 0.82 | 0.10 | 0.954 | Br 65% |
| 94 | 4.67 to 4.83 | 0.84 | 0.11 | 0.953 | Br 66% |
| 95 | 4.73 to 4.89 | 0.88 | 0.10 | 0.952 | Br 70% |
| 96 | 4.78 to 4.96 | 0.87 | 0.05 | 0.951 | Br 68% |
| 97 | 4.86 to 4.98 | 0.85 | 0.07 | 0.950 | Br 67% |
| 98 | 4.93 to 5.09 | 0.84 | 0.06 | 0.948 | Br 66% |
| 99 | 4.97 to 5.15 | 0.86 | 0.07 | 0.947 | Br 66% |
| 100 | 5.08 to 5.23 | 0.98 | 0.05 | 0.946 | Br 66% |
| 101 | 5.21 to 5.37 | 0.91 | 0.07 | 0.942 | Br 60% |
| 102 | 5.28 to 5.53 | 0.89 | 0.05 | 0.941 | Br 61% |
| 103 | 5.34 to 5.55 | 0.97 | 0.06 | 0.939 | Br 58% |
| 104 | 5.41 to 5.67 | 0.87 | 0.03 | 0.937 | Br 54% |
| 105 | 5.48 to 5.72 | 0.84 | 0.05 | 0.935 | Br 51% |
| 106 | 5.95 to 6.00 | 0.72 | 0.01 | 0.927 | Au 88% |
| 107 | 6.62 to 6.65 | 0.35 | 0.01 | 0.911 | Br 76% |
| 108 | 7.15 to 7.17 | 0.00 | 0.00 | 0.897 | Br 54% |

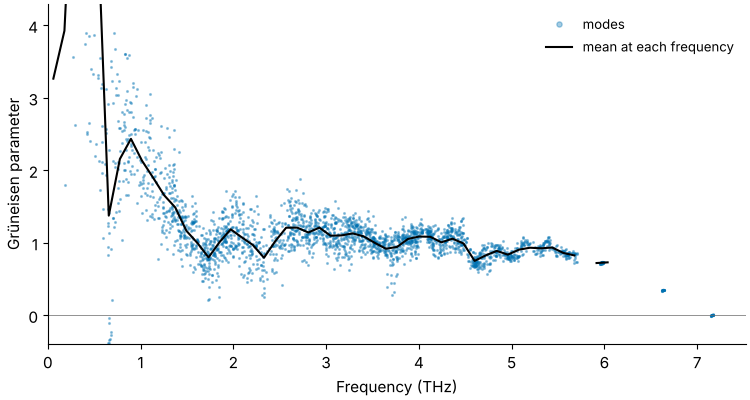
The volume Grüneisen parameters of 2,500 modes of S18 picked at random from the mesh, of which 29 lie outside the plot. A positive one softens as the crystal swells. Modes with a negative one hold 0.7% of the heat capacity at 300 K.

#### Expansion to first order

Warming at a fixed cell builds up a thermal pressure, positive in compression, whose slope with temperature is Σ c·γᵢ/V over the modes, where c is a mode's heat capacity. Letting the cell yield turns that into α = S·Σ c·γ/V. At 300 K, Cv = 2.9270 k per atom and V = 28.310 Å³ per atom, so Cv/V = 1.4275 MPa/K.

| Direction | γ, weighted by heat capacity | Thermal pressure's slope (MPa/K) | α (10⁻⁶/K) |
| --- | --- | --- | --- |
| xx | 0.901 | 1.286 | 7.44 |
| yy | 1.329 | 1.897 | 5.28 |
| zz | 1.414 | 2.018 | 56.57 |
| yz | −0.069 | −0.099 | −1.10 |
| xz | −0.330 | −0.471 | −20.38 |
| xy | 0.024 | 0.034 | −2.02 |

The first three add up to a volume coefficient of 69.3×10⁻⁶/K, and the shears are engineering strains. The tensor's principal values are 4.2, 6.4, 58.6×10⁻⁶/K. Zero-point motion alone swells the static cell by 0.41% in volume. The heat capacity at constant pressure adds T·V·α·C·α, which is 0.0882 k per atom at 300 K.

| T (K) | γ = αBV/Cv | α along a (10⁻⁶/K) | along b | along c | α volume | Volume over the static one (%) | Cp (J/(K mol of atoms)) |
| --- | --- | --- | --- | --- | --- | --- | --- |
| 30 | 1.627 | 1.43 | −4.75 | 35.20 | 31.59 | 0.457 | 7.206 |
| 40 | 1.402 | 2.49 | −3.47 | 41.00 | 39.41 | 0.493 | 10.444 |
| 50 | 1.285 | 3.41 | −1.98 | 45.09 | 45.69 | 0.535 | 13.222 |
| 75 | 1.159 | 5.08 | 0.97 | 50.95 | 55.86 | 0.664 | 17.968 |
| 100 | 1.112 | 6.02 | 2.66 | 53.76 | 61.19 | 0.811 | 20.574 |
| 125 | 1.089 | 6.57 | 3.63 | 55.26 | 64.16 | 0.968 | 22.080 |
| 150 | 1.077 | 6.90 | 4.22 | 56.15 | 65.94 | 1.131 | 23.018 |
| 200 | 1.064 | 7.26 | 4.85 | 57.09 | 67.84 | 1.466 | 24.089 |
| 250 | 1.058 | 7.44 | 5.16 | 57.55 | 68.77 | 1.807 | 24.681 |
| 300 | 1.055 | 7.54 | 5.33 | 57.80 | 69.29 | 2.153 | 25.070 |
| 350 | 1.053 | 7.60 | 5.44 | 57.96 | 69.61 | 2.500 | 25.357 |
| 400 | 1.051 | 7.64 | 5.51 | 58.06 | 69.82 | 2.849 | 25.590 |
| 450 | 1.050 | 7.67 | 5.55 | 58.13 | 69.96 | 3.198 | 25.789 |
| 500 | 1.050 | 7.69 | 5.59 | 58.18 | 70.07 | 3.548 | 25.969 |

Under 30 K the mesh is too coarse for the few modes that count. By 600 K the strain from warming has passed 1.7% in the mean or 3% in one direction, and a theory of first order gives no value.

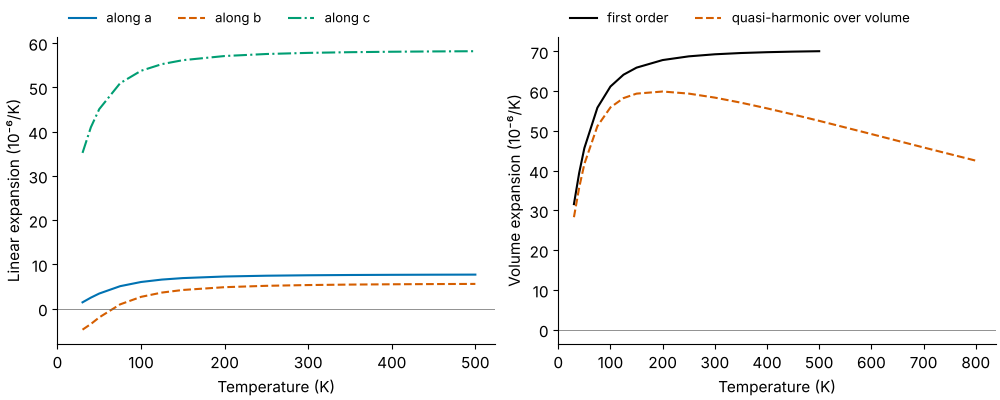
The coefficients of thermal expansion of S18, along the conventional cell's axes to first order (left) and of its volume (right). The first-order curves end before the strain from warming passes 1.7% in the mean or 3% in one direction. The quasi-harmonic curve ends where its least free energy leaves the volumes in the fit, or at 1,000 K.

#### The quasi-harmonic approximation over volume

At each of these volumes the cell's shape and the atoms were relaxed in the static potential, and the phonons were calculated again. Energies are in meV per atom, the static one being measured from the static minimum.

| Change (%) | Volume (Å³/atom) | Static energy | Static pressure (GPa) | Lowest mode (THz) | Mean (THz) | Phonons' free energy at 0 K | 300 K | 600 K | 900 K | In the fit |
| --- | --- | --- | --- | --- | --- | --- | --- | --- | --- | --- |
| −3.5 | 27.319 | 2.71 | 0.937 | 0.13 | 3.201 | 19.86 | −61.33 | −231.70 | −442.32 | yes |
| −2.0 | 27.744 | 0.84 | 0.492 | 0.13 | 3.154 | 19.56 | −62.67 | −234.35 | −446.28 | yes |
| −1.0 | 28.027 | 0.20 | 0.232 | 0.12 | 3.125 | 19.38 | −63.54 | −236.07 | −448.85 | yes |
| 0.0 | 28.310 | 0.00 | 0.000 | 0.11 | 3.098 | 19.22 | −64.39 | −237.73 | −451.34 | yes |
| 1.0 | 28.593 | 0.18 | −0.203 | 0.11 | 3.074 | 19.07 | −65.19 | −239.32 | −453.72 | yes |
| 2.0 | 28.876 | 0.70 | −0.382 | 0.10 | 3.052 | 18.94 | −65.96 | −240.83 | −455.98 | yes |
| 3.5 | 29.301 | 2.03 | −0.611 | 0.06 | 3.025 | 18.76 | −66.82 | −242.51 | −458.46 | yes |
| 5.0 | 29.726 | 3.92 | −0.807 | 0.09 | 3.000 | 18.61 | −67.57 | −244.01 | −460.71 | yes |
| 7.0 | 30.292 | 7.17 | −1.025 | 0.06i | 2.971 | 18.43 | −68.35 | −245.47 | −462.85 | no |
| 9.5 | 31.000 | 12.18 | −1.231 | 0.01 | 2.941 | 18.25 | −69.40 | −247.60 | −466.08 | no |

Modes that are imaginary or under 0.1 THz are left out of the sums, and take their entropy with them. So the fit uses the longest run of volumes round the static one in which a real lowest mode keeps a third of its frequency, the share that is left out changes by under 0.05%, the cell relaxed, and the results lie on smooth curves.

The static energy is fitted by a third-order Birch–Murnaghan curve, which gives the calculated pressures within 0.01 GPa, and the phonons' free energy by a parabola, which misses it at 300 K by at most 0.082 meV per atom. Their sum F is least at the equilibrium volume. There B = V·∂²F/∂V², α = (∂s/∂V)/B with s the entropy, and Cp = Cv + T·V·B·α².

| T (K) | Volume (Å³/atom) | B (GPa) | α volume (10⁻⁶/K) | The same to first order | Cp (J/(K mol of atoms)) |
| --- | --- | --- | --- | --- | --- |
| 0 | 28.4262 | 21.6 | 0.0 | 0.0 | 0.000 |
| 50 | 28.4581 | 21.4 | 41.7 | 45.7 | 13.248 |
| 75 | 28.4918 | 21.3 | 51.2 | 55.9 | 17.964 |
| 100 | 28.5303 | 21.2 | 55.9 | 61.2 | 20.535 |
| 125 | 28.5712 | 21.2 | 58.3 | 64.2 | 22.005 |
| 150 | 28.6133 | 21.1 | 59.4 | 65.9 | 22.906 |
| 200 | 28.6987 | 21.0 | 59.9 | 67.8 | 23.902 |
| 250 | 28.7848 | 20.9 | 59.4 | 68.8 | 24.416 |
| 300 | 28.8696 | 20.8 | 58.4 | 69.3 | 24.721 |
| 350 | 28.9532 | 20.8 | 57.1 | 69.6 | 24.919 |
| 400 | 29.0350 | 20.8 | 55.7 | 69.8 | 25.058 |
| 450 | 29.1144 | 20.8 | 54.1 | 70.0 | 25.158 |
| 500 | 29.1927 | 20.9 | 52.5 | 70.1 | 25.233 |
| 600 | 29.3412 | 21.1 | 49.2 | none | 25.333 |
| 700 | 29.4814 | 21.4 | 45.8 | none | 25.389 |
| 800 | 29.6120 | 21.8 | 42.5 | none | 25.418 |

By 900 K the least free energy has left the volumes in the fit, and no value is given.

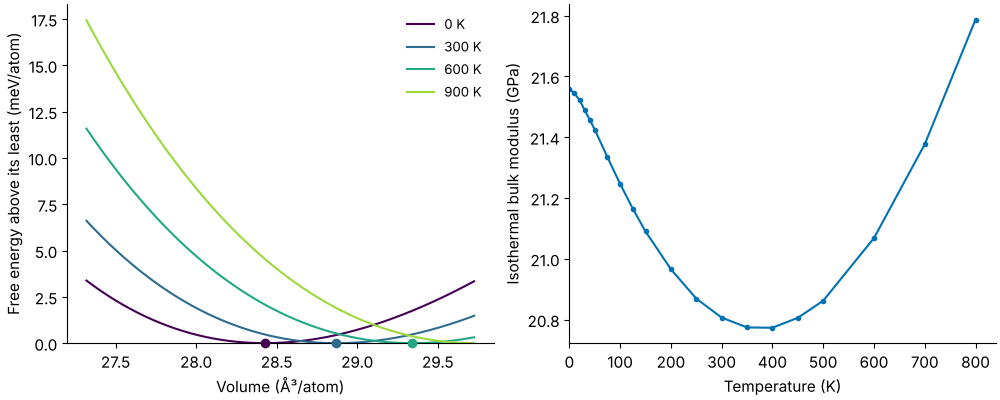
The fitted quasi-harmonic free energy of S18 against volume, each curve measured from its own lowest value, with a dot on each minimum that lies inside the range (left). The bulk modulus is the curvature at the minimum (right).

#### Error bars

The first-order calculation was repeated with a supercell of 648 atoms, a mesh of 8×8×4 and strains of ±1.0%. Its lowest mode is 0.14 THz. At 300 K the two runs give the following.

| Run | α along a (10⁻⁶/K) | along b | along c | α volume | γ = αBV/Cv | Static B (GPa) | Cp (J/(K mol of atoms)) | Entropy (J/(K mol of atoms)) |
| --- | --- | --- | --- | --- | --- | --- | --- | --- |
| Main | 7.54 | 5.33 | 57.80 | 69.29 | 1.05 | 21.72 | 25.07 | 46.27 |
| Repeated | 7.20 | 5.73 | 57.19 | 68.68 | 1.05 | 21.77 | 25.06 | 46.27 |

The fit over volume was repeated without an outer volume.

| Fit | B (GPa) | α volume (10⁻⁶/K) |
| --- | --- | --- |
| All volumes | 20.81 | 58.39 |
| Without the smallest | 21.53 | 56.44 |
| Without the largest | 20.04 | 62.16 |

| Value | Source | Arithmetic | Change |
| --- | --- | --- | --- |
| Volume expansion, first order (10⁻⁶/K) | supercell, mesh and strain | 68.68 − 69.29 | −0.61 |
| Volume expansion, first order (10⁻⁶/K) | the two theories | 58.39 − 69.29 | −10.90 |
| Volume expansion, quasi-harmonic over volume (10⁻⁶/K) | the two theories | 69.29 − 58.39 | 10.90 |
| Volume expansion, quasi-harmonic over volume (10⁻⁶/K) | the fit's range | 62.16 − 58.39 | 3.77 |
| Grüneisen parameter, αBV/Cv | supercell, mesh and strain | 1.05 − 1.05 | 0.00 |
| Grüneisen parameter, αBV/Cv | the two theories | −10.90 × 0.0152, which is BV/Cv in 10⁶ K | −0.17 |
| Cp (J/(K mol of atoms)) | supercell, mesh and strain | 25.06 − 25.07 | −0.01 |
| Cp (J/(K mol of atoms)) | the expansion's bar | 2 × 10.92/69.29 × 0.73, which is Cp − Cv | 0.23 |
| Vibrational entropy (J/(K mol of atoms)) | supercell, mesh and strain | 46.27 − 46.27 | 0.00 |
| Static bulk modulus (GPa) | supercell, mesh and strain | 21.77 − 21.72 | 0.05 |
| Bulk modulus, quasi-harmonic over volume (GPa) | the fit's range | 20.04 − 20.81 | −0.77 |

A value's bar is the root of the sum of the squares of its changes, and at least one in the last place that is printed.

### The polymorph's values

| At 300 K | Value | Error bar | The bar covers |
| --- | --- | --- | --- |
| Volume expansion, first order (10⁻⁶/K) | 69.3 | ±10.9 | supercell, mesh and strain; the two theories |
| Volume expansion, quasi-harmonic over volume (10⁻⁶/K) | 58.4 | ±11.5 | the two theories; the fit's range |
| Grüneisen parameter, αBV/Cv | 1.05 | ±0.17 | supercell, mesh and strain; the two theories |
| Cp (J/(K mol of atoms)) | 25.07 | ±0.23 | supercell, mesh and strain; the expansion's bar |
| Vibrational entropy (J/(K mol of atoms)) | 46.27 | ±0.01 | supercell, mesh and strain |
| Static bulk modulus (GPa) | 21.7 | ±0.1 | supercell, mesh and strain |
| Bulk modulus, quasi-harmonic over volume (GPa) | 20.8 | ±0.8 | the fit's range |
| Cp (J/(g K)) | 0.218 | ±0.002 | supercell, mesh and strain; the expansion's bar |
| Debye temperature of the hot limit, from the mean square frequency (K) | 212 | not calculated | nothing |

The linear expansion of S18 at 300 K, to first order and in 10⁻⁶/K, is:

| Run | Along a | Along b | Along c | Least principal value | Middle | Greatest |
| --- | --- | --- | --- | --- | --- | --- |
| Main | 7.5 | 5.3 | 57.8 | 4.2 | 6.4 | 58.6 |
| Repeated with other settings | 7.2 | 5.7 | 57.2 | 3.8 | 6.8 | 58.1 |

As a test, six supercells were drawn from the harmonic phonons' own distribution of displacements, with zero-point motion. This is the rms force that the harmonic constants miss in them, as a share of the whole, at the first of 100, 300 and 600 K where it passes 40%. The test's supercell is smaller than the phonons', and has harmonic constants of its own. A large share need not shift an element's mean frequency much.

| T (K) | All atoms of S18 | Br | Sm | Au |
| --- | --- | --- | --- | --- |
| 600 | 49% | 47% | 52% | 48% |

No bar covers anharmonicity beyond the quasi-harmonic level or the functional's error. The potential has no spins, so magnetic order, its heat capacity and its coupling to the lattice are left out. In S18 49% of the rms force at 600 K isn't harmonic, so its values at that temperature and above are rough. No separate long-range electric term is added to the phonons, so the splitting of longitudinal from transverse optical modes is missing at Γ and rough near it. Values above room temperature assume that the phase survives. The electrons' heat capacity is left out.

The route over volume fits a parabola to the phonons' free energy and entropy. On the same volumes, other polynomials give:

| T (K) | Fit | Volume expansion (10⁻⁶/K) | Bulk modulus (GPa) |
| --- | --- | --- | --- |
| 300 | Parabola, as above | 58.4 | 20.8 |
| 300 | Cubic | 57.2 | 21.9 |
| 300 | Quartic | 55.0 | 22.2 |

So these quasi-harmonic values hang on the fit's order, which no bar covers. The higher orders also follow the noise more, so they don't replace the parabola's.

Further known sources of error: the form of the fit or interpolation.

## Thermal conductivity of the lattice of polymorph S18

The phonons here are calculated in the learned interatomic potential that was used for the structure search.

Phonons carry heat in two ways. Each mode travels as a particle until it is scattered, which gives κ = Σ c·v·v·τ/V from its heat capacity c, group velocity v and lifetime τ. Where branches lie closer together than their widths, heat also passes between them like a wave. That second part, the coherence, comes from the terms of the Green–Kubo formula that join two different branches at one wave vector, each weighted by a Lorentzian of their difference in frequency with the sum of their widths. It is negligible in simple crystals, but its share grows with temperature, and it can dominate in large or soft cells. Both need the modes' widths, and so the cubic part of the energy.

### Polymorph S18

The structure (36 atoms in the primitive cell) is at rest in the potential, and its harmonic constants come from a supercell of 1404 atoms.

#### How anharmonic it is

Six supercells were drawn at each temperature from the harmonic phonons' own distribution of displacements, with zero-point motion and without modes under 0.3 THz. The measure is the rms of the force that the harmonic constants miss, over the rms of the whole force. The test's supercell is smaller than the phonons', and has harmonic constants of its own. Perturbation theory is taken here to be rough where that passes 0.4.

| T (K) | All atoms | Br | Sm | Au |
| --- | --- | --- | --- | --- |
| 100 | 0.185 | 0.175 | 0.178 | 0.212 |
| 300 | 0.333 | 0.301 | 0.335 | 0.384 |
| 600 | 0.489 | 0.471 | 0.524 | 0.477 |

#### Third-order force constants

Each atom of the primitive cell was moved by ±0.03 Å along each axis, together with each atom within 6.81 Å of it, in a supercell of 144 atoms. That took 65,016 supercells. From the force F on a third atom, Φ = −[F(+,+) − F(+,−) − F(−,+) + F(−,−)]/(4h²), where h is the step. The constants were kept for the 45,594 ordered sets of three atoms, the first in the primitive cell, that all lie within that range of one another. They should not depend on the order of the three, and averaging over the orders changed them by 1.11%. They should also sum to zero over any one atom, since moving the whole crystal costs nothing. The cut-off breaks that rule slightly, and restoring it changed them by 1.35%.

#### Widths

A mode decays into two others, or merges with one, at a rate given by the golden rule, and its width is that rate over 2π. The sum runs over a mesh of 147 wave vectors, of which 74 are distinct, with tetrahedra for the conservation of energy. Natural isotopes add a width that doesn't depend on temperature. Widths here are full widths in THz, and a lifetime is τ = 1/(2π × width). These are the optical modes at Γ. The rule fails for a mode that is wider than its frequency, and overstates the isotopes' width in a flat branch. No separate long-range electric term is added to the phonons, so the splitting of longitudinal from transverse optical modes is missing at Γ and rough near it.

| Mode | THz | Width at 100 K | 300 K | 600 K | From isotopes | Lifetime at 300 K (ps) |
| --- | --- | --- | --- | --- | --- | --- |
| 4 | 0.61 | 0.0272 | 0.0856 | 0.1721 | 0.0000 | 1.86 |
| 5 | 0.67 | 0.0160 | 0.0509 | 0.1024 | 0.0000 | 3.13 |
| 6 | 0.77 | 0.0108 | 0.0343 | 0.0691 | 0.0000 | 4.63 |
| 7 | 0.80 | 0.0334 | 0.1041 | 0.2091 | 0.0000 | 1.53 |
| 8 | 0.89 | 0.0285 | 0.0894 | 0.1796 | 0.0000 | 1.78 |
| 9 | 1.06 | 0.0316 | 0.0990 | 0.1990 | 0.0000 | 1.61 |
| 10 | 1.13 | 0.0172 | 0.0565 | 0.1141 | 0.0000 | 2.82 |
| 11 | 1.15 | 0.0422 | 0.1338 | 0.2690 | 0.0001 | 1.19 |
| 12 | 1.22 | 0.0340 | 0.1087 | 0.2189 | 0.0001 | 1.46 |
| 13 | 1.26 | 0.0482 | 0.1513 | 0.3040 | 0.0002 | 1.05 |
| 14 | 1.29 | 0.0553 | 0.1728 | 0.3470 | 0.0001 | 0.921 |
| 15 | 1.37 | 0.0362 | 0.1155 | 0.2326 | 0.0003 | 1.37 |
| 16 | 1.41 | 0.0343 | 0.1072 | 0.2154 | 0.0003 | 1.48 |
| 17 | 1.47 | 0.0492 | 0.1510 | 0.3028 | 0.0002 | 1.05 |
| 18 | 1.55 | 0.0291 | 0.0938 | 0.1891 | 0.0003 | 1.69 |
| 19 | 1.60 | 0.0544 | 0.1717 | 0.3452 | 0.0002 | 0.926 |
| 20 | 1.62 | 0.0263 | 0.0855 | 0.1723 | 0.0006 | 1.85 |
| 21 | 1.65 | 0.0344 | 0.1097 | 0.2208 | 0.0003 | 1.45 |
| 22 | 1.71 | 0.0203 | 0.0654 | 0.1318 | 0.0012 | 2.39 |
| 23 | 1.73 | 0.0253 | 0.0817 | 0.1647 | 0.0010 | 1.93 |
| 24 | 1.74 | 0.0281 | 0.0911 | 0.1837 | 0.0010 | 1.73 |
| 25 | 1.74 | 0.0240 | 0.0774 | 0.1559 | 0.0007 | 2.04 |
| 26 | 1.78 | 0.0399 | 0.1260 | 0.2533 | 0.0009 | 1.25 |
| 27 | 1.80 | 0.0275 | 0.0894 | 0.1803 | 0.0008 | 1.76 |
| 28 | 1.84 | 0.0531 | 0.1636 | 0.3281 | 0.0003 | 0.971 |
| 29 | 1.89 | 0.0425 | 0.1329 | 0.2669 | 0.0006 | 1.19 |
| 30 | 1.90 | 0.0322 | 0.1019 | 0.2049 | 0.0009 | 1.55 |
| 31 | 1.96 | 0.0383 | 0.1200 | 0.2411 | 0.0002 | 1.32 |
| 32 | 1.96 | 0.0524 | 0.1616 | 0.3241 | 0.0002 | 0.984 |
| 33 | 2.10 | 0.0455 | 0.1404 | 0.2816 | 0.0002 | 1.13 |
| 34 | 2.19 | 0.0570 | 0.1805 | 0.3629 | 0.0005 | 0.879 |
| 35 | 2.22 | 0.0840 | 0.2587 | 0.5188 | 0.0002 | 0.615 |
| 36 | 2.25 | 0.0631 | 0.1936 | 0.3880 | 0.0010 | 0.818 |
| 37 | 2.36 | 0.0658 | 0.2043 | 0.4100 | 0.0001 | 0.779 |
| 38 | 2.43 | 0.0465 | 0.1455 | 0.2922 | 0.0007 | 1.09 |
| 39 | 2.51 | 0.0479 | 0.1483 | 0.2976 | 0.0005 | 1.07 |
| 40 | 2.59 | 0.0593 | 0.1840 | 0.3694 | 0.0007 | 0.861 |
| 41 | 2.60 | 0.0626 | 0.1953 | 0.3923 | 0.0008 | 0.812 |
| 42 | 2.63 | 0.0452 | 0.1388 | 0.2784 | 0.0013 | 1.14 |
| 43 | 2.64 | 0.0492 | 0.1532 | 0.3077 | 0.0008 | 1.03 |
| 44 | 2.70 | 0.0442 | 0.1389 | 0.2792 | 0.0013 | 1.14 |
| 45 | 2.71 | 0.0352 | 0.1163 | 0.2349 | 0.0005 | 1.36 |
| 46 | 2.76 | 0.0346 | 0.1075 | 0.2159 | 0.0010 | 1.47 |
| 47 | 2.82 | 0.0500 | 0.1545 | 0.3100 | 0.0010 | 1.02 |
| 48 | 2.85 | 0.0419 | 0.1305 | 0.2622 | 0.0004 | 1.22 |
| 49 | 2.95 | 0.0556 | 0.1752 | 0.3523 | 0.0006 | 0.905 |
| 50 | 2.96 | 0.0483 | 0.1487 | 0.2982 | 0.0019 | 1.06 |
| 51 | 3.01 | 0.0641 | 0.1940 | 0.3885 | 0.0011 | 0.816 |
| 52 | 3.05 | 0.0675 | 0.2063 | 0.4136 | 0.0007 | 0.769 |
| 53 | 3.05 | 0.0536 | 0.1646 | 0.3300 | 0.0015 | 0.958 |
| 54 | 3.10 | 0.0405 | 0.1234 | 0.2474 | 0.0041 | 1.25 |
| 55 | 3.15 | 0.0558 | 0.1708 | 0.3423 | 0.0002 | 0.931 |
| 56 | 3.18 | 0.0514 | 0.1579 | 0.3166 | 0.0007 | 1.00 |
| 57 | 3.19 | 0.1342 | 0.3975 | 0.7943 | 0.0005 | 0.400 |
| 58 | 3.19 | 0.0310 | 0.0963 | 0.1933 | 0.0009 | 1.64 |
| 59 | 3.23 | 0.0720 | 0.2160 | 0.4321 | 0.0012 | 0.733 |
| 60 | 3.26 | 0.0377 | 0.1169 | 0.2345 | 0.0014 | 1.35 |
| 61 | 3.34 | 0.0512 | 0.1547 | 0.3097 | 0.0012 | 1.02 |
| 62 | 3.35 | 0.0497 | 0.1510 | 0.3025 | 0.0009 | 1.05 |
| 63 | 3.38 | 0.0463 | 0.1424 | 0.2855 | 0.0018 | 1.10 |
| 64 | 3.42 | 0.0454 | 0.1361 | 0.2723 | 0.0014 | 1.16 |
| 65 | 3.50 | 0.0699 | 0.2095 | 0.4190 | 0.0018 | 0.754 |
| 66 | 3.57 | 0.0742 | 0.2218 | 0.4435 | 0.0009 | 0.715 |
| 67 | 3.62 | 0.0534 | 0.1582 | 0.3162 | 0.0017 | 0.995 |
| 68 | 3.70 | 0.0392 | 0.1195 | 0.2395 | 0.0012 | 1.32 |
| 69 | 3.72 | 0.0383 | 0.1158 | 0.2318 | 0.0031 | 1.34 |
| 70 | 3.73 | 0.0362 | 0.1086 | 0.2173 | 0.0037 | 1.42 |
| 71 | 3.75 | 0.0477 | 0.1433 | 0.2868 | 0.0024 | 1.09 |
| 72 | 3.78 | 0.0441 | 0.1324 | 0.2648 | 0.0017 | 1.19 |
| 73 | 3.83 | 0.0582 | 0.1733 | 0.3465 | 0.0020 | 0.908 |
| 74 | 3.84 | 0.0523 | 0.1561 | 0.3121 | 0.0027 | 1.00 |
| 75 | 3.87 | 0.0435 | 0.1310 | 0.2622 | 0.0037 | 1.18 |
| 76 | 3.93 | 0.0659 | 0.1948 | 0.3891 | 0.0023 | 0.808 |
| 77 | 3.95 | 0.0345 | 0.1027 | 0.2054 | 0.0019 | 1.52 |
| 78 | 4.00 | 0.0474 | 0.1391 | 0.2777 | 0.0014 | 1.13 |
| 79 | 4.02 | 0.0423 | 0.1256 | 0.2510 | 0.0009 | 1.26 |
| 80 | 4.03 | 0.0408 | 0.1208 | 0.2414 | 0.0012 | 1.31 |
| 81 | 4.06 | 0.0596 | 0.1756 | 0.3506 | 0.0011 | 0.901 |
| 82 | 4.12 | 0.0445 | 0.1313 | 0.2622 | 0.0035 | 1.18 |
| 83 | 4.17 | 0.0661 | 0.1917 | 0.3823 | 0.0036 | 0.815 |
| 84 | 4.20 | 0.0394 | 0.1156 | 0.2308 | 0.0016 | 1.36 |
| 85 | 4.25 | 0.0684 | 0.1989 | 0.3967 | 0.0021 | 0.792 |
| 86 | 4.31 | 0.0548 | 0.1590 | 0.3171 | 0.0016 | 0.991 |
| 87 | 4.31 | 0.0473 | 0.1383 | 0.2760 | 0.0029 | 1.13 |
| 88 | 4.35 | 0.0598 | 0.1737 | 0.3464 | 0.0032 | 0.900 |
| 89 | 4.43 | 0.0632 | 0.1832 | 0.3652 | 0.0062 | 0.840 |
| 90 | 4.47 | 0.0619 | 0.1785 | 0.3557 | 0.0045 | 0.870 |
| 91 | 4.48 | 0.0652 | 0.1861 | 0.3704 | 0.0016 | 0.848 |
| 92 | 4.60 | 0.0588 | 0.1678 | 0.3339 | 0.0038 | 0.928 |
| 93 | 4.68 | 0.0634 | 0.1799 | 0.3578 | 0.0052 | 0.860 |
| 94 | 4.78 | 0.0699 | 0.1982 | 0.3942 | 0.0023 | 0.794 |
| 95 | 4.87 | 0.0839 | 0.2368 | 0.4707 | 0.0035 | 0.662 |
| 96 | 4.92 | 0.0755 | 0.2140 | 0.4256 | 0.0035 | 0.732 |
| 97 | 4.96 | 0.0750 | 0.2085 | 0.4139 | 0.0047 | 0.746 |
| 98 | 5.09 | 0.0899 | 0.2512 | 0.4988 | 0.0021 | 0.628 |
| 99 | 5.15 | 0.0751 | 0.2111 | 0.4195 | 0.0014 | 0.749 |
| 100 | 5.22 | 0.0668 | 0.1868 | 0.3711 | 0.0012 | 0.846 |
| 101 | 5.34 | 0.0445 | 0.1227 | 0.2432 | 0.0083 | 1.22 |
| 102 | 5.36 | 0.0623 | 0.1708 | 0.3386 | 0.0061 | 0.899 |
| 103 | 5.39 | 0.0942 | 0.2623 | 0.5206 | 0.0074 | 0.590 |
| 104 | 5.69 | 0.0647 | 0.1768 | 0.3501 | 0.0112 | 0.847 |
| 105 | 5.69 | 0.0583 | 0.1586 | 0.3139 | 0.0118 | 0.934 |
| 106 | 5.95 | 0.0944 | 0.2525 | 0.4990 | 0.0000 | 0.630 |
| 107 | 6.63 | 0.0562 | 0.1509 | 0.2984 | 0.2399 | 0.407 |
| 108 | 7.17 | 0.0424 | 0.1089 | 0.2141 | 0.0000 | 1.46 |

Over the whole mesh at 300 K, with the branches numbered by frequency and the means weighted by heat capacity:

| Branch | Mean THz | Heat capacity (kJ/(m³ K)) | Mean speed (km/s) | Mean width (THz) | Particle conductivity (mW/(m K)) |
| --- | --- | --- | --- | --- | --- |
| 1 | 0.43 | 13.4 | 0.790 | 0.0791 | 26.9 |
| 2 | 0.55 | 13.4 | 0.639 | 0.0402 | 33.5 |
| 3 | 0.62 | 13.4 | 0.590 | 0.0508 | 22.0 |
| 4 | 0.70 | 13.5 | 0.403 | 0.0511 | 3.9 |
| 5 | 0.76 | 13.5 | 0.449 | 0.0601 | 4.0 |
| 6 | 0.82 | 13.5 | 0.462 | 0.0603 | 4.7 |
| 7 | 0.90 | 13.5 | 0.535 | 0.0804 | 3.6 |
| 8 | 0.96 | 13.5 | 0.526 | 0.0782 | 4.6 |
| 9 | 1.04 | 13.5 | 0.399 | 0.0933 | 2.0 |
| 10 | 1.12 | 13.5 | 0.410 | 0.1147 | 1.6 |
| 11 | 1.19 | 13.5 | 0.531 | 0.1040 | 3.3 |
| 12 | 1.26 | 13.5 | 0.440 | 0.0935 | 2.2 |
| 13 | 1.32 | 13.5 | 0.341 | 0.1076 | 1.1 |
| 14 | 1.36 | 13.5 | 0.352 | 0.1176 | 1.0 |
| 15 | 1.40 | 13.5 | 0.394 | 0.1192 | 1.4 |
| 16 | 1.45 | 13.5 | 0.301 | 0.1260 | 0.7 |
| 17 | 1.49 | 13.5 | 0.239 | 0.1122 | 0.5 |
| 18 | 1.54 | 13.5 | 0.277 | 0.1221 | 0.6 |
| 19 | 1.58 | 13.5 | 0.275 | 0.1160 | 0.8 |
| 20 | 1.62 | 13.5 | 0.282 | 0.1104 | 0.6 |
| 21 | 1.67 | 13.5 | 0.255 | 0.0972 | 0.6 |
| 22 | 1.70 | 13.5 | 0.267 | 0.0955 | 0.8 |
| 23 | 1.74 | 13.5 | 0.209 | 0.0947 | 0.5 |
| 24 | 1.76 | 13.5 | 0.216 | 0.1025 | 0.5 |
| 25 | 1.79 | 13.5 | 0.232 | 0.1098 | 0.5 |
| 26 | 1.83 | 13.5 | 0.322 | 0.1109 | 1.0 |
| 27 | 1.87 | 13.4 | 0.264 | 0.1174 | 0.6 |
| 28 | 1.90 | 13.4 | 0.250 | 0.1388 | 0.4 |
| 29 | 1.93 | 13.4 | 0.263 | 0.1312 | 0.6 |
| 30 | 1.97 | 13.4 | 0.314 | 0.1343 | 0.8 |
| 31 | 2.01 | 13.4 | 0.300 | 0.1341 | 0.7 |
| 32 | 2.05 | 13.4 | 0.302 | 0.1584 | 0.7 |
| 33 | 2.10 | 13.4 | 0.316 | 0.1543 | 0.9 |
| 34 | 2.15 | 13.4 | 0.347 | 0.1620 | 0.9 |
| 35 | 2.20 | 13.4 | 0.276 | 0.1749 | 0.4 |
| 36 | 2.26 | 13.4 | 0.281 | 0.1729 | 0.6 |
| 37 | 2.32 | 13.4 | 0.282 | 0.1713 | 0.6 |
| 38 | 2.41 | 13.4 | 0.315 | 0.1599 | 0.6 |
| 39 | 2.46 | 13.4 | 0.373 | 0.1557 | 1.3 |
| 40 | 2.52 | 13.4 | 0.325 | 0.1538 | 0.7 |
| 41 | 2.56 | 13.4 | 0.330 | 0.1610 | 0.6 |
| 42 | 2.60 | 13.4 | 0.286 | 0.1717 | 0.5 |
| 43 | 2.65 | 13.3 | 0.304 | 0.1567 | 0.5 |
| 44 | 2.69 | 13.3 | 0.261 | 0.1447 | 0.4 |
| 45 | 2.73 | 13.3 | 0.301 | 0.1436 | 0.6 |
| 46 | 2.77 | 13.3 | 0.281 | 0.1341 | 0.6 |
| 47 | 2.81 | 13.3 | 0.211 | 0.1364 | 0.3 |
| 48 | 2.85 | 13.3 | 0.263 | 0.1398 | 0.5 |
| 49 | 2.90 | 13.3 | 0.221 | 0.1643 | 0.3 |
| 50 | 2.95 | 13.3 | 0.219 | 0.1645 | 0.3 |
| 51 | 2.98 | 13.3 | 0.195 | 0.1677 | 0.2 |
| 52 | 3.01 | 13.3 | 0.177 | 0.1724 | 0.2 |
| 53 | 3.05 | 13.3 | 0.202 | 0.1807 | 0.2 |
| 54 | 3.09 | 13.3 | 0.158 | 0.1552 | 0.1 |
| 55 | 3.12 | 13.3 | 0.171 | 0.1906 | 0.1 |
| 56 | 3.18 | 13.3 | 0.187 | 0.1730 | 0.2 |
| 57 | 3.22 | 13.3 | 0.200 | 0.1690 | 0.2 |
| 58 | 3.24 | 13.2 | 0.202 | 0.1894 | 0.2 |
| 59 | 3.28 | 13.2 | 0.214 | 0.1748 | 0.2 |
| 60 | 3.31 | 13.2 | 0.205 | 0.1808 | 0.2 |
| 61 | 3.34 | 13.2 | 0.218 | 0.1894 | 0.2 |
| 62 | 3.38 | 13.2 | 0.241 | 0.1975 | 0.3 |
| 63 | 3.42 | 13.2 | 0.197 | 0.2070 | 0.2 |
| 64 | 3.46 | 13.2 | 0.235 | 0.1837 | 0.3 |
| 65 | 3.50 | 13.2 | 0.208 | 0.1892 | 0.2 |
| 66 | 3.54 | 13.2 | 0.236 | 0.2065 | 0.2 |
| 67 | 3.60 | 13.2 | 0.239 | 0.1948 | 0.3 |
| 68 | 3.64 | 13.2 | 0.243 | 0.1884 | 0.3 |
| 69 | 3.67 | 13.2 | 0.215 | 0.1701 | 0.2 |
| 70 | 3.71 | 13.2 | 0.223 | 0.1713 | 0.3 |
| 71 | 3.74 | 13.2 | 0.231 | 0.1892 | 0.2 |
| 72 | 3.77 | 13.1 | 0.201 | 0.1677 | 0.2 |
| 73 | 3.80 | 13.1 | 0.201 | 0.1642 | 0.2 |
| 74 | 3.83 | 13.1 | 0.221 | 0.1529 | 0.3 |
| 75 | 3.87 | 13.1 | 0.196 | 0.1549 | 0.2 |
| 76 | 3.91 | 13.1 | 0.164 | 0.1632 | 0.2 |
| 77 | 3.94 | 13.1 | 0.172 | 0.1456 | 0.2 |
| 78 | 3.98 | 13.1 | 0.206 | 0.1630 | 0.2 |
| 79 | 4.02 | 13.1 | 0.249 | 0.1800 | 0.3 |
| 80 | 4.09 | 13.1 | 0.208 | 0.1706 | 0.2 |
| 81 | 4.12 | 13.1 | 0.163 | 0.1672 | 0.1 |
| 82 | 4.15 | 13.1 | 0.134 | 0.1684 | 0.1 |
| 83 | 4.21 | 13.0 | 0.275 | 0.1655 | 0.5 |
| 84 | 4.25 | 13.0 | 0.264 | 0.1604 | 0.4 |
| 85 | 4.30 | 13.0 | 0.272 | 0.1639 | 0.5 |
| 86 | 4.35 | 13.0 | 0.269 | 0.1581 | 0.5 |
| 87 | 4.39 | 13.0 | 0.234 | 0.1717 | 0.3 |
| 88 | 4.42 | 13.0 | 0.186 | 0.1774 | 0.2 |
| 89 | 4.46 | 13.0 | 0.207 | 0.1736 | 0.3 |
| 90 | 4.51 | 13.0 | 0.294 | 0.1702 | 0.6 |
| 91 | 4.56 | 13.0 | 0.279 | 0.1824 | 0.4 |
| 92 | 4.63 | 12.9 | 0.263 | 0.1829 | 0.3 |
| 93 | 4.69 | 12.9 | 0.268 | 0.1919 | 0.3 |
| 94 | 4.75 | 12.9 | 0.307 | 0.1953 | 0.4 |
| 95 | 4.81 | 12.9 | 0.287 | 0.2005 | 0.3 |
| 96 | 4.86 | 12.9 | 0.281 | 0.2149 | 0.3 |
| 97 | 4.93 | 12.9 | 0.278 | 0.1989 | 0.3 |
| 98 | 5.01 | 12.8 | 0.300 | 0.1962 | 0.4 |
| 99 | 5.05 | 12.8 | 0.292 | 0.1974 | 0.3 |
| 100 | 5.14 | 12.8 | 0.212 | 0.1888 | 0.2 |
| 101 | 5.30 | 12.8 | 0.266 | 0.2053 | 0.3 |
| 102 | 5.37 | 12.7 | 0.391 | 0.1902 | 0.7 |
| 103 | 5.43 | 12.7 | 0.338 | 0.2045 | 0.5 |
| 104 | 5.55 | 12.7 | 0.378 | 0.1805 | 0.6 |
| 105 | 5.63 | 12.7 | 0.360 | 0.1860 | 0.5 |
| 106 | 5.97 | 12.6 | 0.066 | 0.2455 | 0.0 |
| 107 | 6.63 | 12.3 | 0.036 | 0.3086 | 0.0 |
| 108 | 7.16 | 12.2 | 0.026 | 0.2028 | 0.0 |

The heat capacity comes to 1.43 MJ/(m³ K), and the last column to 0.153 W/(m K). The mean mode moves at 0.28 km/s and has a width of 0.15 THz, against a mean spacing between branches of 7.17/108 = 0.066 THz. Weighted by the particle conductivity, the median speed is 1.01 km/s, the median lifetime 4.8 ps and the median mean free path 4.5 nm.

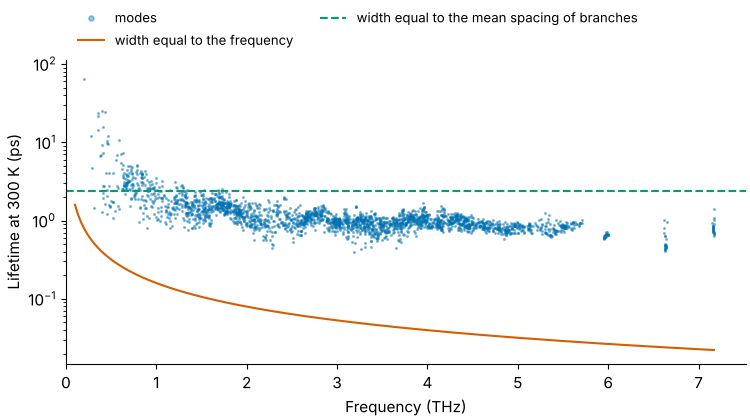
The lifetimes at 300 K of 2,500 modes of S18, picked at random from the mesh's distinct wave vectors. Modes below the dashed line overlap their neighbours, as do some above it where branches crowd. Below the solid line a mode would hardly oscillate, and none of those drawn lies there.

#### The conductivity

Conductivities are in W/(m K). x, y and z are the Cartesian axes in which the conventional cell's unit vectors are a = (1.000, −0.004, −0.005), b = (−0.021, 1.000, −0.004), c = (−0.074, −0.008, 0.997).

| T (K) | xx | yy | zz | yz | xz | xy | Mean as particles | Mean between branches | Mean in total | Width ÷ frequency, capped at 100%, mean by heat capacity |
| --- | --- | --- | --- | --- | --- | --- | --- | --- | --- | --- |
| 50 | 0.817 | 1.665 | 0.733 | 0.023 | −0.032 | −0.092 | 0.988 | 0.083 | 1.071 | 1.0% |
| 100 | 0.425 | 0.969 | 0.452 | 0.005 | −0.011 | −0.050 | 0.463 | 0.152 | 0.615 | 1.9% |
| 150 | 0.321 | 0.762 | 0.376 | 0.001 | −0.006 | −0.039 | 0.306 | 0.180 | 0.487 | 2.9% |
| 200 | 0.274 | 0.657 | 0.340 | −0.002 | −0.004 | −0.034 | 0.229 | 0.194 | 0.423 | 3.8% |
| 300 | 0.231 | 0.545 | 0.304 | −0.004 | −0.002 | −0.029 | 0.153 | 0.207 | 0.360 | 5.7% |
| 400 | 0.212 | 0.484 | 0.286 | −0.005 | −0.002 | −0.027 | 0.115 | 0.213 | 0.327 | 7.6% |
| 500 | 0.202 | 0.445 | 0.275 | −0.006 | −0.002 | −0.025 | 0.092 | 0.216 | 0.307 | 9.5% |
| 600 | 0.197 | 0.417 | 0.268 | −0.007 | −0.002 | −0.024 | 0.077 | 0.217 | 0.294 | 11.4% |
| 750 | 0.193 | 0.386 | 0.260 | −0.007 | −0.002 | −0.022 | 0.061 | 0.218 | 0.280 | 14.2% |
| 900 | 0.190 | 0.364 | 0.254 | −0.008 | −0.002 | −0.021 | 0.051 | 0.219 | 0.270 | 17.1% |

At 300 K the principal values are 0.228, 0.304 and 0.548, and the terms between branches give 57% of the mean. From 300 to 600 K the mean goes as T to the power −0.29, where particles with a classical heat capacity would give −1. The value at 50 K hangs on few modes, and is the least sure.

With the heat capacity C, the mean conductivity gives the diffusivity κ/C, which sets how fast a change of temperature spreads, and the effusivity √(κC), which sets how much heat a surface takes up.

| T (K) | κ (W/(m K)) | C (MJ/(m³ K)) | Diffusivity (mm²/s) | Effusivity (W √s/(m² K)) |
| --- | --- | --- | --- | --- |
| 100 | 0.615 | 1.20 | 0.515 | 860 |
| 300 | 0.360 | 1.43 | 0.252 | 720 |
| 600 | 0.294 | 1.45 | 0.202 | 650 |

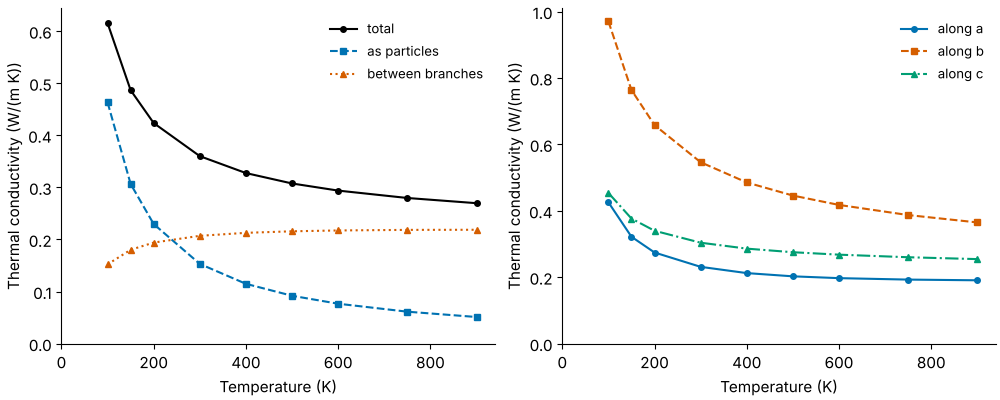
The lattice's thermal conductivity of S18, from the first run (on a mesh, with Lorentzian lines), as the mean over directions with its two parts (left), and in total along the conventional cell's axes (right).

#### Which phonons carry it

| Frequency (THz) | Particle conductivity at 300 K (mW/(m K)) |
| --- | --- |
| 0.00 to 0.36 | 32.0 |
| 0.36 to 0.72 | 54.2 |
| 0.72 to 1.08 | 18.7 |
| 1.08 to 1.43 | 11.0 |
| 1.43 to 1.79 | 5.7 |
| 1.79 to 2.15 | 6.6 |
| 2.15 to 2.51 | 4.2 |
| 2.51 to 2.87 | 4.2 |
| 2.87 to 3.23 | 1.8 |
| 3.23 to 3.59 | 2.1 |
| 3.59 to 3.94 | 2.4 |
| 3.94 to 4.30 | 2.2 |
| 4.30 to 4.66 | 2.6 |
| 4.66 to 5.02 | 2.0 |
| 5.02 to 5.38 | 1.3 |
| 5.38 to 5.74 | 2.0 |
| 5.74 to 6.09 | 0.0 |
| 6.09 to 6.45 | 0.0 |
| 6.45 to 6.81 | 0.0 |
| 6.81 to 7.17 | 0.0 |

| Mean free path up to (nm) | Share of the particle conductivity |
| --- | --- |
| 0.12 | 0.4% |
| 0.24 | 3.9% |
| 0.48 | 14.7% |
| 0.96 | 25.3% |
| 1.9 | 37.5% |
| 3.9 | 47.6% |
| 7.7 | 57.5% |
| 15 | 67.1% |
| 31 | 71.5% |
| 62 | 95.5% |

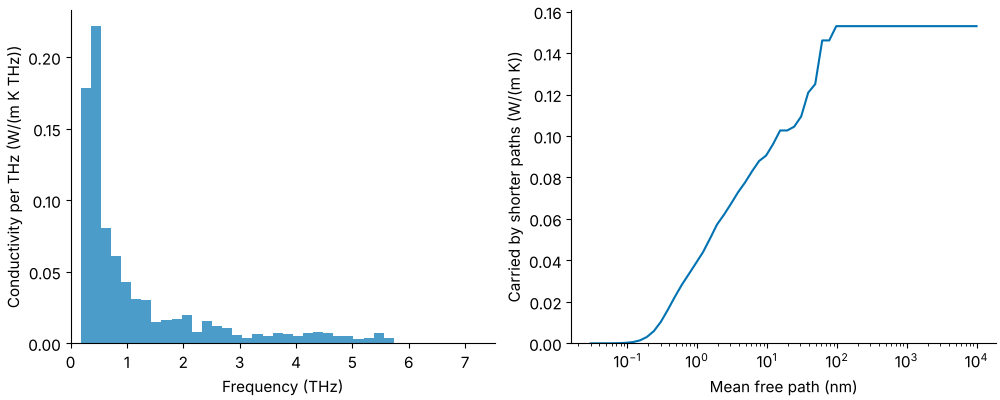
Which phonons of S18 carry the particle part of the conductivity at 300 K, by frequency (left) and accumulated over mean free path (right). Half of it comes from under 0.6 THz, and half from paths shorter than 4.5 nm.

Walls a distance L apart add a rate of about v/L to each mode. This is the mean conductivity with them, taking the terms between branches as unchanged, beside that of an isotopically pure crystal.

| T (K) | Large crystal | L = 10 nm | L = 30 nm | L = 100 nm | L = 1,000 nm | No isotopes |
| --- | --- | --- | --- | --- | --- | --- |
| 100 | 0.615 | 0.343 | 0.414 | 0.491 | 0.590 | 0.618 |
| 300 | 0.360 | 0.298 | 0.320 | 0.341 | 0.357 | 0.360 |
| 600 | 0.294 | 0.270 | 0.280 | 0.288 | 0.293 | 0.294 |

#### Convergence

At 300 K, as means over directions in W/(m K):

| Run | Wave vectors | Range of the constants (Å) | As particles | Between branches | Total |
| --- | --- | --- | --- | --- | --- |
| Main | 147 | 6.81 | 0.153 | 0.207 | 0.360 |
| Coarser mesh | 60 | 6.81 | 0.136 | 0.210 | 0.345 |
| Coarser mesh and shorter range | 60 | 5.59 | 0.134 | 0.210 | 0.344 |

The runs' differences give an error bar on the mean at 300 K. Where the finer mesh gives more, what a mesh misses is taken to go as its spacing.

| Source | Arithmetic | Change (W/(m K)) |
| --- | --- | --- |
| Mesh, carried on to an endless one | (0.360 − 0.345)/(∛(147/60) − 1) | 0.043 |
| Range of the constants | 0.344 − 0.345 | −0.001 |

The root of the sum of their squares is 0.043 W/(m K).

A finite mesh misses the longest sound waves, and relaxation times treat collisions that keep the crystal momentum as if they resisted the flow. Both tend to make the value too low, and leaving out four-phonon scattering and defects makes it too high.

### The polymorph's values

At 300 K the mean is 0.36 ± 0.04 W/(m K). That bar is the mean's alone, and covers the mesh and the range of the third-order constants, but those constants weren't tested against DFT for S18. It doesn't cover the harmonic supercell's size, four-phonon scattering, the shift of frequencies with temperature or defects, which may matter more.

At 300 K S18 conducts 0.231, 0.546 and 0.304 W/(m K) along its conventional axes a, b and c. Half of its particle part comes from mean free paths under 4.5 nm, and grains of 30 nm would bring the mean down to 0.320 W/(m K).

This is the lattice's part alone. If it is a metal, as in the DFT that relaxed it, the electrons carry heat too and scatter the phonons, and both are left out. The potential has no spins, so magnetic order, its heat capacity and its coupling to the lattice are left out. In S18 49% of the rms force at 600 K isn't harmonic, so its values at that temperature and above are rough. No separate long-range electric term is added to the phonons, so the splitting of longitudinal from transverse optical modes is missing at Γ and rough near it. The values are for a perfect crystal, and assume that the phase survives at each temperature.



## Inelastic neutron scattering of polymorph S18

The phonons here are calculated in the learned interatomic potential that was used for the structure search.

A neutron that creates a phonon loses that phonon's energy, so the scattering at each momentum transfer Q maps the spectrum. For one mode of angular frequency ω and eigenvector e, the strength is |Σ b·exp(−Q·U·Q/2)·(Q·e)/√m|²·(n + 1)·ħ/(2ω). Σ runs over the primitive cell's N atoms, b is the natural element's coherent scattering length in pymatgen's table, U the atom's mean square displacement, m its mass and n the mode's occupation. The dynamical matrix is taken at Q with the atoms' positions in its phases, so e already holds the phase factor through which the atoms interfere. S(Q, E) is the sum of the strengths in an energy bin, averaged over the directions of Q, and divided by N and by the bin's width. Modes under 0.1 THz are left out.

### Polymorph S18

The phonons are the learned potential's, from a supercell of 1404 atoms. In each of 40 shells of Q, 0.25 1/Å thick, 100 vectors were drawn at random. The table gives S(Q, E) in thousandths of fm² per meV and atom, averaged over ranges of Q in 1/Å. Empty rows are skipped. Below the optical modes the scattering comes from few of the vectors, and is the least sure. Warming fills the low modes, but its thermal factor also weakens every one-phonon line, so the warm spectrum can lie under the cold one at high energies.

| Energy (meV) | 20 K, Q 0 to 2 | 20 K, Q 2 to 4 | 20 K, Q 4 to 6 | 20 K, Q 6 to 8 | 20 K, Q 8 to 10 | 300 K, Q 2 to 10 |
| --- | --- | --- | --- | --- | --- | --- |
| 0.0 to 0.8 | 0.9 | 22.3 | 60.3 | 37.8 | 129.3 | 359.6 |
| 0.8 to 1.5 | 3.5 | 38.5 | 108.1 | 139.2 | 285.2 | 638.0 |
| 1.5 to 2.3 | 4.8 | 70.3 | 152.2 | 311.5 | 420.1 | 878.8 |
| 2.3 to 3.1 | 7.2 | 100.3 | 235.0 | 452.2 | 600.9 | 1008.4 |
| 3.1 to 3.9 | 5.5 | 73.4 | 158.4 | 302.5 | 438.5 | 657.2 |
| 3.9 to 4.6 | 4.4 | 49.6 | 124.4 | 226.8 | 343.2 | 440.2 |
| 4.6 to 5.4 | 4.6 | 46.4 | 106.0 | 193.0 | 292.9 | 334.4 |
| 5.4 to 6.2 | 5.6 | 53.8 | 138.7 | 250.5 | 364.9 | 385.5 |
| 6.2 to 6.9 | 5.7 | 51.6 | 130.8 | 238.2 | 362.6 | 334.2 |
| 6.9 to 7.7 | 7.4 | 62.3 | 162.0 | 286.5 | 441.0 | 361.9 |
| 7.7 to 8.5 | 5.8 | 51.6 | 135.6 | 247.9 | 371.4 | 284.6 |
| 8.5 to 9.3 | 4.1 | 37.2 | 90.0 | 163.0 | 260.7 | 177.4 |
| 9.3 to 10.0 | 3.3 | 25.4 | 63.8 | 113.1 | 167.9 | 114.3 |
| 10.0 to 10.8 | 4.7 | 32.5 | 87.7 | 162.5 | 234.8 | 151.9 |
| 10.8 to 11.6 | 6.3 | 40.6 | 107.2 | 192.6 | 297.2 | 177.7 |
| 11.6 to 12.3 | 6.1 | 37.0 | 99.8 | 187.6 | 276.8 | 161.9 |
| 12.3 to 13.1 | 5.7 | 37.7 | 100.0 | 173.3 | 261.4 | 152.5 |
| 13.1 to 13.9 | 7.2 | 44.8 | 113.3 | 217.6 | 319.2 | 176.8 |
| 13.9 to 14.6 | 6.1 | 35.8 | 94.0 | 176.5 | 260.4 | 137.7 |
| 14.6 to 15.4 | 5.5 | 32.7 | 89.2 | 152.9 | 240.2 | 119.6 |
| 15.4 to 16.2 | 5.6 | 35.5 | 96.4 | 168.9 | 261.1 | 127.2 |
| 16.2 to 17.0 | 4.0 | 24.7 | 66.0 | 124.5 | 182.1 | 87.6 |
| 17.0 to 17.7 | 3.9 | 24.5 | 63.6 | 115.6 | 176.0 | 82.0 |
| 17.7 to 18.5 | 4.4 | 27.5 | 69.6 | 128.2 | 193.3 | 90.1 |
| 18.5 to 19.3 | 2.4 | 15.4 | 43.7 | 76.8 | 110.4 | 51.7 |
| 19.3 to 20.0 | 2.3 | 14.7 | 37.3 | 66.8 | 109.5 | 45.7 |
| 20.0 to 20.8 | 2.2 | 12.8 | 35.4 | 60.9 | 96.6 | 40.8 |
| 20.8 to 21.6 | 1.3 | 8.1 | 22.6 | 38.8 | 59.2 | 25.8 |
| 21.6 to 22.4 | 1.6 | 9.1 | 21.5 | 41.6 | 62.5 | 26.0 |
| 22.4 to 23.1 | 1.2 | 5.5 | 16.7 | 32.2 | 46.7 | 18.6 |
| 23.1 to 23.9 | 0.5 | 3.0 | 8.0 | 13.2 | 20.6 | 8.1 |
| 23.9 to 24.7 | 0.3 | 1.0 | 2.5 | 4.2 | 7.7 | 3.0 |
| 24.7 to 25.4 | 0.5 | 1.7 | 5.1 | 9.7 | 17.1 | 6.3 |
| 27.0 to 27.8 | 0.8 | 4.2 | 11.1 | 22.0 | 34.0 | 12.3 |
| 29.3 to 30.1 | 0.8 | 3.2 | 8.2 | 17.6 | 28.1 | 9.2 |

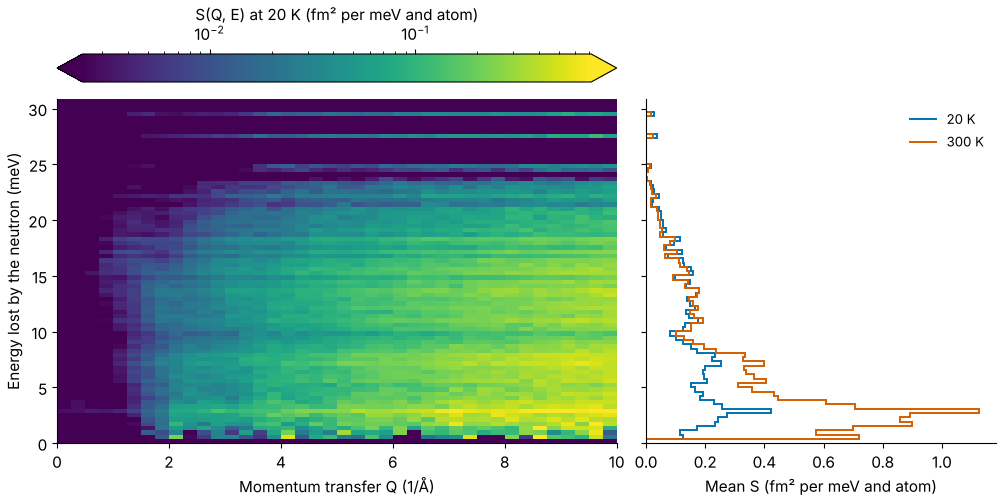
The coherent one-phonon scattering by a powder of S18 at 20 K (left, on a logarithmic scale), and its mean over Q from 2 to 10 1/Å at two temperatures (right). The speckle comes from sampling 100 vectors in each shell of Q.

These are the peaks of the mean spectrum at 20 K. A peak is a bin, 0.39 meV wide, that stands over three combined standard errors above the dip between it and any higher one. The search starts after the first bin that lies wholly above 0.1 THz, and at most the ten highest are listed.

| Energy (meV) | THz | S (fm² per meV and atom) | Standard error of S over ten batches of directions |
| --- | --- | --- | --- |
| 2.9 | 0.70 | 0.4210 | ±0.0118 |
| 7.1 | 1.72 | 0.2545 | ±0.0055 |
| 11.0 | 2.66 | 0.1742 | ±0.0049 |
| 12.1 | 2.94 | 0.1647 | ±0.0034 |
| 13.7 | 3.31 | 0.1787 | ±0.0033 |
| 15.2 | 3.68 | 0.1602 | ±0.0018 |
| 17.2 | 4.15 | 0.1209 | ±0.0023 |
| 18.3 | 4.43 | 0.1148 | ±0.0024 |
| 19.1 | 4.61 | 0.0660 | ±0.0017 |
| 22.2 | 5.36 | 0.0436 | ±0.0015 |

### Limits

As a test, six supercells were drawn from the harmonic phonons' own distribution of displacements, with zero-point motion. This is the rms force that the harmonic constants miss in them, as a share of the whole, at the first of 100, 300 and 600 K where it passes 40%. The test's supercell is smaller than the phonons', and has harmonic constants of its own. A large share need not shift an element's mean frequency much.

| T (K) | All atoms of S18 | Br | Sm | Au |
| --- | --- | --- | --- | --- |
| 600 | 49% | 47% | 52% | 48% |

The bars cover the sampling alone. Incoherent scattering, absorption, scattering by several phonons and the modes' widths are left out, as is which Q and E an instrument can reach. In S18 49% of the rms force at 600 K isn't harmonic, so its values at that temperature and above are rough. No separate long-range electric term is added to the phonons, so the splitting of longitudinal from transverse optical modes is missing at Γ and rough near it. Neutrons are strongly absorbed by natural Sm, and that absorption is left out. The potential has no spins, and magnetic scattering is left out. The scattering length of Sm is complex and depends on energy, and one real number is used for it.

## Powder patterns and thermal motion of polymorph S18

DFT here is VASP in r²SCAN+rVV10.

The phonons here are calculated in the learned interatomic potential that was used for the structure search.

A powder pattern is how a laboratory would recognise the phase. The lines' places follow from the cell by Bragg's law, λ = 2d sin θ, and their strengths from the structure factor F = Σ f·exp(−2π² g·U·g)·exp(2πi g·r), summed over the atoms. Here g is the reciprocal vector of length 1/d, r an atom's place, U its tensor of mean square displacements, and f its scattering strength. For X-rays f starts at the atomic number and falls with sin θ/λ, and for neutrons it's a fixed length, which doesn't grow with the atomic number. Both come from standard tables for neutral, natural atoms. The wavelength is set to λ = 1.5406 Å (copper Kα₁) throughout.

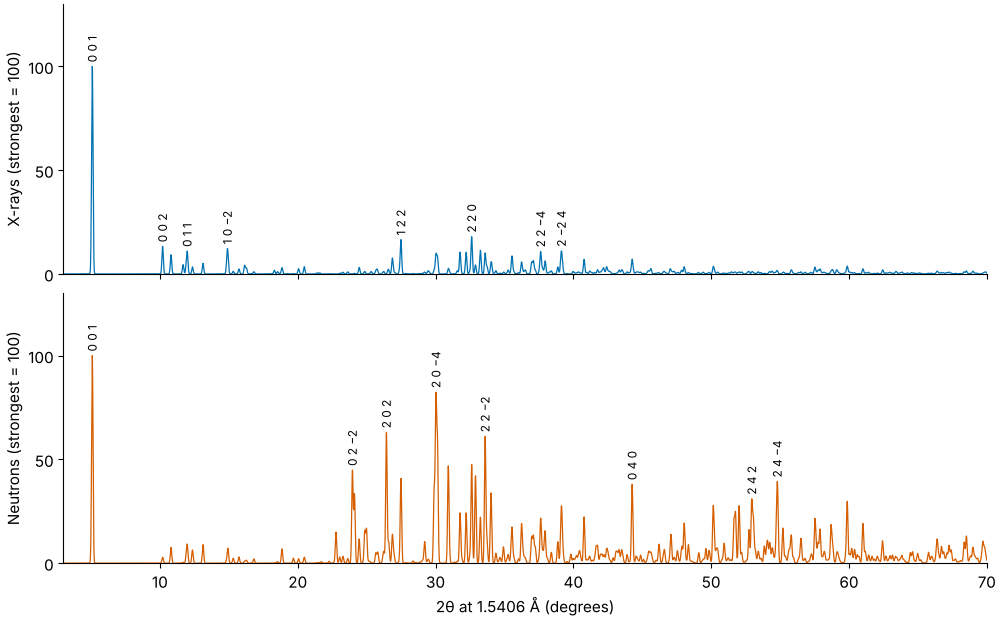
The calculated powder pattern of S18, for X-rays (top) and neutrons (bottom). Lines are given a full width of 0.12°, and some strong peaks are labelled, in the conventional cell of S18, by the reflection that adds the most at their top.

### Polymorph S18

DFT's static cell, in P-1, has a = 7.579, b = 8.166 and c = 17.091 Å, with α = 90.3°, β = 94.4° and γ = 91.4°. The thermal strain comes from the learned potential's phonons in twelve strained cells. To first order it is the elastic compliance times Σ E·γ/V, where E is a mode's energy with its zero-point part, γ its Grüneisen tensor and V the volume. At 300 K that gives 0.24%, 0.18% and 1.77% along a, b and c. The cell then has a = 7.597, b = 8.181 and c = 17.394 Å, with α = 90.3°, β = 94.7° and γ = 91.4°, which is 2.2% larger in volume. The fractional coordinates are left as DFT's.

#### Thermal motion

An atom of mass m has U = Σ E·e·e*/(m·ω²), averaged over the mesh's wave vectors and summed over the branches, where E is a mode's energy with its zero-point part and e the atom's part of its eigenvector. These come from the learned potential's harmonic phonons, on a mesh of 10×10×4. A finite mesh misses a little of the longest waves' motion. At 300 K the distinct sites have the following, in Å², with B = 8π²U for the mean.

| Element and Wyckoff letter | x | y | z | Least U | Middle | Greatest | Mean U | B |
| --- | --- | --- | --- | --- | --- | --- | --- | --- |
| Br i | 0.7022 | 0.8820 | 0.0184 | 0.0167 | 0.0180 | 0.0252 | 0.0200 | 1.58 |
| Br i | 0.6964 | 0.3764 | 0.0177 | 0.0162 | 0.0180 | 0.0255 | 0.0199 | 1.57 |
| Br i | 0.6923 | 0.3748 | 0.5046 | 0.0153 | 0.0193 | 0.0277 | 0.0208 | 1.64 |
| Br i | 0.6340 | 0.6329 | 0.6763 | 0.0144 | 0.0202 | 0.0316 | 0.0221 | 1.74 |
| Br i | 0.3653 | 0.8905 | 0.3182 | 0.0161 | 0.0193 | 0.0244 | 0.0199 | 1.57 |
| Br i | 0.8699 | 0.8605 | 0.2973 | 0.0134 | 0.0177 | 0.0242 | 0.0184 | 1.46 |
| Br i | 0.1040 | 0.5831 | 0.6747 | 0.0124 | 0.0147 | 0.0310 | 0.0194 | 1.53 |
| Br i | 0.8976 | 0.3803 | 0.8427 | 0.0142 | 0.0182 | 0.0329 | 0.0217 | 1.72 |
| Br i | 0.5888 | 0.6189 | 0.1887 | 0.0164 | 0.0179 | 0.0250 | 0.0197 | 1.56 |
| Br i | 0.1087 | 0.1222 | 0.1628 | 0.0149 | 0.0187 | 0.0315 | 0.0217 | 1.71 |
| Br i | 0.3914 | 0.8611 | 0.8188 | 0.0128 | 0.0187 | 0.0198 | 0.0171 | 1.35 |
| Sm i | 0.6456 | 0.1263 | 0.8859 | 0.0099 | 0.0186 | 0.0253 | 0.0179 | 1.42 |
| Sm i | 0.3468 | 0.3745 | 0.1070 | 0.0094 | 0.0171 | 0.0275 | 0.0180 | 1.42 |
| Sm i | 0.6526 | 0.1394 | 0.3560 | 0.0106 | 0.0152 | 0.0180 | 0.0146 | 1.15 |
| Sm i | 0.6075 | 0.6396 | 0.3804 | 0.0103 | 0.0159 | 0.0457 | 0.0240 | 1.89 |
| Au i | 0.9680 | 0.9115 | 0.4368 | 0.0149 | 0.0164 | 0.0334 | 0.0215 | 1.70 |
| Au i | 0.0845 | 0.2465 | 0.4256 | 0.0116 | 0.0240 | 0.0430 | 0.0262 | 2.07 |
| Au i | 0.3435 | 0.0600 | 0.4855 | 0.0115 | 0.0147 | 0.0229 | 0.0164 | 1.29 |

| T (K) | Mean U of Br | Mean U of Sm | Mean U of Au |
| --- | --- | --- | --- |
| 0 | 0.0025 | 0.0017 | 0.0016 |
| 100 | 0.0071 | 0.0064 | 0.0073 |
| 200 | 0.0135 | 0.0125 | 0.0143 |
| 300 | 0.0201 | 0.0186 | 0.0214 |
| 400 | 0.0267 | 0.0248 | 0.0285 |
| 600 | 0.0399 | 0.0372 | 0.0426 |
| 900 | 0.0598 | 0.0557 | 0.0639 |

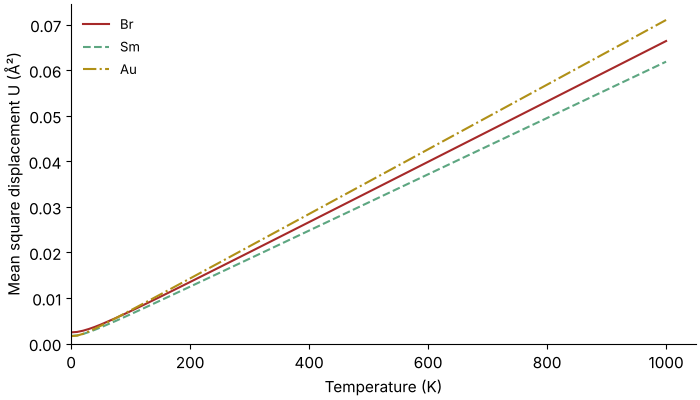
The harmonic mean square displacement along one direction in S18, averaged over directions and over each element's atoms. What remains at 0 K is zero-point motion.

#### The strongest X-ray line, worked through

For 0 0 1, d = 17.3355 Å, so 2θ = 5.09° and sin θ/λ = 0.0288 per Å. Each element's sum is over its atoms in the calculated cell of 36, and holds their phases and thermal factors.

| Element | f (electrons) | Sum, real part | Imaginary part |
| --- | --- | --- | --- |
| Br | 34.75 | 2.481 | 0.000 |
| Sm | 61.47 | 0.376 | 0.000 |
| Au | 78.61 | −5.613 | 0.000 |

Adding f times each sum gives |F| = 331.9 electrons. The line's strength is |F|² times the number of equivalent reflections, 2, times the Lorentz and polarisation factor (1 + cos²2θ)/(sin²θ·cos θ) = 1009.9. Neutrons have the same form without the factor 1 + cos²2θ.

#### Lines

From 2θ = 3.1° to 70°, 363 distinct reflections reach 1% of the strongest for X-rays or for neutrons. These are the 150 strongest. Reflections that overlap are listed apart.

| h k l | d (Å) | 2θ (°) | Equivalents | X-ray F (electrons) | X-ray strength (strongest = 100) | Neutron F (fm) | Neutron strength (strongest = 100) |
| --- | --- | --- | --- | --- | --- | --- | --- |
| 0 0 1 | 17.3355 | 5.09 | 2 | 331.9 | 100.0 | 25.7 | 100.0 |
| 0 0 2 | 8.6678 | 10.20 | 2 | 243.0 | 13.3 | 8.7 | 2.9 |
| 0 1 0 | 8.1783 | 10.81 | 2 | 215.1 | 9.2 | 15.0 | 7.6 |
| 1 0 0 | 7.5692 | 11.68 | 2 | 162.3 | 4.5 | 3.6 | 0.4 |
| 0 1 −1 | 7.4193 | 11.92 | 2 | 159.0 | 4.1 | 11.6 | 3.8 |
| 0 1 1 | 7.3740 | 11.99 | 2 | 239.2 | 9.3 | 16.6 | 7.6 |
| 1 0 −1 | 7.1544 | 12.36 | 2 | 149.3 | 3.4 | 15.6 | 6.4 |
| 1 0 1 | 6.7379 | 13.13 | 2 | 195.4 | 5.1 | 19.7 | 8.9 |
| 1 0 −2 | 5.9471 | 14.88 | 2 | 290.1 | 8.8 | 8.0 | 1.1 |
| 0 1 2 | 5.9250 | 14.94 | 2 | 219.9 | 5.0 | 19.1 | 6.5 |
| 1 0 2 | 5.4837 | 16.15 | 2 | 213.3 | 4.0 | 8.0 | 1.0 |
| 0 1 3 | 4.7018 | 18.86 | 2 | 217.3 | 3.0 | 24.6 | 6.8 |
| 0 0 4 | 4.3339 | 20.48 | 2 | 253.9 | 3.5 | 17.5 | 2.9 |
| 1 0 −4 | 3.9009 | 22.78 | 2 | 34.2 | 0.1 | 43.7 | 15.0 |
| 0 2 −2 | 3.7097 | 23.97 | 2 | 32.8 | 0.0 | 79.1 | 44.4 |
| 0 2 2 | 3.6870 | 24.12 | 2 | 83.3 | 0.3 | 68.4 | 32.8 |
| 1 −2 0 | 3.6365 | 24.46 | 2 | 129.1 | 0.6 | 34.5 | 8.1 |
| 2 0 −2 | 3.5772 | 24.87 | 2 | 157.5 | 0.9 | 43.7 | 12.6 |
| 1 2 0 | 3.5601 | 24.99 | 2 | 8.6 | 0.0 | 49.3 | 15.9 |
| 2 −1 0 | 3.4684 | 25.66 | 2 | 178.4 | 1.1 | 27.4 | 4.7 |
| −2 1 1 | 3.4488 | 25.81 | 2 | 135.6 | 0.6 | 27.4 | 4.6 |
| −1 2 2 | 3.3925 | 26.25 | 2 | 174.9 | 1.0 | 28.8 | 5.0 |
| 2 0 2 | 3.3690 | 26.43 | 2 | 34.3 | 0.0 | 103.2 | 62.7 |
| 1 2 −2 | 3.3469 | 26.61 | 2 | 47.4 | 0.1 | 36.4 | 7.7 |
| 1 −2 2 | 3.3155 | 26.87 | 2 | 498.5 | 7.6 | 48.7 | 13.5 |
| −2 1 2 | 3.3026 | 26.98 | 2 | 120.3 | 0.4 | 24.6 | 3.4 |
| 1 2 2 | 3.2419 | 27.49 | 2 | 747.2 | 16.3 | 86.3 | 40.6 |
| 2 0 3 | 3.0538 | 29.22 | 2 | 145.6 | 0.5 | 42.7 | 8.9 |
| 0 2 −4 | 2.9861 | 29.90 | 2 | 257.7 | 1.6 | 85.4 | 33.9 |
| 2 0 −4 | 2.9735 | 30.03 | 2 | 565.2 | 7.7 | 127.5 | 75.1 |
| 0 2 4 | 2.9625 | 30.14 | 2 | 564.0 | 7.7 | 109.4 | 54.9 |
| 0 0 6 | 2.8893 | 30.93 | 2 | 331.2 | 2.5 | 102.5 | 46.0 |
| 2 −2 0 | 2.8134 | 31.78 | 2 | 623.0 | 8.3 | 72.3 | 21.7 |
| 1 0 −6 | 2.7759 | 32.22 | 2 | 698.8 | 10.2 | 77.0 | 24.0 |
| 2 2 0 | 2.7431 | 32.62 | 2 | 697.8 | 9.9 | 80.5 | 25.7 |
| 1 −2 4 | 2.7426 | 32.62 | 2 | 572.8 | 6.7 | 58.2 | 13.4 |
| 2 0 4 | 2.7419 | 32.63 | 2 | 259.8 | 1.4 | 46.8 | 8.7 |
| −2 2 2 | 2.7205 | 32.90 | 2 | 466.8 | 4.3 | 102.2 | 40.7 |
| 1 2 4 | 2.6918 | 33.26 | 2 | 753.0 | 11.0 | 73.7 | 20.7 |
| 2 2 −2 | 2.6652 | 33.60 | 2 | 720.9 | 9.9 | 127.0 | 60.4 |
| 0 2 −5 | 2.6549 | 33.73 | 2 | 434.5 | 3.6 | 53.8 | 10.7 |
| 2 −2 2 | 2.6336 | 34.01 | 2 | 385.2 | 2.8 | 87.5 | 28.0 |
| −1 1 6 | 2.6299 | 34.06 | 2 | 429.5 | 3.4 | 44.9 | 7.3 |
| 0 3 −2 | 2.6065 | 34.38 | 2 | 294.9 | 1.6 | 36.4 | 4.8 |
| 2 2 2 | 2.5680 | 34.91 | 2 | 64.9 | 0.1 | 36.4 | 4.6 |
| −1 3 1 | 2.5652 | 34.95 | 2 | 219.8 | 0.8 | 33.2 | 3.8 |
| 3 0 0 | 2.5231 | 35.55 | 2 | 690.3 | 8.0 | 66.0 | 14.7 |
| 3 0 −2 | 2.4774 | 36.23 | 2 | 487.4 | 3.8 | 58.5 | 11.1 |
| 0 0 7 | 2.4765 | 36.24 | 2 | 129.6 | 0.3 | 40.0 | 5.2 |
| 0 3 −3 | 2.4731 | 36.30 | 2 | 298.6 | 1.4 | 33.7 | 3.7 |
| −3 1 1 | 2.4305 | 36.95 | 2 | 415.1 | 2.7 | 40.1 | 5.1 |
| 3 −1 0 | 2.4284 | 36.99 | 2 | 431.3 | 2.9 | 41.2 | 5.3 |
| −2 2 4 | 2.4217 | 37.09 | 2 | 593.7 | 5.4 | 59.1 | 10.9 |
| 1 0 −7 | 2.4127 | 37.24 | 2 | 339.0 | 1.7 | 48.3 | 7.2 |
| 2 2 −4 | 2.3885 | 37.63 | 2 | 800.3 | 9.5 | 78.0 | 18.5 |
| 3 −1 1 | 2.3801 | 37.77 | 2 | 393.9 | 2.3 | 37.0 | 4.1 |
| 3 0 2 | 2.3711 | 37.92 | 2 | 168.1 | 0.4 | 44.5 | 5.9 |
| 0 2 −6 | 2.3686 | 37.96 | 2 | 598.1 | 5.2 | 52.1 | 8.1 |
| 1 −3 3 | 2.3426 | 38.40 | 2 | 310.2 | 1.4 | 39.3 | 4.5 |
| 0 3 −4 | 2.3159 | 38.86 | 2 | 333.3 | 1.5 | 41.1 | 4.9 |
| −1 1 7 | 2.3143 | 38.88 | 2 | 374.6 | 1.9 | 45.2 | 5.8 |
| 2 −2 4 | 2.3024 | 39.09 | 2 | 625.2 | 5.3 | 62.7 | 11.2 |
| 1 3 3 | 2.2992 | 39.15 | 2 | 322.8 | 1.4 | 36.0 | 3.7 |
| 1 0 7 | 2.2989 | 39.15 | 2 | 541.3 | 4.0 | 65.1 | 12.0 |
| −1 2 6 | 2.2985 | 39.16 | 2 | 352.6 | 1.7 | 35.1 | 3.5 |
| 3 0 −4 | 2.2623 | 39.81 | 2 | 54.9 | 0.0 | 39.7 | 4.3 |
| 1 −2 6 | 2.2275 | 40.46 | 2 | 85.3 | 0.1 | 40.9 | 4.5 |
| 2 0 6 | 2.2111 | 40.78 | 2 | 750.0 | 7.0 | 91.3 | 21.9 |
| 0 0 8 | 2.1669 | 41.65 | 2 | 31.3 | 0.0 | 53.1 | 7.1 |
| 1 3 4 | 2.1615 | 41.76 | 2 | 412.5 | 2.0 | 55.5 | 7.8 |
| 2 −1 6 | 2.1458 | 42.08 | 2 | 299.8 | 1.0 | 39.4 | 3.9 |
| 1 0 −8 | 2.1298 | 42.41 | 2 | 535.2 | 3.3 | 47.6 | 5.6 |
| 3 2 −2 | 2.0979 | 43.08 | 2 | 1.3 | 0.0 | 41.8 | 4.2 |
| −1 3 5 | 2.0934 | 43.18 | 2 | 182.3 | 0.4 | 43.4 | 4.5 |
| −1 1 8 | 2.0607 | 43.90 | 2 | 306.5 | 1.0 | 39.9 | 3.7 |
| 0 4 0 | 2.0446 | 44.27 | 2 | 783.4 | 6.3 | 126.8 | 36.6 |
| 1 3 5 | 2.0180 | 44.88 | 2 | 298.5 | 0.9 | 41.1 | 3.8 |
| 1 −4 0 | 1.9866 | 45.63 | 2 | 490.8 | 2.3 | 43.7 | 4.1 |
| 2 −2 6 | 1.9622 | 46.23 | 2 | 94.4 | 0.1 | 57.0 | 6.9 |
| −1 3 6 | 1.9466 | 46.62 | 2 | 177.8 | 0.3 | 41.4 | 3.6 |
| 1 −4 2 | 1.9306 | 47.03 | 2 | 491.1 | 2.2 | 40.2 | 3.3 |
| 2 2 6 | 1.9282 | 47.09 | 2 | 216.4 | 0.4 | 76.8 | 12.1 |
| 2 3 4 | 1.9110 | 47.54 | 2 | 244.3 | 0.5 | 53.1 | 5.7 |
| 4 0 0 | 1.8923 | 48.04 | 2 | 631.2 | 3.4 | 91.3 | 16.5 |
| 4 0 −2 | 1.8811 | 48.35 | 2 | 288.4 | 0.7 | 67.1 | 8.8 |
| 1 −2 8 | 1.8357 | 49.62 | 2 | 112.0 | 0.1 | 61.0 | 7.0 |
| 3 0 6 | 1.8279 | 49.85 | 2 | 265.2 | 0.6 | 43.8 | 3.6 |
| 2 0 8 | 1.8176 | 50.15 | 2 | 646.6 | 3.3 | 111.1 | 22.7 |
| 1 2 8 | 1.8148 | 50.23 | 2 | 23.2 | 0.0 | 55.6 | 5.7 |
| 2 −2 7 | 1.8100 | 50.38 | 2 | 96.0 | 0.1 | 54.5 | 5.4 |
| −2 4 2 | 1.7912 | 50.94 | 2 | 90.2 | 0.1 | 69.0 | 8.5 |
| 2 −4 2 | 1.7681 | 51.65 | 2 | 127.8 | 0.1 | 104.5 | 19.1 |
| −2 2 8 | 1.7645 | 51.77 | 2 | 262.7 | 0.5 | 113.6 | 22.5 |
| 2 2 −8 | 1.7564 | 52.02 | 2 | 250.5 | 0.4 | 115.6 | 23.1 |
| −2 4 3 | 1.7506 | 52.21 | 2 | 354.5 | 0.9 | 53.9 | 5.0 |
| 4 −2 0 | 1.7342 | 52.74 | 2 | 270.7 | 0.5 | 73.1 | 9.0 |
| −1 4 5 | 1.7340 | 52.75 | 2 | 220.7 | 0.3 | 54.4 | 5.0 |
| 1 4 −5 | 1.7286 | 52.93 | 2 | 82.6 | 0.0 | 45.3 | 3.5 |
| 2 4 2 | 1.7283 | 52.94 | 2 | 160.2 | 0.2 | 109.3 | 20.1 |
| 1 2 −9 | 1.7272 | 52.97 | 2 | 358.9 | 0.9 | 66.3 | 7.4 |
| −4 2 2 | 1.7244 | 53.07 | 2 | 190.3 | 0.2 | 103.9 | 18.1 |
| 1 0 −10 | 1.7207 | 53.19 | 2 | 190.8 | 0.2 | 55.7 | 5.2 |
| 3 0 −8 | 1.7146 | 53.39 | 2 | 320.4 | 0.7 | 44.9 | 3.3 |
| 4 2 0 | 1.7010 | 53.85 | 2 | 175.3 | 0.2 | 70.2 | 8.1 |
| −2 4 4 | 1.6963 | 54.02 | 2 | 65.0 | 0.0 | 57.5 | 5.4 |
| 4 2 −2 | 1.6939 | 54.10 | 2 | 3.3 | 0.0 | 72.4 | 8.5 |
| 0 3 8 | 1.6898 | 54.24 | 2 | 322.2 | 0.7 | 49.8 | 4.0 |
| −3 2 7 | 1.6892 | 54.26 | 2 | 113.9 | 0.1 | 47.5 | 3.7 |
| 4 0 4 | 1.6845 | 54.42 | 2 | 411.5 | 1.1 | 58.6 | 5.5 |
| 0 4 −6 | 1.6753 | 54.75 | 2 | 413.1 | 1.1 | 107.5 | 18.4 |
| 2 4 −4 | 1.6735 | 54.81 | 2 | 351.1 | 0.8 | 110.0 | 19.3 |
| 3 2 −7 | 1.6733 | 54.82 | 2 | 112.5 | 0.1 | 47.6 | 3.6 |
| 2 −2 8 | 1.6726 | 54.84 | 2 | 111.2 | 0.1 | 71.2 | 8.1 |
| 0 4 6 | 1.6628 | 55.20 | 2 | 273.3 | 0.5 | 97.4 | 14.9 |
| −4 2 4 | 1.6513 | 55.61 | 2 | 140.3 | 0.1 | 51.2 | 4.1 |
| 2 2 8 | 1.6494 | 55.68 | 2 | 0.8 | 0.0 | 48.9 | 3.7 |
| 4 0 −6 | 1.6458 | 55.81 | 2 | 381.9 | 0.9 | 84.8 | 11.1 |
| 2 0 −10 | 1.6272 | 56.51 | 2 | 365.0 | 0.8 | 62.7 | 6.0 |
| 4 2 −4 | 1.6264 | 56.54 | 2 | 146.4 | 0.1 | 55.5 | 4.7 |
| 4 0 5 | 1.6067 | 57.29 | 2 | 230.2 | 0.3 | 48.9 | 3.6 |
| 0 2 −10 | 1.6006 | 57.53 | 2 | 566.6 | 1.8 | 103.0 | 15.7 |
| 4 2 3 | 1.5988 | 57.60 | 2 | 321.3 | 0.6 | 58.4 | 5.0 |
| 3 0 −9 | 1.5951 | 57.75 | 2 | 249.3 | 0.4 | 55.5 | 4.5 |
| −3 4 2 | 1.5948 | 57.77 | 2 | 419.8 | 1.0 | 52.8 | 4.1 |
| 0 2 10 | 1.5915 | 57.89 | 2 | 596.2 | 2.0 | 102.6 | 15.4 |
| 4 −2 4 | 1.5718 | 58.69 | 2 | 397.2 | 0.9 | 97.4 | 13.6 |
| 1 5 −2 | 1.5713 | 58.71 | 2 | 261.9 | 0.4 | 52.1 | 3.9 |
| 3 4 0 | 1.5691 | 58.80 | 2 | 516.5 | 1.4 | 59.1 | 5.0 |
| −2 4 6 | 1.5617 | 59.11 | 2 | 529.6 | 1.5 | 51.8 | 3.8 |
| 4 2 4 | 1.5436 | 59.87 | 2 | 700.5 | 2.6 | 123.8 | 21.3 |
| 1 5 −3 | 1.5433 | 59.88 | 2 | 232.6 | 0.3 | 57.5 | 4.6 |
| −4 2 6 | 1.5362 | 60.19 | 2 | 317.7 | 0.5 | 60.3 | 5.0 |
| −3 4 4 | 1.5311 | 60.41 | 2 | 90.2 | 0.0 | 58.4 | 4.7 |
| 4 0 6 | 1.5269 | 60.60 | 2 | 102.5 | 0.1 | 52.0 | 3.7 |
| 4 2 −6 | 1.5176 | 61.01 | 2 | 523.6 | 1.4 | 93.8 | 11.9 |
| 2 −4 6 | 1.5170 | 61.03 | 2 | 439.3 | 1.0 | 68.4 | 6.3 |
| 3 0 −10 | 1.4866 | 62.42 | 2 | 318.2 | 0.5 | 52.0 | 3.5 |
| 2 4 6 | 1.4857 | 62.46 | 2 | 424.1 | 0.9 | 54.1 | 3.8 |
| 0 0 12 | 1.4446 | 64.45 | 2 | 152.1 | 0.1 | 60.6 | 4.6 |
| 1 0 −12 | 1.4408 | 64.64 | 2 | 68.4 | 0.0 | 51.9 | 3.3 |
| 4 −4 0 | 1.4067 | 66.40 | 2 | 497.0 | 1.0 | 81.4 | 7.9 |
| 5 1 −5 | 1.4045 | 66.52 | 2 | 333.3 | 0.5 | 53.0 | 3.3 |
| −4 4 2 | 1.4008 | 66.72 | 2 | 324.2 | 0.4 | 72.4 | 6.2 |
| 1 0 12 | 1.3981 | 66.86 | 2 | 273.2 | 0.3 | 57.8 | 4.0 |
| 4 2 −8 | 1.3908 | 67.26 | 2 | 238.9 | 0.2 | 58.5 | 4.0 |
| 2 0 −12 | 1.3879 | 67.42 | 2 | 204.6 | 0.2 | 60.8 | 4.3 |
| 4 4 −2 | 1.3684 | 68.52 | 2 | 523.7 | 1.1 | 96.0 | 10.5 |
| 1 2 −12 | 1.3603 | 68.98 | 2 | 349.5 | 0.5 | 56.8 | 3.7 |
| 0 6 −2 | 1.3482 | 69.69 | 2 | 93.9 | 0.0 | 71.1 | 5.6 |
| 2 4 8 | 1.3459 | 69.83 | 2 | 363.6 | 0.5 | 72.0 | 5.8 |

### Limits

As a test, six supercells were drawn from the harmonic phonons' own distribution of displacements, with zero-point motion. This is the rms force that the harmonic constants miss in them, as a share of the whole, at the first of 100, 300 and 600 K where it passes 40%. The test's supercell is smaller than the phonons', and has harmonic constants of its own. A large share need not shift an element's mean frequency much.

| T (K) | All atoms of S18 | Br | Sm | Au |
| --- | --- | --- | --- | --- |
| 600 | 49% | 47% | 52% | 48% |

Texture, absorption, anomalous scattering and diffuse scattering are left out. The neutron pattern is the nuclei's alone, with no magnetic lines. Neutrons are strongly absorbed by natural Sm, and that absorption is left out. In S18 49% of the rms force at 600 K isn't harmonic, so its values at that temperature and above are rough. No separate long-range electric term is added to the phonons, so the splitting of longitudinal from transverse optical modes is missing at Γ and rough near it.

DFT did not finish relaxing S18, so its peaks' angles, and their shifts in the learned potential's cell, are for a cell that isn't at DFT's minimum.

## Local structure and the atoms' vibrations of polymorph S18

The phonons here are calculated in the learned interatomic potential that was used for the structure search.

Total scattering and X-ray absorption fine structure see distances between atoms, blurred by vibration. Neighbours tend to move together, so the blur is less than their separate motions would give. For two atoms joined by the unit vector d, the mean square relative displacement is σ² = d·U₁·d + d·U₂·d − 2⟨(d·u₁)(d·u₂)⟩, where U is an atom's own mean square displacement and the last term is summed over all the phonons with their phases.

### Polymorph S18

The phonons are the learned potential's, from a supercell of 1404 atoms and a mesh of 10×10×4 wave vectors. Distances are those of its static structure, with no thermal expansion.

#### Near contacts

Each row is a set of contacts that symmetry makes equal, in the first shell of its two elements. Two elements are listed if their shortest distance is within 1.25 times the larger of their nearest-neighbour distances. A shell ends at the widest gap in their distances that begins within 1.35 times the shortest. σ² is in Å². The last column is the share of the two atoms' separate motion at 300 K that their moving together removes.

| Pair | Length (Å) | In the primitive cell | σ² at 20 K | σ² at 100 K | σ² at 200 K | σ² at 300 K | σ² at 450 K | σ² at 600 K | Correlation |
| --- | --- | --- | --- | --- | --- | --- | --- | --- | --- |
| Sm–Br | 2.864 | 2 | 0.0021 | 0.0028 | 0.0045 | 0.0065 | 0.0095 | 0.0126 | 80% |
| Sm–Br | 2.872 | 2 | 0.0022 | 0.0029 | 0.0047 | 0.0067 | 0.0099 | 0.0131 | 78% |
| Sm–Br | 2.883 | 2 | 0.0023 | 0.0031 | 0.0052 | 0.0075 | 0.0110 | 0.0145 | 75% |
| Sm–Br | 2.887 | 2 | 0.0023 | 0.0031 | 0.0051 | 0.0073 | 0.0108 | 0.0143 | 75% |
| Sm–Br | 2.888 | 2 | 0.0023 | 0.0031 | 0.0052 | 0.0074 | 0.0109 | 0.0145 | 76% |
| Sm–Br | 2.900 | 2 | 0.0023 | 0.0032 | 0.0054 | 0.0078 | 0.0115 | 0.0153 | 76% |
| Sm–Br | 2.905 | 2 | 0.0023 | 0.0032 | 0.0054 | 0.0078 | 0.0115 | 0.0152 | 76% |
| Sm–Br | 2.922 | 2 | 0.0023 | 0.0032 | 0.0054 | 0.0078 | 0.0115 | 0.0152 | 74% |
| Sm–Br | 2.936 | 2 | 0.0024 | 0.0034 | 0.0058 | 0.0084 | 0.0124 | 0.0164 | 77% |
| Sm–Br | 2.941 | 2 | 0.0023 | 0.0033 | 0.0055 | 0.0080 | 0.0117 | 0.0156 | 76% |
| Sm–Br | 2.947 | 2 | 0.0025 | 0.0037 | 0.0064 | 0.0092 | 0.0136 | 0.0181 | 76% |
| Sm–Br | 2.953 | 2 | 0.0025 | 0.0038 | 0.0065 | 0.0094 | 0.0139 | 0.0185 | 71% |
| Sm–Br | 2.955 | 2 | 0.0025 | 0.0036 | 0.0062 | 0.0090 | 0.0133 | 0.0176 | 75% |
| Sm–Br | 2.957 | 2 | 0.0025 | 0.0035 | 0.0059 | 0.0086 | 0.0126 | 0.0167 | 76% |
| Sm–Br | 2.963 | 2 | 0.0027 | 0.0041 | 0.0071 | 0.0103 | 0.0152 | 0.0202 | 77% |
| Sm–Br | 2.981 | 2 | 0.0026 | 0.0040 | 0.0070 | 0.0102 | 0.0151 | 0.0200 | 74% |
| Sm–Br | 2.997 | 2 | 0.0027 | 0.0043 | 0.0076 | 0.0110 | 0.0163 | 0.0216 | 69% |
| Sm–Br | 3.005 | 2 | 0.0027 | 0.0043 | 0.0075 | 0.0110 | 0.0162 | 0.0216 | 64% |
| Sm–Br | 3.007 | 2 | 0.0029 | 0.0047 | 0.0083 | 0.0121 | 0.0179 | 0.0238 | 73% |
| Sm–Br | 3.023 | 2 | 0.0029 | 0.0048 | 0.0084 | 0.0123 | 0.0183 | 0.0243 | 69% |
| Sm–Br | 3.026 | 2 | 0.0028 | 0.0045 | 0.0078 | 0.0114 | 0.0169 | 0.0225 | 70% |
| Sm–Br | 3.049 | 2 | 0.0029 | 0.0048 | 0.0085 | 0.0124 | 0.0184 | 0.0245 | 56% |
| Sm–Br | 3.066 | 2 | 0.0031 | 0.0056 | 0.0101 | 0.0148 | 0.0220 | 0.0292 | 60% |
| Sm–Br | 3.089 | 2 | 0.0032 | 0.0060 | 0.0108 | 0.0159 | 0.0236 | 0.0314 | 61% |
| Sm–Br | 3.131 | 2 | 0.0035 | 0.0070 | 0.0128 | 0.0189 | 0.0282 | 0.0375 | 50% |
| Sm–Br | 3.159 | 2 | 0.0037 | 0.0077 | 0.0142 | 0.0210 | 0.0313 | 0.0416 | 47% |
| Sm–Br | 3.351 | 2 | 0.0061 | 0.0178 | 0.0345 | 0.0514 | 0.0769 | 0.1025 | −6% |
| Sm–Br | 3.491 | 2 | 0.0083 | 0.0288 | 0.0564 | 0.0843 | 0.1262 | 0.1682 | −23% |
| Sm–Br | 3.596 | 2 | 0.0076 | 0.0246 | 0.0481 | 0.0718 | 0.1075 | 0.1432 | −23% |
| Au–Br | 2.463 | 2 | 0.0014 | 0.0017 | 0.0024 | 0.0034 | 0.0048 | 0.0064 | 89% |
| Au–Br | 2.586 | 2 | 0.0020 | 0.0027 | 0.0045 | 0.0065 | 0.0096 | 0.0127 | 76% |
| Sm–Au | 3.114 | 2 | 0.0022 | 0.0043 | 0.0080 | 0.0118 | 0.0176 | 0.0234 | 57% |
| Sm–Au | 3.161 | 2 | 0.0031 | 0.0080 | 0.0154 | 0.0229 | 0.0342 | 0.0456 | 56% |
| Sm–Au | 3.253 | 2 | 0.0028 | 0.0068 | 0.0130 | 0.0193 | 0.0288 | 0.0383 | 45% |
| Sm–Au | 3.263 | 2 | 0.0025 | 0.0056 | 0.0105 | 0.0156 | 0.0233 | 0.0309 | 47% |
| Sm–Au | 3.370 | 2 | 0.0033 | 0.0091 | 0.0176 | 0.0261 | 0.0391 | 0.0521 | 38% |
| Sm–Au | 3.412 | 2 | 0.0039 | 0.0115 | 0.0224 | 0.0334 | 0.0499 | 0.0665 | 24% |
| Sm–Au | 3.831 | 2 | 0.0059 | 0.0211 | 0.0414 | 0.0620 | 0.0928 | 0.1237 | 15% |
| Au–Au | 2.567 | 1 | 0.0011 | 0.0018 | 0.0030 | 0.0044 | 0.0064 | 0.0085 | 87% |
| Au–Au | 2.589 | 1 | 0.0010 | 0.0013 | 0.0021 | 0.0029 | 0.0043 | 0.0056 | 87% |
| Au–Au | 2.653 | 2 | 0.0012 | 0.0018 | 0.0031 | 0.0045 | 0.0067 | 0.0088 | 82% |
| Au–Au | 2.721 | 2 | 0.0016 | 0.0031 | 0.0057 | 0.0083 | 0.0124 | 0.0164 | 81% |
| Au–Au | 2.795 | 2 | 0.0017 | 0.0030 | 0.0055 | 0.0081 | 0.0120 | 0.0159 | 73% |
| Au–Au | 2.845 | 2 | 0.0023 | 0.0053 | 0.0100 | 0.0149 | 0.0222 | 0.0295 | 74% |
| Au–Au | 3.112 | 2 | 0.0032 | 0.0091 | 0.0177 | 0.0263 | 0.0394 | 0.0524 | 30% |

Where a shell is narrow, a measurement sees its thermal σ² and the static variance of its lengths added together. By kind, and split at any gap of over 0.2 Å, these are:

| Pair | Contacts in the primitive cell | Mean length (Å) | Static variance (Å²) | Thermal σ² at 20 K (Å²) | At 300 K | Range of lengths (Å) | Range of σ² at 300 K |
| --- | --- | --- | --- | --- | --- | --- | --- |
| Sm–Br | 58 | 3.026 | 0.0302 | 0.0031 | 0.0166 | 2.864 to 3.596 | 0.0065 to 0.0843 |
| Au–Br | 4 | 2.524 | 0.0038 | 0.0017 | 0.0049 | 2.463 to 2.586 | 0.0034 to 0.0065 |
| Sm–Au from 3.11 Å | 12 | 3.262 | 0.0111 | 0.0030 | 0.0215 | 3.114 to 3.412 | 0.0118 to 0.0334 |
| Sm–Au from 3.83 Å | 2 | 3.831 | 0.0000 | 0.0059 | 0.0620 | 3.831 to 3.831 | 0.0620 to 0.0620 |
| Au–Au from 2.57 Å | 10 | 2.718 | 0.0092 | 0.0016 | 0.0079 | 2.567 to 2.845 | 0.0029 to 0.0149 |
| Au–Au from 3.11 Å | 2 | 3.112 | 0.0000 | 0.0032 | 0.0263 | 3.112 to 3.112 | 0.0263 to 0.0263 |

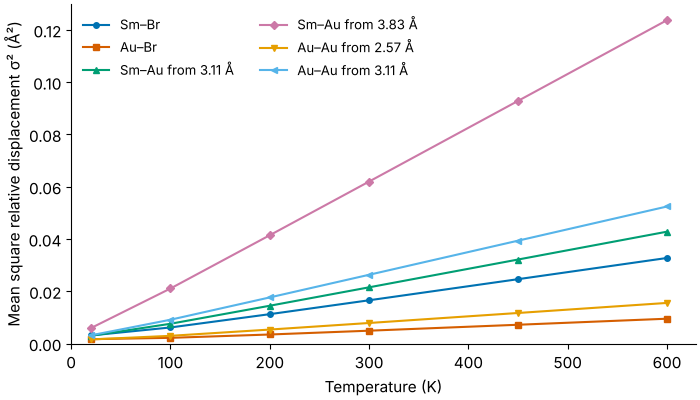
The mean σ² of each kind of near contact in S18. A stiff bond has a small value that rises slowly.

#### Pair distribution

Every pair within 13.5 Å adds a Gaussian of variance σ² at its distance. With ρᵢⱼ(r) the pairs of two elements per Å and per atom, each counted from both of its atoms, ρ the atoms per Å³ and w an element's weight, G(r) = Σ wᵢ·wⱼ·ρᵢⱼ(r)/(⟨w⟩²·r) − 4πr·ρ. Here ρ = 1/28.310. For X-rays w is taken as the atomic number, and for neutrons it is the natural element's scattering length in pymatgen's table. At 300 K, in 1/Å²:

| r (Å) | X-rays | neutrons |
| --- | --- | --- |
| 1.20 | −0.53 | −0.53 |
| 1.30 | −0.58 | −0.58 |
| 1.40 | −0.62 | −0.62 |
| 1.50 | −0.67 | −0.67 |
| 1.60 | −0.71 | −0.71 |
| 1.70 | −0.75 | −0.75 |
| 1.80 | −0.80 | −0.80 |
| 1.90 | −0.84 | −0.84 |
| 2.00 | −0.89 | −0.89 |
| 2.10 | −0.93 | −0.93 |
| 2.20 | −0.98 | −0.98 |
| 2.30 | −1.01 | −1.01 |
| 2.40 | −0.82 | −0.73 |
| 2.50 | −0.25 | −0.20 |
| 2.60 | 0.65 | 0.28 |
| 2.70 | 0.63 | 0.05 |
| 2.80 | 1.32 | −0.10 |
| 2.90 | 2.49 | −0.14 |
| 3.00 | 2.20 | −0.35 |
| 3.10 | 1.28 | −0.53 |
| 3.20 | 0.69 | −0.49 |
| 3.30 | 0.38 | −0.08 |
| 3.40 | 0.32 | 0.82 |
| 3.50 | 0.42 | 1.91 |
| 3.60 | 0.46 | 2.56 |
| 3.70 | 0.30 | 2.49 |
| 3.80 | 0.03 | 1.90 |
| 3.90 | −0.10 | 1.12 |
| 4.00 | −0.05 | 0.39 |
| 4.10 | −0.33 | −0.14 |
| 4.20 | −0.73 | −0.47 |
| 4.30 | −0.88 | −0.67 |
| 4.40 | −0.93 | −0.83 |
| 4.50 | −1.02 | −0.98 |
| 4.60 | −1.08 | −1.09 |
| 4.70 | −0.96 | −1.08 |
| 4.80 | −0.55 | −0.88 |
| 4.90 | 0.02 | −0.64 |
| 5.00 | 0.38 | −0.59 |
| 5.10 | 0.66 | −0.39 |
| 5.20 | 0.85 | 0.04 |
| 5.30 | 0.72 | 0.37 |
| 5.40 | 0.58 | 0.75 |
| 5.50 | 0.41 | 1.08 |
| 5.60 | 0.10 | 1.05 |
| 5.70 | −0.25 | 0.57 |
| 5.80 | −0.51 | −0.05 |
| 5.90 | −0.62 | −0.54 |
| 6.00 | −0.55 | −0.79 |
| 6.10 | −0.27 | −0.80 |
| 6.20 | 0.18 | −0.63 |
| 6.30 | 0.69 | −0.33 |
| 6.40 | 1.05 | 0.09 |
| 6.50 | 1.10 | 0.54 |
| 6.60 | 0.88 | 0.85 |
| 6.70 | 0.50 | 0.83 |
| 6.80 | 0.06 | 0.52 |
| 6.90 | −0.35 | 0.12 |
| 7.00 | −0.67 | −0.16 |
| 7.10 | −0.80 | −0.27 |
| 7.20 | −0.73 | −0.25 |
| 7.30 | −0.50 | −0.15 |
| 7.40 | −0.18 | −0.05 |
| 7.50 | 0.07 | −0.02 |
| 7.60 | 0.08 | −0.12 |
| 7.70 | −0.08 | −0.32 |
| 7.80 | −0.13 | −0.40 |
| 7.90 | 0.07 | −0.32 |
| 8.00 | 0.40 | −0.16 |

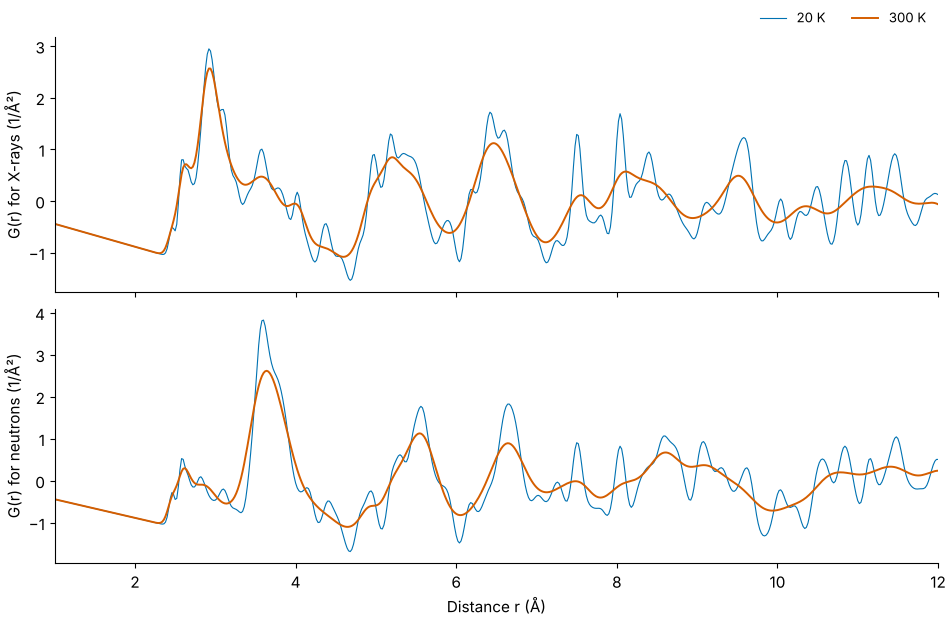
The reduced pair distribution function of S18 at 20 and 300 K, weighted for X-rays and for neutrons. The peaks' widths come from harmonic vibration alone, with no instrument's blur.

#### Kinetic energies and isotopes

An atom's kinetic energy K is half of its share of every mode's energy, and its mean force constant is its mass times its mean square angular frequency. K exceeds the classical 3kT/2 by an amount that, when hot, goes as the force constant over the mass, so among one element's sites the stiffest draws the heavy isotopes most. Modes too soft to count elsewhere are given their classical energy here. For a nominal isotope one unit heavier than the element's mean mass m, whether or not it has one, ln β = (K/kT − 3/2)/(m + 1), to first order in the mass. For the first site below at 300 K that is (39.761/25.852 − 1.5)/(79.90 + 1) = 0.47×10⁻³. Between two phases at equilibrium the difference of their 1000 ln β is the vibrational part of the fractionation, per thousand. In the heaviest elements the nucleus's size matters more.

| Element | Atoms | Nearest neighbour (Å) | K at 20 K (meV) | K at 300 K | K at 600 K | Force constant (N/m) | 1000 ln β at 300 K | At 600 K |
| --- | --- | --- | --- | --- | --- | --- | --- | --- |
| Br | 2 | 2.955 | 10.224 | 39.761 | 78.050 | 63 | 0.47 | 0.12 |
| Br | 2 | 2.936 | 10.588 | 39.839 | 78.090 | 68 | 0.51 | 0.13 |
| Br | 2 | 3.007 | 9.548 | 39.617 | 77.977 | 53 | 0.40 | 0.10 |
| Br | 2 | 2.883 | 9.871 | 39.708 | 78.023 | 59 | 0.44 | 0.11 |
| Br | 2 | 2.947 | 9.770 | 39.675 | 78.007 | 57 | 0.43 | 0.11 |
| Br | 2 | 2.463 | 11.871 | 40.233 | 78.291 | 93 | 0.70 | 0.18 |
| Br | 2 | 2.586 | 10.818 | 39.906 | 78.123 | 72 | 0.54 | 0.14 |
| Br | 2 | 2.887 | 9.753 | 39.735 | 78.037 | 61 | 0.46 | 0.12 |
| Br | 2 | 2.864 | 10.816 | 39.912 | 78.127 | 72 | 0.54 | 0.14 |
| Br | 2 | 2.872 | 9.756 | 39.730 | 78.035 | 61 | 0.46 | 0.11 |
| Br | 2 | 2.941 | 10.964 | 39.885 | 78.112 | 71 | 0.53 | 0.13 |
| Sm | 2 | 2.888 | 9.486 | 39.718 | 78.029 | 113 | 0.24 | 0.06 |
| Sm | 2 | 2.864 | 9.894 | 39.809 | 78.075 | 124 | 0.26 | 0.07 |
| Sm | 2 | 2.883 | 9.204 | 39.625 | 77.982 | 102 | 0.22 | 0.05 |
| Sm | 2 | 2.947 | 8.363 | 39.487 | 77.912 | 85 | 0.18 | 0.05 |
| Au | 2 | 2.463 | 8.552 | 39.659 | 78.001 | 139 | 0.17 | 0.04 |
| Au | 2 | 2.586 | 7.338 | 39.385 | 77.861 | 96 | 0.12 | 0.03 |
| Au | 2 | 2.589 | 8.626 | 39.594 | 77.967 | 129 | 0.16 | 0.04 |

### Limits

As a test, six supercells were drawn from the harmonic phonons' own distribution of displacements, with zero-point motion. This is the rms force that the harmonic constants miss in them, as a share of the whole, at the first of 100, 300 and 600 K where it passes 40%. The test's supercell is smaller than the phonons', and has harmonic constants of its own. A large share need not shift an element's mean frequency much.

| T (K) | All atoms of S18 | Br | Sm | Au |
| --- | --- | --- | --- | --- |
| 600 | 49% | 47% | 52% | 48% |

The motion is harmonic, so the peaks are symmetric. These values have no error bar of their own. The potential has no spins, so magnetic order, its heat capacity and its coupling to the lattice are left out. In S18 49% of the rms force at 600 K isn't harmonic, so its values at that temperature and above are rough. No separate long-range electric term is added to the phonons, so the splitting of longitudinal from transverse optical modes is missing at Γ and rough near it. Neutrons are strongly absorbed by natural Sm, and that absorption is left out.

## Molecular dynamics of Sm4Au3Br11, polymorph S18

Classical molecular dynamics in a learned interatomic potential, by velocity Verlet with stochastic rescaling of the velocities and of the cell, which sample the constant-temperature, constant-pressure ensemble. It asks whether the structure survives heat, where it melts, and how its atoms move. The nuclei are classical, which overstates the heat capacity and the expansion of light or stiffly bound atoms near room temperature, and understates their motion. The potential has no explicit electrons or spins. The runs last tens of picoseconds in small boxes, so surviving them shows that nothing happens quickly, and says nothing of slow decomposition.

### The box

Relaxed again in the learned potential, the cell has 36 atoms, with a = 7.505, b = 8.047 and c = 16.926 Å, α = 90.6°, β = 94.5° and γ = 91.5°. Its volume is 28.298 Å³ per atom, 3.4% less than in r²SCAN+rVV10. This is the smallest cell with its shortest edges, and all directions below refer to it.

| Atom | Element | x | y | z |
| --- | --- | --- | --- | --- |
| 1 | Br | 0.6968 | 0.8837 | 0.0169 |
| 2 | Br | 0.6944 | 0.3757 | 0.0161 |
| 3 | Br | 0.6943 | 0.3765 | 0.5053 |
| 4 | Br | 0.3057 | 0.6235 | 0.4947 |
| 5 | Br | 0.6268 | 0.6241 | 0.6782 |
| 6 | Br | 0.3732 | 0.3759 | 0.3218 |
| 7 | Br | 0.3685 | 0.8875 | 0.3139 |
| 8 | Br | 0.6315 | 0.1125 | 0.6861 |
| 9 | Br | 0.8623 | 0.8666 | 0.2966 |
| 10 | Br | 0.1377 | 0.1334 | 0.7034 |
| 11 | Br | 0.1133 | 0.5832 | 0.6776 |
| 12 | Br | 0.8867 | 0.4168 | 0.3224 |
| 13 | Br | 0.8960 | 0.3802 | 0.8423 |
| 14 | Br | 0.5937 | 0.6223 | 0.1806 |
| 15 | Br | 0.1088 | 0.1231 | 0.1607 |
| 16 | Br | 0.3930 | 0.8595 | 0.8196 |
| 17 | Br | 0.3056 | 0.6243 | 0.9839 |
| 18 | Br | 0.3032 | 0.1163 | 0.9831 |
| 19 | Br | 0.8912 | 0.8769 | 0.8393 |
| 20 | Br | 0.6070 | 0.1405 | 0.1804 |
| 21 | Br | 0.1040 | 0.6198 | 0.1577 |
| 22 | Br | 0.4063 | 0.3777 | 0.8194 |
| 23 | Sm | 0.6433 | 0.1258 | 0.8844 |
| 24 | Sm | 0.3567 | 0.8742 | 0.1156 |
| 25 | Sm | 0.3492 | 0.3752 | 0.1088 |
| 26 | Sm | 0.6508 | 0.6248 | 0.8912 |
| 27 | Sm | 0.6493 | 0.1411 | 0.3610 |
| 28 | Sm | 0.3507 | 0.8589 | 0.6390 |
| 29 | Sm | 0.6188 | 0.6468 | 0.3869 |
| 30 | Sm | 0.3812 | 0.3532 | 0.6131 |
| 31 | Au | 0.9666 | 0.9101 | 0.4372 |
| 32 | Au | 0.0797 | 0.2482 | 0.4245 |
| 33 | Au | 0.0334 | 0.0899 | 0.5628 |
| 34 | Au | 0.9203 | 0.7518 | 0.5755 |
| 35 | Au | 0.3452 | 0.0644 | 0.4841 |
| 36 | Au | 0.6548 | 0.9356 | 0.5159 |

It was repeated 3×2×1 times, which gives 216 atoms and a box 16.1 Å wide at its narrowest. The time step was 3 fs, set by the lightest atom.

### Heating until it flows

Three independent runs began at 100 K and were heated at 20 K/ps at zero pressure, with the cell free to change size and shape. The first run's table has every element. Each row is a mean over 2 ps. An element's order is the projection of its 20 strongest Bragg amplitudes on those of the crystal at rest, Re Σ F(hkl) F₀(hkl)* / Σ |F₀(hkl)|². Vibration lowers it gently, and melting takes it to 0. Its move is the mean squared shift, in Å², of its atoms' mean positions since two rows before. The order counts as lost from where its mean over the atoms stays under 0.25, which sliding layers or turning groups can bring about too. The box flows from where every element's move stays over 1.5 Å².

| T (K) | Enthalpy (meV/atom) | V (Å³/atom) | Br order | Sm order | Au order | Mean order | Br move | Sm move | Au move |
| --- | --- | --- | --- | --- | --- | --- | --- | --- | --- |
| 120 | 0.0 | 28.532 | 0.96 | 0.98 | 0.97 | 0.97 | 0.00 | 0.00 | 0.00 |
| 160 | 9.0 | 28.632 | 0.95 | 0.97 | 0.96 | 0.96 | 0.00 | 0.00 | 0.00 |
| 199 | 20.2 | 28.645 | 0.95 | 0.97 | 0.96 | 0.96 | 0.00 | 0.00 | 0.00 |
| 239 | 28.6 | 28.629 | 0.94 | 0.97 | 0.95 | 0.95 | 0.00 | 0.00 | 0.00 |
| 279 | 40.9 | 28.838 | 0.93 | 0.96 | 0.94 | 0.94 | 0.00 | 0.00 | 0.01 |
| 319 | 52.1 | 29.126 | 0.91 | 0.95 | 0.94 | 0.92 | 0.00 | 0.00 | 0.00 |
| 358 | 62.7 | 29.291 | 0.91 | 0.95 | 0.92 | 0.92 | 0.01 | 0.01 | 0.01 |
| 398 | 71.1 | 29.109 | 0.89 | 0.95 | 0.92 | 0.91 | 0.01 | 0.00 | 0.02 |
| 438 | 78.4 | 29.254 | 0.88 | 0.94 | 0.91 | 0.90 | 0.01 | 0.01 | 0.02 |
| 478 | 94.0 | 29.153 | 0.87 | 0.93 | 0.92 | 0.89 | 0.01 | 0.01 | 0.02 |
| 518 | 110.3 | 29.315 | 0.87 | 0.93 | 0.90 | 0.89 | 0.01 | 0.01 | 0.02 |
| 557 | 113.4 | 29.324 | 0.86 | 0.93 | 0.90 | 0.88 | 0.01 | 0.01 | 0.01 |
| 597 | 126.7 | 29.236 | 0.85 | 0.93 | 0.87 | 0.87 | 0.01 | 0.02 | 0.03 |
| 637 | 134.9 | 29.709 | 0.86 | 0.92 | 0.87 | 0.87 | 0.01 | 0.01 | 0.02 |
| 677 | 149.8 | 29.867 | 0.85 | 0.92 | 0.82 | 0.86 | 0.02 | 0.02 | 0.08 |
| 716 | 161.2 | 29.580 | 0.83 | 0.91 | 0.78 | 0.84 | 0.02 | 0.03 | 0.19 |
| 756 | 162.3 | 29.796 | 0.79 | 0.88 | 0.83 | 0.82 | 0.04 | 0.05 | 0.09 |
| 796 | 180.9 | 29.884 | 0.80 | 0.88 | 0.78 | 0.81 | 0.03 | 0.04 | 0.22 |
| 836 | 202.6 | 30.089 | 0.77 | 0.87 | 0.75 | 0.79 | 0.05 | 0.05 | 0.13 |
| 876 | 216.0 | 30.138 | 0.73 | 0.81 | 0.73 | 0.75 | 0.04 | 0.05 | 0.16 |
| 915 | 231.1 | 30.272 | 0.72 | 0.81 | 0.70 | 0.74 | 0.04 | 0.05 | 0.21 |
| 955 | 233.9 | 30.380 | 0.70 | 0.78 | 0.74 | 0.72 | 0.08 | 0.11 | 0.26 |
| 995 | 242.5 | 30.671 | 0.63 | 0.69 | 0.67 | 0.65 | 0.15 | 0.17 | 0.25 |
| 1035 | 267.0 | 31.033 | 0.59 | 0.63 | 0.66 | 0.61 | 0.13 | 0.22 | 0.40 |
| 1074 | 280.5 | 31.069 | 0.63 | 0.69 | 0.64 | 0.64 | 0.18 | 0.25 | 0.21 |
| 1114 | 305.7 | 31.931 | 0.56 | 0.65 | 0.58 | 0.58 | 0.28 | 0.59 | 0.61 |
| 1154 | 327.7 | 32.360 | 0.50 | 0.55 | 0.52 | 0.52 | 0.33 | 0.82 | 0.40 |
| 1194 | 323.8 | 31.676 | 0.49 | 0.51 | 0.49 | 0.49 | 0.37 | 0.75 | 0.99 |
| 1234 | 340.9 | 32.289 | 0.45 | 0.51 | 0.41 | 0.46 | 0.44 | 0.71 | 1.57 |
| 1273 | 364.2 | 32.447 | 0.41 | 0.44 | 0.42 | 0.42 | 0.51 | 0.71 | 2.51 |
| 1313 | 407.4 | 34.050 | 0.22 | 0.28 | 0.28 | 0.24 | 1.33 | 1.66 | 2.39 |
| 1353 | 450.8 | 35.722 | 0.09 | 0.19 | 0.19 | 0.13 | 3.75 | 4.17 | 3.83 |
| 1393 | 481.5 | 37.343 | 0.02 | 0.09 | 0.17 | 0.06 | 6.72 | 5.82 | 7.55 |
| 1433 | 472.0 | 36.775 | -0.01 | 0.06 | 0.09 | 0.02 | 8.89 | 5.27 | 11.24 |
| 1472 | 471.8 | 37.758 | -0.01 | 0.05 | 0.10 | 0.02 | 9.56 | 5.93 | 10.95 |
| 1512 | 495.4 | 37.709 | 0.00 | 0.07 | 0.14 | 0.04 | 8.42 | 5.98 | 10.39 |

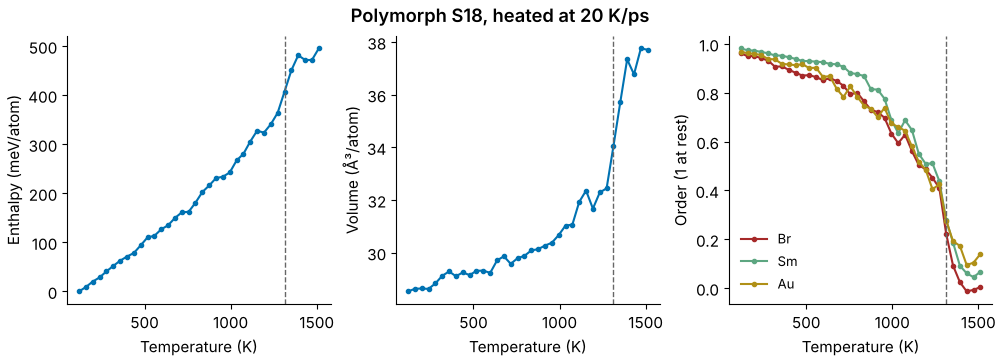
The enthalpy (from the first point), volume and each element's order as polymorph S18 is heated at 20 K/ps in the learned potential. The dashed line, at 1313 K, is where the order's mean over the atoms falls under 0.25 for good.

Heated at 20 K/ps, the crystal lost its order at about 1313 K, and all its atoms flowed from about 1353 K. A perfect crystal with no surface superheats at this rate, so it would melt below where it flowed.

Another run, with the order's mean over the atoms, and the least move among the elements:

| T (K) | Enthalpy (meV/atom) | V (Å³/atom) | Mean order | Move |
| --- | --- | --- | --- | --- |
| 120 | 0.0 | 28.544 | 0.98 | 0.00 |
| 160 | 10.6 | 28.626 | 0.97 | 0.00 |
| 199 | 21.5 | 28.730 | 0.97 | 0.00 |
| 239 | 32.8 | 28.821 | 0.96 | 0.00 |
| 279 | 44.2 | 28.802 | 0.95 | 0.00 |
| 319 | 52.3 | 28.591 | 0.94 | 0.00 |
| 358 | 61.2 | 28.860 | 0.92 | 0.01 |
| 398 | 74.5 | 29.051 | 0.91 | 0.01 |
| 438 | 88.4 | 29.188 | 0.88 | 0.01 |
| 478 | 94.6 | 29.213 | 0.90 | 0.01 |
| 518 | 104.6 | 29.310 | 0.88 | 0.01 |
| 557 | 121.1 | 29.386 | 0.88 | 0.01 |
| 597 | 131.9 | 29.404 | 0.85 | 0.01 |
| 637 | 143.3 | 29.691 | 0.85 | 0.01 |
| 677 | 153.6 | 29.533 | 0.84 | 0.01 |
| 716 | 163.4 | 29.447 | 0.85 | 0.02 |
| 756 | 170.6 | 29.886 | 0.84 | 0.01 |
| 796 | 186.8 | 29.832 | 0.81 | 0.03 |
| 836 | 200.1 | 30.275 | 0.81 | 0.02 |
| 876 | 207.3 | 30.230 | 0.78 | 0.02 |
| 915 | 231.2 | 30.702 | 0.72 | 0.08 |
| 955 | 233.2 | 30.723 | 0.77 | 0.03 |
| 995 | 264.9 | 30.916 | 0.68 | 0.14 |
| 1035 | 266.4 | 31.193 | 0.71 | 0.07 |
| 1074 | 284.3 | 31.544 | 0.66 | 0.13 |
| 1114 | 283.4 | 30.919 | 0.63 | 0.22 |
| 1154 | 296.5 | 31.122 | 0.62 | 0.15 |
| 1194 | 333.7 | 31.598 | 0.57 | 0.25 |
| 1234 | 363.5 | 32.386 | 0.47 | 0.63 |
| 1273 | 394.4 | 32.995 | 0.32 | 1.46 |
| 1313 | 403.8 | 34.208 | 0.14 | 2.75 |
| 1353 | 437.0 | 35.803 | 0.06 | 4.82 |
| 1393 | 464.3 | 36.302 | 0.04 | 5.02 |
| 1433 | 455.9 | 35.858 | 0.02 | 5.82 |
| 1472 | 475.3 | 37.229 | 0.01 | 8.55 |

Another run, with the order's mean over the atoms, and the least move among the elements:

| T (K) | Enthalpy (meV/atom) | V (Å³/atom) | Mean order | Move |
| --- | --- | --- | --- | --- |
| 120 | 0.0 | 28.589 | 0.97 | 0.00 |
| 160 | 9.9 | 28.586 | 0.96 | 0.00 |
| 199 | 19.0 | 28.552 | 0.96 | 0.00 |
| 239 | 30.3 | 28.705 | 0.95 | 0.00 |
| 279 | 42.1 | 28.898 | 0.95 | 0.01 |
| 319 | 50.6 | 28.966 | 0.94 | 0.01 |
| 358 | 58.5 | 29.035 | 0.94 | 0.01 |
| 398 | 75.6 | 29.044 | 0.92 | 0.01 |
| 438 | 82.1 | 28.842 | 0.91 | 0.01 |
| 478 | 91.7 | 28.854 | 0.90 | 0.01 |
| 518 | 103.0 | 29.167 | 0.89 | 0.01 |
| 557 | 120.9 | 29.407 | 0.87 | 0.02 |
| 597 | 133.5 | 29.655 | 0.85 | 0.01 |
| 637 | 142.1 | 29.359 | 0.84 | 0.01 |
| 677 | 152.2 | 29.501 | 0.85 | 0.01 |
| 716 | 166.2 | 29.784 | 0.84 | 0.03 |
| 756 | 170.9 | 29.925 | 0.83 | 0.03 |
| 796 | 181.9 | 30.200 | 0.82 | 0.02 |
| 836 | 198.8 | 30.139 | 0.80 | 0.03 |
| 876 | 203.8 | 29.627 | 0.77 | 0.03 |
| 915 | 215.0 | 29.980 | 0.74 | 0.07 |
| 955 | 224.2 | 30.033 | 0.79 | 0.05 |
| 995 | 229.5 | 29.834 | 0.74 | 0.08 |
| 1035 | 255.0 | 30.114 | 0.67 | 0.09 |
| 1074 | 271.5 | 30.533 | 0.69 | 0.09 |
| 1114 | 283.6 | 30.830 | 0.66 | 0.12 |
| 1154 | 302.3 | 31.337 | 0.62 | 0.15 |
| 1194 | 321.1 | 31.551 | 0.54 | 0.26 |
| 1234 | 333.2 | 32.155 | 0.55 | 0.16 |
| 1273 | 349.7 | 32.344 | 0.50 | 0.35 |
| 1313 | 384.5 | 32.939 | 0.44 | 0.51 |
| 1353 | 389.0 | 33.036 | 0.38 | 0.79 |
| 1393 | 419.0 | 33.578 | 0.35 | 1.01 |
| 1433 | 435.4 | 34.777 | 0.20 | 2.59 |
| 1472 | 468.9 | 35.125 | 0.07 | 4.11 |
| 1512 | 493.0 | 35.969 | 0.03 | 6.42 |
| 1552 | 501.9 | 37.392 | 0.02 | 9.03 |
| 1592 | 532.8 | 37.615 | 0.01 | 9.10 |
| 1631 | 505.7 | 36.567 | 0.01 | 10.88 |

Read in the same way, the runs give:

| Run | Order lost (K) | Flows (K) |
| --- | --- | --- |
| 1 | 1313 | 1353 |
| 2 | 1313 | 1313 |
| 3 | 1433 | 1433 |

Over 3 independent heating runs the order was lost at 1353 ± 40 K. That error is the runs' scatter, and leaves out the potential's own. It is the standard error of the mean, or half the step between rows if that is larger.

### The crystal beside its own melt

A second copy of the box was melted, and cooled to 960 K. That melt and the crystal were each followed there for 8 ps at zero pressure. The enthalpy is from the crystal at rest. Errors are from five blocks, and are doubled, since blocks so short are correlated.

|  | Enthalpy (meV/atom) | V (Å³/atom) |
| --- | --- | --- |
| Crystal | 269.2 ± 7.9 | 30.421 ± 0.199 |
| Melt | 326.0 ± 6.1 | 34.462 ± 0.192 |

So the heat of melting at that temperature is 326.0 − 269.2 = 57 ± 10 meV per atom, and the volume changes by 34.462/30.421 − 1 = 13%. A melt that is thick at that temperature may not have had time to settle, which those errors leave out.

A surface takes away the barrier to melting, so such a melt was stacked on a slab of the crystal 45.4 Å thick, cut across the a axis where that leaves the least dipole. That gave 648 atoms, 72.6 Å long, with two interfaces of 289 Å². Copies settled for 4 ps at each temperature and then ran for 40 ps at zero pressure. Melting takes up heat and freezing gives it out, so the enthalpy shows which side grows. The table has it in meV per atom, from the mean of each run's first three values.

| Time (ps) | 760 K | 850 K | 950 K | 1040 K | 1140 K | 1230 K |
| --- | --- | --- | --- | --- | --- | --- |
| 1 | -4.6 | 5.9 | -4.9 | 2.8 | -8.1 | -3.4 |
| 3 | 1.2 | -9.0 | 6.2 | -6.9 | 4.3 | -0.7 |
| 5 | 3.4 | 3.1 | -1.3 | 4.2 | 3.8 | 4.2 |
| 7 | 4.4 | -3.4 | 5.7 | 1.2 | 21.8 | 10.3 |
| 9 | 3.3 | 3.2 | 2.3 | -0.6 | 19.0 | 15.9 |
| 11 | -1.7 | -6.6 | 1.6 | 6.4 | 16.8 | 10.8 |
| 13 | 0.7 | -5.8 | 2.6 | -0.5 | 10.4 | 12.5 |
| 15 | -4.1 | -10.8 | 0.1 | 1.3 | 6.2 | 15.6 |
| 17 | 0.1 | -5.5 | -1.8 | 0.1 | 11.7 | 13.6 |
| 19 | 1.2 | -9.9 | 6.0 | 4.6 | 11.4 | 8.0 |
| 21 | -1.3 | -10.6 | 2.4 | 5.8 | 10.4 | 17.7 |
| 23 | -1.2 | -8.1 | -4.1 | 7.5 | 8.8 | 8.5 |
| 25 | 3.9 | -11.6 | -4.7 | 4.5 | 3.9 | 5.8 |
| 27 | -3.1 | -13.9 | 2.7 | -0.1 | 0.8 | 8.6 |
| 29 | 2.2 | -9.9 | -0.8 | 11.6 | -7.2 | 1.9 |
| 31 | -1.8 | -15.4 | 3.3 | 14.7 | -8.0 | 6.2 |
| 33 | 3.4 | -13.9 | 8.0 | 11.4 | 2.8 | 1.6 |
| 35 | 2.1 | -15.3 | 0.1 | 22.0 | -1.4 | -2.3 |
| 37 | -0.2 | -9.5 | 5.9 | 10.9 | 7.1 | -9.4 |
| 39 | 4.8 | -10.8 | -1.0 | 13.9 | -4.2 | -1.8 |

The mean of the last three values, over the heat of melting of 57 meV per atom, is the run's rise, which is about the share of the box that melted between those times. It misses what melted sooner, so it can be small in a hot run whose slab has gone. Its error is from the scatter between successive values, taken 1.6 times since they are correlated. The table also gives the share of each element's atoms in the slab that ended within 1.5 Å of where they began, and the share of the melt's atoms within 0.7 Å of the crystal's lattice, carried on beyond its faces, at the start and at the end. A run melts if its rise is over 6% and over twice its error. If instead no element kept 30% of its places, its slab counts as gone, by melting while it settled, provided that a colder run melted. Otherwise it has only left its places, as sliding would do too. It grows if half the melt ends on the lattice, or if the enthalpy fell by 6% and the share on the lattice rose by 10 points, since a cold melt also gives out heat by relaxing.

| T (K) | Rise (%) | Br kept (%) | Sm kept (%) | Au kept (%) | Melt on the lattice (%) | Verdict |
| --- | --- | --- | --- | --- | --- | --- |
| 760 | 4 ± 6 | 84 | 81 | 76 | 3 to 2 | steady |
| 850 | -21 ± 10 | 73 | 70 | 54 | 2 to 2 | steady |
| 950 | 3 ± 9 | 40 | 40 | 19 | 2 to 0 | steady |
| 1040 | 27 ± 10 | 17 | 17 | 8 | 1 to 1 | melts |
| 1140 | 1 ± 12 | 3 | 1 | 0 | 4 to 1 | slab gone |
| 1230 | -8 ± 9 | 0 | 2 | 1 | 2 to 2 | slab gone |

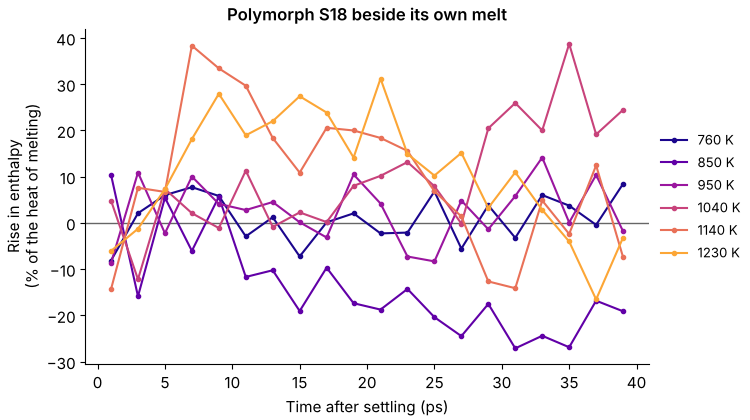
The enthalpy of a box of polymorph S18 and its melt against time, at 6 temperatures, from each run's start and as a share of the heat of melting. A rising line is melting, and a falling one is growth or a relaxing melt. A level line is a slab that neither melts nor grows, or one that has already gone. At 1140 and 1230 K the slab had gone, but any rise from the run's start to its end is too small or too uncertain to show by itself that it melted.

Beside its own melt it melted from 1040 K, and at 950 K did not clearly melt in 40 ps. It was never seen to grow, so the melting point may be well below 1040 K, and below runs in which the slab stood. A complex crystal grows far more slowly than it melts, and a slab this thin can melt a little below the bulk. This is melting to a liquid of the same composition, and a real sample may first split into other compounds, which takes longer than any of these runs.

### Runs at fixed temperatures

Independent runs began from the crystal at rest. Each settled for 10 ps and was measured for 20 ps at zero pressure, and then ran for 20 ps in its mean cell with a weak thermostat, so that the vibrations are undisturbed. The temperatures were chosen from the runs above. The enthalpy is measured from the crystal at rest, and errors are from five blocks.

| T set (K) | T found (K) | Enthalpy (meV/atom) | V (Å³/atom) | a (Å) | b (Å) | c (Å) | α (°) | β (°) | γ (°) |
| --- | --- | --- | --- | --- | --- | --- | --- | --- | --- |
| 300 | 298 | 78.7 ± 0.5 | 28.944 ± 0.059 | 7.522 ± 0.012 | 8.073 ± 0.003 | 17.234 ± 0.016 | 90.68 ± 0.09 | 94.84 ± 0.28 | 91.87 ± 0.15 |
| 450 | 450 | 119.9 ± 1.2 | 29.299 ± 0.026 | 7.577 ± 0.007 | 8.098 ± 0.007 | 17.257 ± 0.032 | 90.55 ± 0.18 | 94.65 ± 0.28 | 91.37 ± 0.09 |
| 625 | 632 | 171.9 ± 1.0 | 29.697 ± 0.072 | 7.609 ± 0.014 | 8.102 ± 0.008 | 17.442 ± 0.023 | 90.66 ± 0.18 | 96.01 ± 0.15 | 90.66 ± 0.20 |
| 800 | 797 | 221.4 ± 3.6 | 30.191 ± 0.111 | 7.634 ± 0.033 | 8.119 ± 0.017 | 17.654 ± 0.047 | 90.66 ± 0.20 | 96.42 ± 0.22 | 90.37 ± 0.19 |
| 950 | 926 | 262.8 ± 3.4 | 30.749 ± 0.074 | 7.621 ± 0.012 | 8.165 ± 0.014 | 17.892 ± 0.048 | 90.60 ± 0.21 | 95.55 ± 0.32 | 92.05 ± 0.37 |

A run that is still changing shows a drift. These are successive tenths of each measured stretch, as the enthalpy in meV per atom and V in Å³ per atom.

| Tenth | 300 K | 450 K | 625 K | 800 K | 950 K |
| --- | --- | --- | --- | --- | --- |
| 1 | 79.2, 28.754 | 116.6, 29.300 | 166.6, 29.452 | 238.4, 30.731 | 281.0, 30.625 |
| 2 | 77.5, 28.762 | 120.7, 29.384 | 170.6, 29.738 | 221.5, 30.385 | 258.5, 30.886 |
| 3 | 78.6, 28.885 | 117.5, 29.142 | 167.2, 29.845 | 221.0, 30.253 | 264.2, 30.955 |
| 4 | 76.7, 28.901 | 125.1, 29.285 | 177.9, 29.739 | 230.9, 30.344 | 240.6, 30.409 |
| 5 | 81.0, 28.884 | 126.3, 29.351 | 176.7, 29.818 | 228.2, 30.108 | 266.7, 30.536 |
| 6 | 77.0, 28.965 | 121.5, 29.339 | 167.2, 29.774 | 222.4, 29.715 | 266.7, 30.579 |
| 7 | 77.6, 29.029 | 118.7, 29.265 | 169.5, 29.960 | 211.7, 30.272 | 273.8, 30.908 |
| 8 | 78.6, 29.121 | 118.0, 29.394 | 173.9, 29.712 | 213.8, 30.002 | 261.9, 31.112 |
| 9 | 80.0, 29.205 | 116.3, 29.140 | 178.0, 29.465 | 208.7, 29.932 | 250.2, 30.669 |
| 10 | 81.1, 28.931 | 118.3, 29.392 | 171.6, 29.462 | 217.3, 30.169 | 264.1, 30.812 |

Straight lines were put through the runs at 300, 450, 625 and 800 K. They take the two coldest runs, and further ones for as long as the framework stands, no element diffuses and the relaxed frame stays within 3 meV per atom of the coldest's (below). A line's slope is Σ (T − T̄) y / Σ (T − T̄)², where T is the temperature found and Σ (T − T̄)² = 141105 K². With y = ln V, the volume's expansion is 11.767/141105 = 83 ± 8 × 10⁻⁶/K. The same for a, b and c gives 29 ± 8, 10 ± 4 and 50 ± 10 × 10⁻⁶/K. With y the enthalpy in meV, the heat capacity is 40351/141105 = 0.2860 meV/K per atom, or 3.32 ± 0.08 k. The errors are from the blocks' errors, or from the points' scatter about the line where that is larger. These are means over that range with classical nuclei, and a classical harmonic crystal has exactly 3 k.

### Whether it survives

The last frame of each run was relaxed at 0 K, cell and all. A crystal that only vibrated returns to its starting energy, one that gathered defects ends above it, and an end below it is a lower structure or distortion that this box can hold. The framework counts as standing if the order's mean over the atoms is over 0.2 and some element's is over 0.3.

| T (K) | Br order | Sm order | Au order | Mean order | Relaxed energy (meV/atom) | Relaxed V (Å³/atom) | Atoms off their sites |
| --- | --- | --- | --- | --- | --- | --- | --- |
| 300 | 0.92 | 0.96 | 0.94 | 0.93 | 0.0 | 28.317 | 0 |
| 450 | 0.90 | 0.94 | 0.91 | 0.91 | 0.0 | 28.321 | 0 |
| 625 | 0.83 | 0.90 | 0.85 | 0.85 | 0.1 | 28.333 | 0 |
| 800 | 0.78 | 0.86 | 0.80 | 0.80 | 0.1 | 28.334 | 0 |
| 950 | 0.67 | 0.74 | 0.48 | 0.65 | 3.4 | 28.528 | 4 Br, 1 Sm, 14 Au |

The framework stood for 50 ps at 300, 450, 625, 800 and 950 K. Relaxed at 0 K, the last frame from 300, 450, 625 and 800 K returned to the starting structure. That from 950 K ended 3.4 meV per atom above the starting structure, with 19 atoms more than 0.7 Å from any starting site of their element. Most Au atoms were at some time over 1 Å from their first site at 950 K, though no D was resolved. Wide swings, groups that turn or tilt, and a few hops can each do that. No element's own diffusion was resolved while the framework stood.

### Thermal motion

The atoms' paths were followed over the last 40 ps of each run.

The mean squared displacement of Br, in Å²:

| Time (ps) | 300 K | 450 K | 625 K | 800 K | 950 K |
| --- | --- | --- | --- | --- | --- |
| 0.05 | 0.022 | 0.033 | 0.047 | 0.059 | 0.069 |
| 0.10 | 0.065 | 0.098 | 0.140 | 0.178 | 0.211 |
| 0.15 | 0.096 | 0.146 | 0.212 | 0.273 | 0.329 |
| 0.26 | 0.114 | 0.173 | 0.259 | 0.347 | 0.432 |
| 0.46 | 0.138 | 0.207 | 0.315 | 0.427 | 0.543 |
| 0.77 | 0.137 | 0.199 | 0.313 | 0.442 | 0.569 |
| 1.33 | 0.134 | 0.192 | 0.311 | 0.426 | 0.557 |
| 2.29 | 0.118 | 0.180 | 0.275 | 0.395 | 0.548 |
| 3.98 | 0.127 | 0.190 | 0.305 | 0.417 | 0.561 |
| 6.02 | 0.118 | 0.180 | 0.292 | 0.403 | 0.561 |
| 8.01 | 0.115 | 0.178 | 0.285 | 0.405 | 0.555 |
| 10.00 | 0.129 | 0.193 | 0.300 | 0.404 | 0.555 |
| 11.98 | 0.125 | 0.182 | 0.275 | 0.427 | 0.553 |
| 13.97 | 0.120 | 0.177 | 0.280 | 0.401 | 0.538 |
| 16.01 | 0.122 | 0.182 | 0.286 | 0.393 | 0.574 |

The mean squared displacement of Sm, in Å²:

| Time (ps) | 300 K | 450 K | 625 K | 800 K | 950 K |
| --- | --- | --- | --- | --- | --- |
| 0.05 | 0.012 | 0.018 | 0.025 | 0.032 | 0.038 |
| 0.10 | 0.037 | 0.056 | 0.080 | 0.102 | 0.121 |
| 0.15 | 0.061 | 0.091 | 0.133 | 0.171 | 0.205 |
| 0.26 | 0.099 | 0.147 | 0.218 | 0.289 | 0.354 |
| 0.46 | 0.129 | 0.194 | 0.303 | 0.421 | 0.544 |
| 0.77 | 0.123 | 0.175 | 0.278 | 0.415 | 0.558 |
| 1.33 | 0.123 | 0.172 | 0.283 | 0.406 | 0.549 |
| 2.29 | 0.106 | 0.156 | 0.249 | 0.370 | 0.534 |
| 3.98 | 0.115 | 0.167 | 0.276 | 0.394 | 0.546 |
| 6.02 | 0.105 | 0.159 | 0.268 | 0.380 | 0.545 |
| 8.01 | 0.102 | 0.155 | 0.246 | 0.387 | 0.550 |
| 10.00 | 0.115 | 0.172 | 0.263 | 0.381 | 0.543 |
| 11.98 | 0.109 | 0.159 | 0.246 | 0.400 | 0.548 |
| 13.97 | 0.111 | 0.155 | 0.257 | 0.373 | 0.529 |
| 16.01 | 0.110 | 0.165 | 0.260 | 0.354 | 0.564 |

The mean squared displacement of Au, in Å²:

| Time (ps) | 300 K | 450 K | 625 K | 800 K | 950 K |
| --- | --- | --- | --- | --- | --- |
| 0.05 | 0.009 | 0.014 | 0.020 | 0.025 | 0.031 |
| 0.10 | 0.031 | 0.045 | 0.066 | 0.084 | 0.102 |
| 0.15 | 0.056 | 0.081 | 0.119 | 0.155 | 0.187 |
| 0.26 | 0.103 | 0.151 | 0.226 | 0.297 | 0.361 |
| 0.46 | 0.160 | 0.243 | 0.373 | 0.505 | 0.637 |
| 0.77 | 0.197 | 0.303 | 0.474 | 0.683 | 0.889 |
| 1.33 | 0.130 | 0.198 | 0.379 | 0.633 | 0.944 |
| 2.29 | 0.148 | 0.240 | 0.371 | 0.672 | 1.122 |
| 3.98 | 0.152 | 0.230 | 0.382 | 0.751 | 1.447 |
| 6.02 | 0.133 | 0.214 | 0.385 | 0.831 | 1.720 |
| 8.01 | 0.126 | 0.225 | 0.384 | 0.912 | 2.002 |
| 10.00 | 0.138 | 0.225 | 0.362 | 0.986 | 2.280 |
| 11.98 | 0.137 | 0.231 | 0.352 | 1.078 | 2.653 |
| 13.97 | 0.127 | 0.212 | 0.361 | 1.110 | 2.901 |
| 16.01 | 0.139 | 0.214 | 0.401 | 1.215 | 3.220 |

U is the variance of an atom's position along one direction, for the atoms that kept to one site, with their mean position over each picosecond within 1 Å of it, and B = 8π²U is the thermal factor that diffraction would measure. Their errors are from the scatter among copies of one site, and from how far the run was off its temperature, and are doubled, since the copies don't move independently. The counts and the furthest move compare an atom's mean position in the last picosecond with that in the first, so they leave out vibration and fast turning. D is a sixth of the slope of the mean squared displacement, between a tenth and four tenths of the run. It is resolved if it's over three times its error, from resampling the atoms, and ten atoms went beyond 2 Å, or if it's over twice its error and five went beyond 6 Å. The element then diffuses if two went beyond 6 Å, and otherwise D is an upper limit. Short of that, it changes place if any atom went beyond 2 Å, and strays if over a quarter of its atoms didn't keep to one site. Otherwise it vibrates, off its site if half its atoms ended over 0.5 Å from any.

| T (K) | Element | Atoms | Kept one site | Median from a site (Å) | U (Å²) | B (Å²) | Over 2 Å | Over 6 Å | Furthest (Å) | D (cm²/s) | Verdict |
| --- | --- | --- | --- | --- | --- | --- | --- | --- | --- | --- | --- |
| 300 | Br | 132 | 132 | 0.12 | 0.0207 ± 0.0004 | 1.64 ± 0.03 | 0 | 0 | 0.3 | not resolved | vibrates |
| 300 | Sm | 48 | 48 | 0.12 | 0.0186 ± 0.0005 | 1.47 ± 0.04 | 0 | 0 | 0.2 | not resolved | vibrates |
| 300 | Au | 36 | 36 | 0.11 | 0.0232 ± 0.0011 | 1.83 ± 0.09 | 0 | 0 | 0.4 | not resolved | vibrates |
| 450 | Br | 132 | 132 | 0.08 | 0.0305 ± 0.0005 | 2.41 ± 0.04 | 0 | 0 | 0.3 | not resolved | vibrates |
| 450 | Sm | 48 | 48 | 0.08 | 0.0269 ± 0.0006 | 2.13 ± 0.05 | 0 | 0 | 0.3 | not resolved | vibrates |
| 450 | Au | 36 | 36 | 0.09 | 0.0361 ± 0.0020 | 2.85 ± 0.16 | 0 | 0 | 0.5 | not resolved | vibrates |
| 625 | Br | 132 | 132 | 0.14 | 0.0480 ± 0.0011 | 3.79 ± 0.09 | 0 | 0 | 0.4 | not resolved | vibrates |
| 625 | Sm | 48 | 48 | 0.13 | 0.0431 ± 0.0014 | 3.40 ± 0.11 | 0 | 0 | 0.3 | not resolved | vibrates |
| 625 | Au | 36 | 33 | 0.16 | 0.0593 ± 0.0029 | 4.68 ± 0.23 | 0 | 0 | 0.5 | not resolved | vibrates |
| 800 | Br | 132 | 132 | 0.16 | 0.0675 ± 0.0009 | 5.33 ± 0.07 | 0 | 0 | 0.7 | not resolved | vibrates |
| 800 | Sm | 48 | 48 | 0.16 | 0.0633 ± 0.0016 | 5.00 ± 0.13 | 0 | 0 | 0.5 | not resolved | vibrates |
| 800 | Au | 36 | 21 | 0.18 | 0.0777 ± 0.0035 | 6.13 ± 0.27 | 9 | 0 | 3.2 | not resolved | changes place |
| 950 | Br | 132 | 120 | 0.28 | 0.0912 ± 0.0048 | 7.20 ± 0.38 | 0 | 0 | 1.8 | not resolved | vibrates |
| 950 | Sm | 48 | 39 | 0.27 | 0.0876 ± 0.0050 | 6.92 ± 0.39 | 0 | 0 | 1.6 | not resolved | vibrates |
| 950 | Au | 36 | 11 | 0.53 | 0.0901 ± 0.0071 | 7.11 ± 0.56 | 14 | 0 | 6.0 | not resolved | changes place |

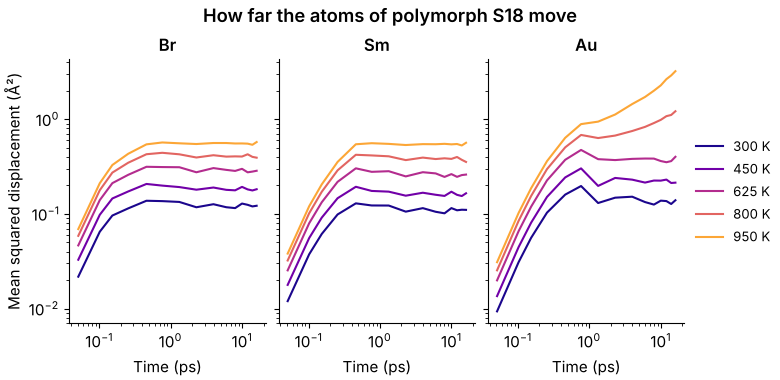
Each element's mean squared displacement against time in polymorph S18, with no defects put in. A level line is bounded motion, such as vibration or a group's turning, and one that keeps rising is hopping, diffusion or the sliding of layers or chains.

### Radial distributions

g(r) is the density of one element's atoms at a distance r from another's, over their mean density. It was gathered in the mean cell in steps of 0.05 Å, and is printed in steps of 0.1 Å from the first that isn't empty.

At 300 K:

| r (Å) | Br–Br | Br–Sm | Br–Au | Sm–Sm | Sm–Au | Au–Au |
| --- | --- | --- | --- | --- | --- | --- |
| 2.35 | 0 | 0 | 0.13 | 0 | 0 | 0 |
| 2.45 | 0 | 0 | 1.30 | 0 | 0 | 0.93 |
| 2.55 | 0 | 0 | 1.33 | 0 | 0 | 10.21 |
| 2.65 | 0 | 0.06 | 0.76 | 0 | 0 | 18.54 |
| 2.75 | 0 | 1.48 | 0.28 | 0 | 0 | 14.65 |
| 2.85 | 0 | 6.41 | 0.24 | 0 | 0.07 | 11.57 |
| 2.95 | 0 | 8.75 | 0.40 | 0 | 0.73 | 6.44 |
| 3.05 | 0.01 | 6.03 | 0.48 | 0 | 2.26 | 3.75 |
| 3.15 | 0.05 | 3.03 | 0.69 | 0 | 3.69 | 2.73 |
| 3.25 | 0.31 | 1.42 | 0.77 | 0 | 4.54 | 1.37 |
| 3.35 | 0.96 | 0.76 | 0.94 | 0 | 3.61 | 0.81 |
| 3.45 | 2.05 | 0.45 | 1.11 | 0 | 2.37 | 0.22 |
| 3.55 | 3.24 | 0.37 | 1.27 | 0 | 1.58 | 0.11 |
| 3.65 | 3.82 | 0.25 | 1.26 | 0 | 0.99 | 0.01 |
| 3.75 | 3.86 | 0.23 | 1.13 | 0.08 | 0.58 | 0.01 |
| 3.85 | 3.21 | 0.21 | 1.02 | 0.69 | 0.47 | 0 |
| 3.95 | 2.39 | 0.11 | 0.84 | 2.74 | 0.41 | 0.02 |
| 4.05 | 1.81 | 0.08 | 0.73 | 4.82 | 0.37 | 0.10 |
| 4.15 | 1.20 | 0.03 | 0.69 | 3.08 | 0.53 | 0.33 |
| 4.25 | 0.87 | 0.02 | 0.63 | 1.02 | 0.73 | 0.75 |
| 4.35 | 0.57 | 0.01 | 0.74 | 0.14 | 1.02 | 1.13 |
| 4.45 | 0.46 | 0.03 | 0.74 | 0.01 | 1.04 | 1.15 |
| 4.55 | 0.29 | 0.07 | 0.82 | 0.03 | 0.93 | 1.00 |
| 4.65 | 0.22 | 0.18 | 0.96 | 0.13 | 0.76 | 0.64 |
| 4.75 | 0.20 | 0.31 | 1.03 | 0.48 | 0.74 | 0.58 |
| 4.85 | 0.24 | 0.57 | 1.19 | 1.50 | 0.60 | 1.20 |
| 4.95 | 0.30 | 0.97 | 1.05 | 2.24 | 0.58 | 2.24 |
| 5.05 | 0.38 | 1.28 | 0.84 | 2.67 | 0.70 | 2.97 |
| 5.15 | 0.53 | 1.52 | 0.87 | 2.31 | 0.98 | 3.77 |
| 5.25 | 0.73 | 1.54 | 1.00 | 1.82 | 1.11 | 2.99 |
| 5.35 | 1.00 | 1.37 | 1.21 | 1.29 | 1.18 | 2.08 |
| 5.45 | 1.27 | 1.13 | 1.45 | 0.86 | 1.21 | 1.33 |
| 5.55 | 1.45 | 0.88 | 1.54 | 0.50 | 1.22 | 0.89 |
| 5.65 | 1.37 | 0.62 | 1.38 | 0.38 | 0.98 | 0.70 |
| 5.75 | 1.12 | 0.58 | 1.28 | 0.35 | 0.79 | 0.63 |
| 5.85 | 0.89 | 0.62 | 1.17 | 0.34 | 0.87 | 0.67 |
| 5.95 | 0.70 | 0.80 | 1.02 | 0.29 | 0.96 | 0.52 |

At 450 K:

| r (Å) | Br–Br | Br–Sm | Br–Au | Sm–Sm | Sm–Au | Au–Au |
| --- | --- | --- | --- | --- | --- | --- |
| 2.35 | 0 | 0 | 0.22 | 0 | 0 | 0.03 |
| 2.45 | 0 | 0 | 1.22 | 0 | 0 | 1.40 |
| 2.55 | 0 | 0 | 1.24 | 0 | 0 | 10.33 |
| 2.65 | 0 | 0.19 | 0.76 | 0 | 0 | 17.66 |
| 2.75 | 0 | 2.18 | 0.42 | 0 | 0.03 | 16.14 |
| 2.85 | 0 | 6.14 | 0.31 | 0 | 0.23 | 9.59 |
| 2.95 | 0 | 7.72 | 0.39 | 0 | 1.03 | 6.21 |
| 3.05 | 0.01 | 5.78 | 0.49 | 0 | 2.30 | 4.17 |
| 3.15 | 0.08 | 3.22 | 0.70 | 0 | 3.39 | 2.43 |
| 3.25 | 0.36 | 1.74 | 0.75 | 0 | 3.62 | 1.58 |
| 3.35 | 1.16 | 0.94 | 0.96 | 0 | 3.35 | 1.12 |
| 3.45 | 2.04 | 0.57 | 1.04 | 0 | 2.52 | 0.55 |
| 3.55 | 2.99 | 0.40 | 1.16 | 0 | 1.75 | 0.32 |
| 3.65 | 3.58 | 0.30 | 1.20 | 0.01 | 1.03 | 0.13 |
| 3.75 | 3.54 | 0.21 | 1.09 | 0.08 | 0.78 | 0.08 |
| 3.85 | 3.13 | 0.18 | 1.02 | 0.84 | 0.61 | 0.02 |
| 3.95 | 2.46 | 0.13 | 0.97 | 2.57 | 0.52 | 0.05 |
| 4.05 | 1.84 | 0.11 | 0.81 | 4.06 | 0.54 | 0.12 |
| 4.15 | 1.33 | 0.07 | 0.76 | 3.12 | 0.55 | 0.38 |
| 4.25 | 0.97 | 0.03 | 0.72 | 1.45 | 0.78 | 0.61 |
| 4.35 | 0.71 | 0.03 | 0.70 | 0.42 | 0.89 | 0.85 |
| 4.45 | 0.47 | 0.05 | 0.75 | 0.07 | 0.97 | 1.11 |
| 4.55 | 0.36 | 0.10 | 0.79 | 0.07 | 0.83 | 0.94 |
| 4.65 | 0.29 | 0.18 | 0.87 | 0.21 | 0.83 | 0.79 |
| 4.75 | 0.24 | 0.38 | 0.94 | 0.69 | 0.70 | 0.90 |
| 4.85 | 0.25 | 0.58 | 1.13 | 1.30 | 0.66 | 1.30 |
| 4.95 | 0.32 | 0.86 | 1.03 | 2.12 | 0.64 | 2.13 |
| 5.05 | 0.39 | 1.16 | 1.00 | 2.32 | 0.75 | 2.89 |
| 5.15 | 0.52 | 1.39 | 0.98 | 2.17 | 0.93 | 3.19 |
| 5.25 | 0.75 | 1.43 | 1.06 | 1.95 | 1.03 | 2.89 |
| 5.35 | 0.94 | 1.30 | 1.23 | 1.27 | 0.99 | 2.19 |
| 5.45 | 1.17 | 1.18 | 1.35 | 0.97 | 1.17 | 1.45 |
| 5.55 | 1.38 | 0.91 | 1.43 | 0.66 | 1.08 | 1.01 |
| 5.65 | 1.33 | 0.73 | 1.36 | 0.46 | 1.08 | 0.69 |
| 5.75 | 1.14 | 0.60 | 1.28 | 0.32 | 1.02 | 0.63 |
| 5.85 | 0.95 | 0.64 | 1.20 | 0.33 | 0.95 | 0.61 |
| 5.95 | 0.80 | 0.81 | 1.07 | 0.32 | 0.97 | 0.61 |

At 625 K:

| r (Å) | Br–Br | Br–Sm | Br–Au | Sm–Sm | Sm–Au | Au–Au |
| --- | --- | --- | --- | --- | --- | --- |
| 2.25 | 0 | 0 | 0.02 | 0 | 0 | 0 |
| 2.35 | 0 | 0 | 0.28 | 0 | 0 | 0.06 |
| 2.45 | 0 | 0 | 1.02 | 0 | 0 | 2.06 |
| 2.55 | 0 | 0.02 | 1.25 | 0 | 0 | 11.16 |
| 2.65 | 0 | 0.45 | 0.79 | 0 | 0.01 | 16.74 |
| 2.75 | 0 | 2.86 | 0.58 | 0 | 0.06 | 14.38 |
| 2.85 | 0 | 6.07 | 0.35 | 0 | 0.50 | 9.75 |
| 2.95 | 0.01 | 6.68 | 0.44 | 0 | 1.36 | 6.22 |
| 3.05 | 0.03 | 5.11 | 0.49 | 0 | 2.35 | 3.78 |
| 3.15 | 0.11 | 3.18 | 0.67 | 0 | 2.92 | 2.49 |
| 3.25 | 0.50 | 1.90 | 0.78 | 0 | 3.22 | 1.78 |
| 3.35 | 1.17 | 1.10 | 0.95 | 0 | 2.83 | 1.39 |
| 3.45 | 1.96 | 0.69 | 1.04 | 0 | 2.33 | 0.85 |
| 3.55 | 2.67 | 0.48 | 1.06 | 0 | 2.04 | 0.56 |
| 3.65 | 3.20 | 0.36 | 1.04 | 0.03 | 1.30 | 0.30 |
| 3.75 | 3.29 | 0.27 | 1.06 | 0.22 | 0.89 | 0.18 |
| 3.85 | 3.03 | 0.24 | 0.96 | 1.14 | 0.75 | 0.22 |
| 3.95 | 2.64 | 0.19 | 0.93 | 2.41 | 0.60 | 0.19 |
| 4.05 | 2.01 | 0.15 | 0.93 | 3.43 | 0.64 | 0.30 |
| 4.15 | 1.51 | 0.13 | 0.85 | 2.94 | 0.68 | 0.41 |
| 4.25 | 1.15 | 0.10 | 0.78 | 1.65 | 0.75 | 0.49 |
| 4.35 | 0.81 | 0.09 | 0.74 | 0.70 | 0.87 | 0.74 |
| 4.45 | 0.58 | 0.10 | 0.78 | 0.22 | 0.85 | 1.01 |
| 4.55 | 0.44 | 0.14 | 0.82 | 0.15 | 0.73 | 0.81 |
| 4.65 | 0.34 | 0.24 | 0.91 | 0.37 | 0.91 | 0.85 |
| 4.75 | 0.25 | 0.39 | 0.90 | 0.60 | 0.71 | 1.19 |
| 4.85 | 0.28 | 0.56 | 1.01 | 1.21 | 0.74 | 1.52 |
| 4.95 | 0.31 | 0.82 | 1.03 | 1.41 | 0.68 | 2.20 |
| 5.05 | 0.42 | 0.99 | 1.02 | 2.03 | 0.78 | 2.75 |
| 5.15 | 0.53 | 1.22 | 1.01 | 1.77 | 0.89 | 3.09 |
| 5.25 | 0.75 | 1.26 | 1.04 | 1.66 | 0.91 | 2.79 |
| 5.35 | 0.96 | 1.25 | 1.11 | 1.58 | 1.06 | 1.81 |
| 5.45 | 1.09 | 1.13 | 1.21 | 1.16 | 1.12 | 1.44 |
| 5.55 | 1.23 | 0.97 | 1.28 | 0.94 | 1.09 | 1.11 |
| 5.65 | 1.18 | 0.84 | 1.30 | 0.65 | 1.03 | 0.77 |
| 5.75 | 1.08 | 0.76 | 1.26 | 0.58 | 1.01 | 0.69 |
| 5.85 | 0.94 | 0.80 | 1.21 | 0.43 | 0.97 | 0.64 |
| 5.95 | 0.80 | 0.89 | 1.09 | 0.40 | 1.07 | 0.63 |

At 800 K:

| r (Å) | Br–Br | Br–Sm | Br–Au | Sm–Sm | Sm–Au | Au–Au |
| --- | --- | --- | --- | --- | --- | --- |
| 2.25 | 0 | 0 | 0.01 | 0 | 0 | 0 |
| 2.35 | 0 | 0 | 0.32 | 0 | 0 | 0.03 |
| 2.45 | 0 | 0 | 1.07 | 0 | 0 | 2.31 |
| 2.55 | 0 | 0.07 | 1.13 | 0 | 0 | 10.83 |
| 2.65 | 0 | 0.83 | 0.68 | 0 | 0.05 | 17.09 |
| 2.75 | 0 | 2.97 | 0.57 | 0 | 0.16 | 13.70 |
| 2.85 | 0 | 5.84 | 0.48 | 0 | 0.62 | 9.60 |
| 2.95 | 0.01 | 6.13 | 0.48 | 0 | 1.51 | 6.31 |
| 3.05 | 0.05 | 4.85 | 0.57 | 0 | 2.32 | 3.76 |
| 3.15 | 0.14 | 3.19 | 0.77 | 0 | 2.88 | 2.68 |
| 3.25 | 0.51 | 2.05 | 0.78 | 0 | 2.68 | 1.50 |
| 3.35 | 1.13 | 1.10 | 0.94 | 0 | 2.38 | 1.35 |
| 3.45 | 1.92 | 0.80 | 0.98 | 0 | 2.31 | 0.88 |
| 3.55 | 2.57 | 0.52 | 1.08 | 0.04 | 1.78 | 0.56 |
| 3.65 | 2.91 | 0.40 | 1.00 | 0.10 | 1.53 | 0.51 |
| 3.75 | 3.08 | 0.35 | 1.00 | 0.33 | 1.01 | 0.46 |
| 3.85 | 2.93 | 0.26 | 1.01 | 1.14 | 0.97 | 0.32 |
| 3.95 | 2.55 | 0.23 | 0.93 | 2.25 | 0.80 | 0.45 |
| 4.05 | 2.05 | 0.19 | 0.92 | 2.88 | 0.65 | 0.54 |
| 4.15 | 1.71 | 0.17 | 0.90 | 2.70 | 0.72 | 0.59 |
| 4.25 | 1.23 | 0.13 | 0.83 | 1.85 | 0.79 | 0.56 |
| 4.35 | 0.96 | 0.17 | 0.86 | 0.99 | 0.78 | 0.64 |
| 4.45 | 0.75 | 0.17 | 0.81 | 0.47 | 0.76 | 0.75 |
| 4.55 | 0.52 | 0.21 | 0.76 | 0.33 | 0.91 | 0.78 |
| 4.65 | 0.40 | 0.27 | 0.80 | 0.35 | 0.86 | 1.01 |
| 4.75 | 0.34 | 0.38 | 0.87 | 0.73 | 0.79 | 1.24 |
| 4.85 | 0.34 | 0.54 | 0.97 | 1.04 | 0.73 | 1.49 |
| 4.95 | 0.36 | 0.72 | 1.00 | 1.26 | 0.84 | 1.99 |
| 5.05 | 0.43 | 0.90 | 1.01 | 1.58 | 0.82 | 2.70 |
| 5.15 | 0.57 | 1.07 | 1.02 | 1.58 | 0.88 | 2.92 |
| 5.25 | 0.71 | 1.11 | 1.03 | 1.54 | 0.93 | 2.70 |
| 5.35 | 0.87 | 1.12 | 1.10 | 1.54 | 1.03 | 1.83 |
| 5.45 | 1.01 | 1.12 | 1.13 | 1.17 | 1.07 | 1.52 |
| 5.55 | 1.13 | 1.05 | 1.24 | 1.01 | 1.03 | 1.19 |
| 5.65 | 1.11 | 0.97 | 1.25 | 0.80 | 1.05 | 0.96 |
| 5.75 | 1.01 | 0.94 | 1.17 | 0.70 | 0.97 | 0.80 |
| 5.85 | 0.91 | 0.97 | 1.21 | 0.59 | 1.08 | 0.65 |
| 5.95 | 0.83 | 1.02 | 1.18 | 0.52 | 1.02 | 0.63 |

At 950 K:

| r (Å) | Br–Br | Br–Sm | Br–Au | Sm–Sm | Sm–Au | Au–Au |
| --- | --- | --- | --- | --- | --- | --- |
| 2.25 | 0 | 0 | 0.02 | 0 | 0 | 0 |
| 2.35 | 0 | 0 | 0.22 | 0 | 0 | 0.18 |
| 2.45 | 0 | 0 | 0.58 | 0 | 0 | 3.05 |
| 2.55 | 0 | 0.16 | 0.80 | 0 | 0.02 | 11.68 |
| 2.65 | 0 | 1.24 | 0.78 | 0 | 0.06 | 16.12 |
| 2.75 | 0 | 3.48 | 0.73 | 0 | 0.42 | 13.93 |
| 2.85 | 0 | 5.60 | 0.66 | 0 | 0.97 | 9.36 |
| 2.95 | 0.01 | 5.70 | 0.74 | 0 | 1.59 | 5.75 |
| 3.05 | 0.05 | 4.60 | 0.84 | 0 | 2.21 | 3.29 |
| 3.15 | 0.23 | 3.16 | 0.75 | 0 | 2.26 | 2.05 |
| 3.25 | 0.60 | 1.94 | 0.87 | 0 | 2.41 | 1.20 |
| 3.35 | 1.22 | 1.22 | 1.00 | 0 | 2.04 | 1.06 |
| 3.45 | 1.80 | 0.83 | 1.02 | 0 | 1.72 | 0.92 |
| 3.55 | 2.36 | 0.52 | 0.99 | 0.01 | 1.49 | 0.67 |
| 3.65 | 2.80 | 0.41 | 1.04 | 0.15 | 1.34 | 0.41 |
| 3.75 | 2.84 | 0.36 | 1.02 | 0.33 | 1.21 | 0.60 |
| 3.85 | 2.69 | 0.27 | 1.03 | 1.09 | 1.02 | 0.46 |
| 3.95 | 2.45 | 0.24 | 0.99 | 1.58 | 0.97 | 0.60 |
| 4.05 | 2.06 | 0.23 | 0.93 | 2.48 | 0.98 | 0.69 |
| 4.15 | 1.68 | 0.20 | 0.91 | 2.77 | 0.87 | 0.72 |
| 4.25 | 1.37 | 0.19 | 0.89 | 2.00 | 0.76 | 0.81 |
| 4.35 | 1.08 | 0.18 | 0.80 | 1.38 | 0.86 | 0.89 |
| 4.45 | 0.84 | 0.23 | 0.81 | 0.70 | 0.84 | 1.06 |
| 4.55 | 0.65 | 0.26 | 0.84 | 0.58 | 0.83 | 1.24 |
| 4.65 | 0.51 | 0.33 | 0.82 | 0.56 | 0.92 | 1.34 |
| 4.75 | 0.44 | 0.41 | 0.81 | 0.72 | 0.91 | 1.37 |
| 4.85 | 0.42 | 0.53 | 0.85 | 1.03 | 0.91 | 2.09 |
| 4.95 | 0.43 | 0.67 | 0.90 | 1.14 | 0.88 | 2.10 |
| 5.05 | 0.47 | 0.85 | 0.95 | 1.31 | 0.94 | 2.75 |
| 5.15 | 0.60 | 0.94 | 0.96 | 1.41 | 0.93 | 2.45 |
| 5.25 | 0.71 | 1.02 | 1.01 | 1.28 | 0.99 | 2.45 |
| 5.35 | 0.86 | 1.10 | 0.99 | 1.36 | 0.96 | 2.11 |
| 5.45 | 0.97 | 1.06 | 1.06 | 1.11 | 1.04 | 1.57 |
| 5.55 | 1.03 | 1.08 | 1.09 | 0.89 | 0.99 | 1.27 |
| 5.65 | 1.07 | 1.04 | 1.14 | 0.86 | 1.08 | 1.23 |
| 5.75 | 0.97 | 1.05 | 1.13 | 0.72 | 1.03 | 0.90 |
| 5.85 | 0.90 | 1.02 | 1.12 | 0.70 | 1.04 | 0.88 |
| 5.95 | 0.83 | 1.10 | 1.12 | 0.61 | 1.01 | 0.90 |

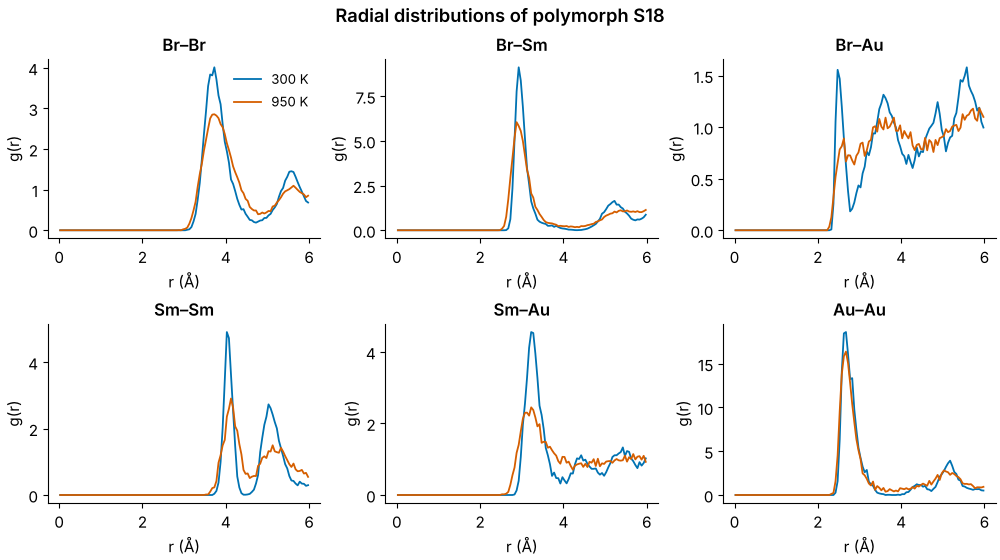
The radial distribution of each pair of elements in polymorph S18, at 300 and 950 K.

The number of neighbours is the integral of 4πr²ρ g(r) out to the minimum after the first peak, on the finer steps. A peak under 0.8 doesn't count, and a pair is left out unless g(r), smoothed, then falls to under 1 and under 0.6 of the peak within the range gathered.

| T (K) | Pair | Peak (Å) | Height | Minimum (Å) | Of the second round the first | Of the first round the second |
| --- | --- | --- | --- | --- | --- | --- |
| 300 | Br–Br | 3.73 | 4.0 | 4.75 | 9.79 | 9.79 |
| 450 | Br–Br | 3.68 | 3.6 | 4.80 | 9.82 | 9.82 |
| 625 | Br–Br | 3.78 | 3.3 | 4.80 | 9.84 | 9.84 |
| 800 | Br–Br | 3.73 | 3.1 | 4.85 | 9.91 | 9.91 |
| 950 | Br–Br | 3.73 | 2.9 | 4.85 | 9.81 | 9.81 |
| 300 | Br–Sm | 2.93 | 9.1 | 4.35 | 2.64 | 7.25 |
| 450 | Br–Sm | 2.93 | 7.8 | 4.30 | 2.63 | 7.24 |
| 625 | Br–Sm | 2.93 | 6.9 | 4.35 | 2.64 | 7.26 |
| 800 | Br–Sm | 2.93 | 6.4 | 4.30 | 2.61 | 7.18 |
| 950 | Br–Sm | 2.88 | 6.0 | 4.30 | 2.59 | 7.11 |
| 300 | Br–Au | 2.48 | 1.6 | 2.85 | 0.18 | 0.68 |
| 450 | Br–Au | 2.48 | 1.5 | 2.90 | 0.20 | 0.73 |
| 625 | Br–Au | 2.53 | 1.5 | 2.90 | 0.20 | 0.74 |
| 800 | Br–Au | 2.48 | 1.3 | 2.90 | 0.20 | 0.73 |
| 300 | Sm–Sm | 4.03 | 4.9 | 4.50 | 2.00 | 2.00 |
| 450 | Sm–Sm | 4.08 | 4.1 | 4.55 | 2.01 | 2.01 |
| 625 | Sm–Sm | 4.08 | 3.5 | 4.55 | 2.01 | 2.01 |
| 800 | Sm–Sm | 4.08 | 3.2 | 4.60 | 2.04 | 2.04 |
| 950 | Sm–Sm | 4.12 | 2.9 | 4.65 | 2.09 | 2.09 |
| 300 | Sm–Au | 3.23 | 4.6 | 4.05 | 1.73 | 2.31 |
| 450 | Sm–Au | 3.18 | 3.7 | 4.05 | 1.72 | 2.29 |
| 625 | Sm–Au | 3.23 | 3.3 | 4.00 | 1.67 | 2.23 |
| 800 | Sm–Au | 3.12 | 3.0 | 4.10 | 1.71 | 2.28 |
| 950 | Sm–Au | 3.23 | 2.4 | 4.25 | 1.76 | 2.35 |
| 300 | Au–Au | 2.68 | 18.6 | 3.85 | 4.00 | 4.00 |
| 450 | Au–Au | 2.68 | 17.7 | 3.90 | 4.00 | 4.00 |
| 625 | Au–Au | 2.68 | 17.7 | 3.80 | 3.97 | 3.97 |
| 800 | Au–Au | 2.68 | 17.8 | 3.90 | 3.95 | 3.95 |
| 950 | Au–Au | 2.68 | 16.4 | 3.85 | 3.76 | 3.76 |

### Vibrational spectra

Each element's spectrum is the power of the Fourier transform of its velocities, in overlapping windows of 4 ps, with the frequencies corrected for the time step. For comparison the 648 harmonic modes of the same box were found at 0 K by finite displacements, up to 7.2 THz, and none is imaginary beyond 0.3i THz. The difference between the two is from expansion and anharmonic motion.

The spectrum of Br in 1/THz, smoothed by a Gaussian of σ = 0.15 THz, up to 8.1 THz and without the empty rows:

| THz | Harmonic | 300 K | 450 K | 625 K | 800 K | 950 K |
| --- | --- | --- | --- | --- | --- | --- |
| 0.12 | 0.011 | 0.009 | 0.005 | 0.007 | 0.012 | 0.014 |
| 0.38 | 0.022 | 0.032 | 0.022 | 0.027 | 0.038 | 0.042 |
| 0.62 | 0.040 | 0.058 | 0.053 | 0.060 | 0.078 | 0.086 |
| 0.88 | 0.063 | 0.085 | 0.087 | 0.099 | 0.115 | 0.131 |
| 1.12 | 0.102 | 0.125 | 0.125 | 0.135 | 0.143 | 0.158 |
| 1.38 | 0.136 | 0.160 | 0.157 | 0.154 | 0.162 | 0.167 |
| 1.62 | 0.176 | 0.174 | 0.171 | 0.163 | 0.175 | 0.178 |
| 1.88 | 0.196 | 0.176 | 0.174 | 0.182 | 0.197 | 0.206 |
| 2.12 | 0.157 | 0.189 | 0.182 | 0.215 | 0.227 | 0.232 |
| 2.38 | 0.162 | 0.225 | 0.214 | 0.242 | 0.256 | 0.245 |
| 2.62 | 0.234 | 0.255 | 0.248 | 0.260 | 0.271 | 0.259 |
| 2.88 | 0.262 | 0.268 | 0.270 | 0.282 | 0.273 | 0.271 |
| 3.12 | 0.288 | 0.283 | 0.291 | 0.291 | 0.270 | 0.273 |
| 3.38 | 0.301 | 0.295 | 0.307 | 0.288 | 0.267 | 0.264 |
| 3.62 | 0.314 | 0.288 | 0.302 | 0.287 | 0.263 | 0.248 |
| 3.88 | 0.323 | 0.266 | 0.273 | 0.265 | 0.240 | 0.230 |
| 4.12 | 0.265 | 0.235 | 0.234 | 0.222 | 0.203 | 0.202 |
| 4.38 | 0.229 | 0.204 | 0.198 | 0.182 | 0.172 | 0.167 |
| 4.62 | 0.193 | 0.177 | 0.166 | 0.151 | 0.145 | 0.137 |
| 4.88 | 0.162 | 0.139 | 0.133 | 0.119 | 0.116 | 0.113 |
| 5.12 | 0.113 | 0.106 | 0.104 | 0.089 | 0.090 | 0.091 |
| 5.38 | 0.093 | 0.078 | 0.075 | 0.065 | 0.068 | 0.069 |
| 5.62 | 0.057 | 0.044 | 0.045 | 0.046 | 0.047 | 0.050 |
| 5.88 | 0.013 | 0.022 | 0.029 | 0.034 | 0.034 | 0.037 |
| 6.12 | 0.003 | 0.017 | 0.029 | 0.029 | 0.028 | 0.027 |
| 6.38 | 0.008 | 0.019 | 0.029 | 0.025 | 0.023 | 0.020 |
| 6.62 | 0.031 | 0.018 | 0.021 | 0.019 | 0.018 | 0.015 |
| 6.88 | 0.012 | 0.016 | 0.014 | 0.013 | 0.014 | 0.011 |
| 7.12 | 0.021 | 0.011 | 0.009 | 0.009 | 0.010 | 0.009 |
| 7.38 | 0.007 | 0.005 | 0.006 | 0.007 | 0.007 | 0.007 |
| 7.62 | 0.000 | 0.003 | 0.004 | 0.005 | 0.005 | 0.006 |
| 7.88 | 0.000 | 0.002 | 0.003 | 0.004 | 0.004 | 0.004 |
| 8.12 | 0.000 | 0.002 | 0.002 | 0.003 | 0.003 | 0.004 |

The spectrum of Sm in 1/THz, smoothed by a Gaussian of σ = 0.15 THz, up to 8.1 THz and without the empty rows:

| THz | Harmonic | 300 K | 450 K | 625 K | 800 K | 950 K |
| --- | --- | --- | --- | --- | --- | --- |
| 0.12 | 0.025 | 0.019 | 0.010 | 0.015 | 0.027 | 0.032 |
| 0.38 | 0.052 | 0.066 | 0.047 | 0.056 | 0.082 | 0.095 |
| 0.62 | 0.086 | 0.120 | 0.110 | 0.130 | 0.167 | 0.197 |
| 0.88 | 0.131 | 0.176 | 0.186 | 0.225 | 0.250 | 0.292 |
| 1.12 | 0.241 | 0.262 | 0.274 | 0.308 | 0.303 | 0.329 |
| 1.38 | 0.307 | 0.321 | 0.322 | 0.317 | 0.307 | 0.294 |
| 1.62 | 0.316 | 0.301 | 0.294 | 0.258 | 0.261 | 0.235 |
| 1.88 | 0.277 | 0.232 | 0.233 | 0.210 | 0.211 | 0.202 |
| 2.12 | 0.191 | 0.193 | 0.194 | 0.204 | 0.194 | 0.189 |
| 2.38 | 0.178 | 0.199 | 0.189 | 0.201 | 0.196 | 0.178 |
| 2.62 | 0.176 | 0.193 | 0.180 | 0.183 | 0.183 | 0.172 |
| 2.88 | 0.159 | 0.165 | 0.161 | 0.170 | 0.163 | 0.169 |
| 3.12 | 0.152 | 0.145 | 0.157 | 0.167 | 0.156 | 0.162 |
| 3.38 | 0.144 | 0.152 | 0.176 | 0.176 | 0.161 | 0.159 |
| 3.62 | 0.166 | 0.172 | 0.197 | 0.190 | 0.173 | 0.159 |
| 3.88 | 0.221 | 0.188 | 0.191 | 0.183 | 0.171 | 0.153 |
| 4.12 | 0.219 | 0.185 | 0.169 | 0.164 | 0.154 | 0.140 |
| 4.38 | 0.185 | 0.174 | 0.162 | 0.154 | 0.141 | 0.132 |
| 4.62 | 0.193 | 0.167 | 0.162 | 0.146 | 0.136 | 0.130 |
| 4.88 | 0.170 | 0.147 | 0.150 | 0.131 | 0.127 | 0.123 |
| 5.12 | 0.125 | 0.132 | 0.135 | 0.113 | 0.113 | 0.111 |
| 5.38 | 0.128 | 0.117 | 0.110 | 0.091 | 0.091 | 0.090 |
| 5.62 | 0.112 | 0.073 | 0.066 | 0.062 | 0.062 | 0.065 |
| 5.88 | 0.026 | 0.031 | 0.034 | 0.036 | 0.039 | 0.046 |
| 6.12 | 0.002 | 0.014 | 0.020 | 0.024 | 0.027 | 0.031 |
| 6.38 | 0.001 | 0.010 | 0.014 | 0.018 | 0.019 | 0.022 |
| 6.62 | 0.003 | 0.007 | 0.011 | 0.013 | 0.015 | 0.016 |
| 6.88 | 0.001 | 0.006 | 0.008 | 0.010 | 0.012 | 0.012 |
| 7.12 | 0.001 | 0.004 | 0.006 | 0.008 | 0.009 | 0.010 |
| 7.38 | 0.000 | 0.003 | 0.005 | 0.006 | 0.007 | 0.008 |
| 7.62 | 0.000 | 0.003 | 0.004 | 0.005 | 0.006 | 0.007 |
| 7.88 | 0.000 | 0.002 | 0.003 | 0.004 | 0.005 | 0.005 |
| 8.12 | 0.000 | 0.002 | 0.003 | 0.003 | 0.004 | 0.004 |

The spectrum of Au in 1/THz, smoothed by a Gaussian of σ = 0.15 THz, up to 8.1 THz and without the empty rows:

| THz | Harmonic | 300 K | 450 K | 625 K | 800 K | 950 K |
| --- | --- | --- | --- | --- | --- | --- |
| 0.12 | 0.020 | 0.031 | 0.024 | 0.043 | 0.063 | 0.123 |
| 0.38 | 0.064 | 0.146 | 0.137 | 0.170 | 0.198 | 0.246 |
| 0.62 | 0.318 | 0.292 | 0.305 | 0.316 | 0.335 | 0.341 |
| 0.88 | 0.350 | 0.312 | 0.332 | 0.332 | 0.337 | 0.328 |
| 1.12 | 0.246 | 0.261 | 0.288 | 0.294 | 0.287 | 0.300 |
| 1.38 | 0.239 | 0.263 | 0.299 | 0.292 | 0.301 | 0.291 |
| 1.62 | 0.274 | 0.332 | 0.335 | 0.304 | 0.321 | 0.272 |
| 1.88 | 0.375 | 0.359 | 0.326 | 0.300 | 0.289 | 0.243 |
| 2.12 | 0.323 | 0.285 | 0.250 | 0.262 | 0.237 | 0.212 |
| 2.38 | 0.210 | 0.220 | 0.199 | 0.222 | 0.201 | 0.185 |
| 2.62 | 0.171 | 0.196 | 0.188 | 0.192 | 0.174 | 0.163 |
| 2.88 | 0.182 | 0.174 | 0.169 | 0.159 | 0.146 | 0.147 |
| 3.12 | 0.190 | 0.150 | 0.133 | 0.122 | 0.122 | 0.137 |
| 3.38 | 0.131 | 0.119 | 0.101 | 0.095 | 0.102 | 0.120 |
| 3.62 | 0.085 | 0.084 | 0.080 | 0.087 | 0.086 | 0.100 |
| 3.88 | 0.059 | 0.066 | 0.070 | 0.084 | 0.076 | 0.086 |
| 4.12 | 0.048 | 0.074 | 0.072 | 0.079 | 0.072 | 0.075 |
| 4.38 | 0.073 | 0.083 | 0.074 | 0.073 | 0.070 | 0.067 |
| 4.62 | 0.077 | 0.071 | 0.073 | 0.064 | 0.063 | 0.067 |
| 4.88 | 0.056 | 0.059 | 0.065 | 0.057 | 0.059 | 0.068 |
| 5.12 | 0.058 | 0.057 | 0.058 | 0.053 | 0.059 | 0.063 |
| 5.38 | 0.067 | 0.054 | 0.059 | 0.055 | 0.064 | 0.059 |
| 5.62 | 0.035 | 0.059 | 0.072 | 0.068 | 0.066 | 0.057 |
| 5.88 | 0.109 | 0.056 | 0.070 | 0.065 | 0.061 | 0.050 |
| 6.12 | 0.077 | 0.037 | 0.051 | 0.047 | 0.051 | 0.038 |
| 6.38 | 0.011 | 0.027 | 0.041 | 0.040 | 0.040 | 0.028 |
| 6.62 | 0.031 | 0.031 | 0.039 | 0.034 | 0.030 | 0.021 |
| 6.88 | 0.020 | 0.038 | 0.032 | 0.024 | 0.020 | 0.014 |
| 7.12 | 0.066 | 0.028 | 0.019 | 0.015 | 0.014 | 0.010 |
| 7.38 | 0.022 | 0.011 | 0.010 | 0.009 | 0.009 | 0.007 |
| 7.62 | 0.000 | 0.005 | 0.006 | 0.006 | 0.006 | 0.006 |
| 7.88 | 0.000 | 0.003 | 0.004 | 0.004 | 0.004 | 0.005 |
| 8.12 | 0.000 | 0.002 | 0.003 | 0.003 | 0.003 | 0.004 |

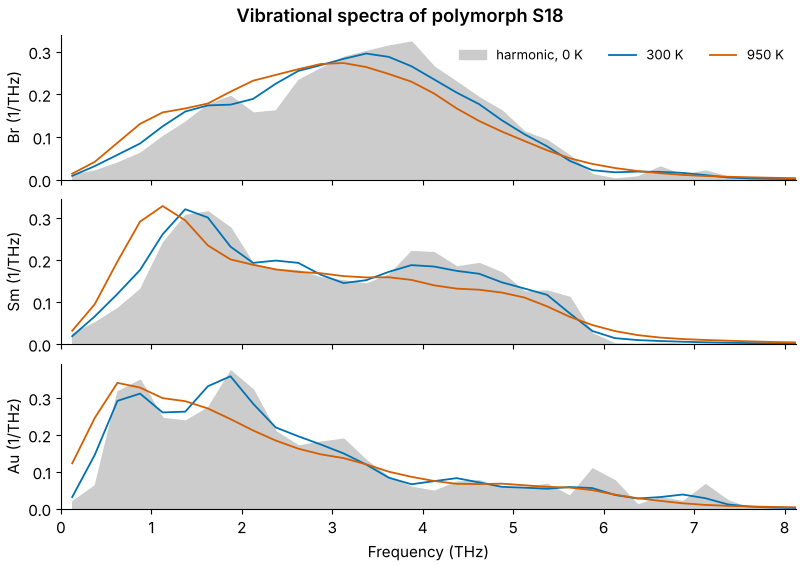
Each element's vibrational spectrum in polymorph S18, from its velocities at 300 and 950 K, over the harmonic spectrum of the same box at 0 K (grey). Each curve has an area of 1.

Each element's mean frequency is the first moment of its spectrum before smoothing, from 0.2 THz to a quarter above the highest harmonic mode. Broad tails count in it, so it can rise while the peaks fall. The table has it in THz, with the error from the scatter between parts of the run, and its change from the harmonic one.

| Element | Harmonic | 300 K | 450 K | 625 K | 800 K | 950 K |
| --- | --- | --- | --- | --- | --- | --- |
| Br | 3.31 | 3.20 ± 0.02 (−3.3%) | 3.24 ± 0.02 (−2.1%) | 3.17 ± 0.01 (−4.2%) | 3.10 ± 0.01 (−6.3%) | 3.06 ± 0.02 (−7.6%) |
| Sm | 2.92 | 2.86 ± 0.03 (−2.1%) | 2.89 ± 0.03 (−1.0%) | 2.82 ± 0.02 (−3.4%) | 2.76 ± 0.01 (−5.4%) | 2.72 ± 0.04 (−6.8%) |
| Au | 2.54 | 2.44 ± 0.03 (−4.0%) | 2.46 ± 0.03 (−3.1%) | 2.40 ± 0.04 (−5.5%) | 2.36 ± 0.05 (−7.2%) | 2.29 ± 0.07 (−9.9%) |

In the heating the potential warned, for 88% of the configurations, that its answers are less reliable.

In the runs beside the melt the potential warned, for 68% of the configurations, that its answers are less reliable.

In the runs at fixed temperatures the potential warned, for 100% of the configurations, that its answers are less reliable.

## Ion migration in Sm4Au3Br11, polymorph S18

Barriers to a vacancy's hops by the climbing-image nudged elastic band, in a learned interatomic potential that is given the cell's charge. It asks whether any ion moves easily enough to conduct. Only single vacancies are followed. Interstitials, the cost of making a vacancy, its trapping by dopants, grain boundaries and electronic conduction are left out, and the nuclei are classical. In the r²SCAN+rVV10 relaxation this structure had no gap, though another spin order or a hybrid functional may open one. In a true metal the charges are only nominal, and a real vacancy would be screened. No run with vacancies was made. No barrier was checked in DFT.

### The cell

The hops below are between the numbered atoms of the cell as the potential relaxed it.

Relaxed again in the learned potential, the cell has 36 atoms, with a = 7.505, b = 8.047 and c = 16.926 Å, α = 90.6°, β = 94.5° and γ = 91.5°. Its volume is 28.298 Å³ per atom, 3.4% less than in r²SCAN+rVV10. This is the smallest cell with its shortest edges, and all directions below refer to it.

(This table is printed above, under “Molecular dynamics of Sm4Au3Br11, polymorph S18”.)

### Hops of a Br vacancy

Taking out one Br ion leaves a cell of charge +1, by the nominal charges, and that was given to the potential. The box was 2×2×1 cells, with 144 sites and a width of 15.0 Å. All energies are differences at one charge. In P-1 the cell's 22 Br sites are of 11 kinds, with 127 distinct hops of up to 6.5 Å. The shortest, and any others needed to join the sites, were calculated, 48 in all. A longer hop, or a way through another element's sites, can be easier, so the barriers below are upper bounds in that respect.

For each hop both ends were relaxed, and a band of seven images between them was relaxed with its highest image climbing to the saddle, until no nudged force was over 0.03 eV/Å. Each band follows, with the moving ion's fractional coordinates. Energies are measured from the lowest point of all the bands, which is the vacancy's lowest form and can lie between two sites. A band can settle on a ridge or fail to converge, so those that failed, and those within 0.25 eV of the highest crossing, were tried twice more from other starts. The lowest is kept.

In hops 2 and 3 the ends merged: once they were relaxed, no atom differed by 0.5 Å between them. There is then no real hop, since the two sites share one split vacancy, and such a pair counts as joined.

Hop 1 takes the ion from the site of atom 14 in cell [0 0 0] to that of atom 9. At the highest image its neighbours are Au at 2.51, Sm at 3.01, Br at 3.35, Br at 3.45, Br at 3.46, Br at 3.51 Å. The tries that converged had saddles at 1.201, 1.202 and 1.200 eV.

| Path (Å) | x | y | z | Energy (eV) |
| --- | --- | --- | --- | --- |
| 0.00 | 0.616 | 0.639 | 0.189 | 0.002 |
| 0.54 | 0.624 | 0.647 | 0.193 | 0.010 |
| 1.08 | 0.636 | 0.660 | 0.198 | 0.098 |
| 1.63 | 0.663 | 0.693 | 0.209 | 0.468 |
| 2.19 | 0.700 | 0.732 | 0.222 | 1.019 |
| 2.75 | 0.743 | 0.765 | 0.238 | 1.177 |
| 3.30 | 0.767 | 0.782 | 0.248 | 1.200 |
| 4.51 | 0.809 | 0.821 | 0.272 | 1.012 |
| 5.73 | 0.841 | 0.847 | 0.289 | 0.865 |

Hop 4 takes the ion from the site of atom 20 in cell [0 0 0] to that of atom 2. At the highest image its neighbours are Sm at 2.85, Sm at 2.98, Br at 3.44, Br at 3.45, Br at 3.48, Br at 3.71 Å. The tries that converged had saddles at 1.370, 1.370 and 1.370 eV.

| Path (Å) | x | y | z | Energy (eV) |
| --- | --- | --- | --- | --- |
| 0.00 | 0.614 | 0.152 | 0.176 | 0.479 |
| 0.65 | 0.613 | 0.159 | 0.173 | 0.534 |
| 1.32 | 0.617 | 0.170 | 0.158 | 0.768 |
| 1.98 | 0.628 | 0.191 | 0.132 | 1.121 |
| 2.64 | 0.650 | 0.225 | 0.105 | 1.323 |
| 3.29 | 0.672 | 0.268 | 0.084 | 1.370 |
| 4.09 | 0.682 | 0.313 | 0.058 | 1.315 |
| 4.89 | 0.679 | 0.357 | 0.033 | 1.138 |
| 5.69 | 0.672 | 0.367 | 0.018 | 1.061 |

Hop 5 takes the ion from the site of atom 16 in cell [0 −1 0] to that of atom 10. At the highest image its neighbours are Au at 2.54, Sm at 2.91, Br at 3.30, Br at 3.43, Br at 3.47, Sm at 3.55 Å.

| Path (Å) | x | y | z | Energy (eV) |
| --- | --- | --- | --- | --- |
| 0.00 | 0.379 | -0.141 | 0.812 | 0.000 |
| 0.67 | 0.376 | -0.145 | 0.810 | 0.037 |
| 1.35 | 0.363 | -0.131 | 0.805 | 0.238 |
| 2.03 | 0.325 | -0.089 | 0.793 | 0.757 |
| 2.72 | 0.283 | -0.047 | 0.777 | 1.430 |
| 3.42 | 0.229 | -0.010 | 0.756 | 1.550 |
| 4.30 | 0.192 | 0.026 | 0.739 | 1.442 |
| 5.18 | 0.158 | 0.060 | 0.722 | 1.129 |
| 6.05 | 0.135 | 0.095 | 0.710 | 1.057 |

Hop 6 takes the ion from the site of atom 12 in cell [0 0 0] to that of atom 3. At the highest image its neighbours are Au at 2.57, Sm at 2.90, Sm at 2.92, Br at 3.80, Au at 3.88, Br at 4.07 Å. The tries that converged had saddles at 1.050, 1.040 and 1.043 eV.

| Path (Å) | x | y | z | Energy (eV) |
| --- | --- | --- | --- | --- |
| 0.00 | 0.879 | 0.415 | 0.336 | 0.890 |
| 0.42 | 0.875 | 0.417 | 0.343 | 0.890 |
| 0.83 | 0.868 | 0.419 | 0.357 | 0.919 |
| 1.24 | 0.855 | 0.422 | 0.376 | 0.972 |
| 1.65 | 0.839 | 0.421 | 0.397 | 1.023 |
| 2.05 | 0.820 | 0.416 | 0.418 | 1.040 |
| 2.49 | 0.800 | 0.408 | 0.439 | 1.024 |
| 2.92 | 0.780 | 0.401 | 0.455 | 0.996 |
| 3.35 | 0.761 | 0.395 | 0.468 | 0.975 |

Hop 7 takes the ion from the site of atom 14 in cell [0 0 0] to that of atom 2. At the highest image its neighbours are Sm at 2.86, Sm at 2.93, Br at 3.43, Br at 3.50, Br at 3.56, Br at 3.61 Å. The tries that converged had saddles at 0.986, 0.986 and 0.988 eV.

| Path (Å) | x | y | z | Energy (eV) |
| --- | --- | --- | --- | --- |
| 0.00 | 0.603 | 0.615 | 0.173 | 0.480 |
| 0.63 | 0.602 | 0.615 | 0.176 | 0.499 |
| 1.29 | 0.609 | 0.610 | 0.165 | 0.531 |
| 1.96 | 0.623 | 0.595 | 0.143 | 0.673 |
| 2.65 | 0.643 | 0.567 | 0.115 | 0.845 |
| 3.35 | 0.670 | 0.522 | 0.094 | 0.963 |
| 4.04 | 0.689 | 0.480 | 0.074 | 0.986 |
| 4.89 | 0.694 | 0.425 | 0.047 | 0.945 |
| 5.74 | 0.690 | 0.388 | 0.024 | 0.866 |

Hop 8 takes the ion from the site of atom 18 in cell [0 1 −1] to that of atom 1. At the highest image its neighbours are Sm at 2.85, Sm at 2.85, Br at 3.33, Br at 3.33, Br at 3.38, Br at 3.39 Å. The tries that converged had saddles at 1.109, 1.108 and 1.102 eV.

| Path (Å) | x | y | z | Energy (eV) |
| --- | --- | --- | --- | --- |
| 0.00 | 0.329 | 1.101 | -0.010 | 0.558 |
| 0.59 | 0.350 | 1.096 | -0.008 | 0.587 |
| 1.19 | 0.391 | 1.078 | -0.005 | 0.707 |
| 1.81 | 0.445 | 1.043 | -0.002 | 0.953 |
| 2.43 | 0.500 | 1.000 | 0.000 | 1.102 |
| 3.01 | 0.551 | 0.959 | 0.001 | 0.968 |
| 3.60 | 0.604 | 0.924 | 0.005 | 0.727 |
| 4.21 | 0.646 | 0.906 | 0.008 | 0.594 |
| 4.83 | 0.670 | 0.898 | 0.009 | 0.558 |

Hop 9 takes the ion from the site of atom 18 in cell [0 1 0] to that of atom 16. At the highest image its neighbours are Sm at 2.82, Sm at 3.14, Br at 3.36, Br at 3.47, Br at 3.64, Br at 3.70 Å. The tries that converged had saddles at 1.449, 1.447 and 1.455 eV.

| Path (Å) | x | y | z | Energy (eV) |
| --- | --- | --- | --- | --- |
| 0.00 | 0.318 | 1.103 | 0.975 | 1.061 |
| 0.58 | 0.324 | 1.081 | 0.962 | 1.145 |
| 1.16 | 0.325 | 1.045 | 0.945 | 1.316 |
| 1.74 | 0.334 | 1.009 | 0.928 | 1.410 |
| 2.33 | 0.351 | 0.973 | 0.910 | 1.447 |
| 3.16 | 0.374 | 0.928 | 0.880 | 1.270 |
| 3.98 | 0.390 | 0.889 | 0.848 | 0.793 |
| 4.79 | 0.393 | 0.865 | 0.823 | 0.579 |
| 5.60 | 0.390 | 0.872 | 0.823 | 0.558 |

Hop 10 takes the ion from the site of atom 17 in cell [0 0 −1] to that of atom 1. At the highest image its neighbours are Sm at 2.89, Sm at 2.90, Br at 3.37, Br at 3.38, Br at 3.44, Br at 3.49 Å. The tries that converged had saddles at 0.947, 0.948 and 0.949 eV.

| Path (Å) | x | y | z | Energy (eV) |
| --- | --- | --- | --- | --- |
| 0.00 | 0.331 | 0.648 | -0.014 | 0.557 |
| 0.65 | 0.363 | 0.660 | -0.010 | 0.597 |
| 1.30 | 0.414 | 0.681 | -0.003 | 0.719 |
| 1.95 | 0.471 | 0.707 | 0.005 | 0.863 |
| 2.59 | 0.530 | 0.747 | 0.010 | 0.947 |
| 3.22 | 0.575 | 0.795 | 0.010 | 0.815 |
| 3.84 | 0.619 | 0.834 | 0.010 | 0.594 |
| 4.47 | 0.648 | 0.854 | 0.011 | 0.516 |
| 5.09 | 0.666 | 0.862 | 0.011 | 0.479 |

Hop 11 takes the ion from the site of atom 4 in cell [0 0 0] to that of atom 3. At the highest image its neighbours are Sm at 2.88, Sm at 2.88, Au at 3.47, Br at 3.47, Br at 3.47, Au at 3.47 Å. The tries that converged had saddles at 1.237, 1.236 and 1.238 eV.

| Path (Å) | x | y | z | Energy (eV) |
| --- | --- | --- | --- | --- |
| 0.00 | 0.315 | 0.613 | 0.500 | 0.890 |
| 0.59 | 0.341 | 0.587 | 0.507 | 0.881 |
| 1.19 | 0.390 | 0.569 | 0.508 | 0.988 |
| 1.79 | 0.443 | 0.541 | 0.503 | 1.157 |
| 2.39 | 0.500 | 0.500 | 0.500 | 1.236 |
| 2.98 | 0.557 | 0.461 | 0.496 | 1.157 |
| 3.57 | 0.611 | 0.433 | 0.491 | 0.988 |
| 4.17 | 0.659 | 0.413 | 0.493 | 0.882 |
| 4.77 | 0.684 | 0.387 | 0.499 | 0.892 |

Hop 12 takes the ion from the site of atom 14 in cell [0 0 0] to that of atom 12. At the highest image its neighbours are Sm at 2.94, Sm at 3.11, Sm at 3.31, Br at 3.33, Br at 3.33, Br at 3.42 Å.

| Path (Å) | x | y | z | Energy (eV) |
| --- | --- | --- | --- | --- |
| 0.00 | 0.596 | 0.626 | 0.183 | 0.975 |
| 0.64 | 0.611 | 0.602 | 0.191 | 1.043 |
| 1.29 | 0.640 | 0.556 | 0.210 | 1.354 |
| 1.94 | 0.676 | 0.507 | 0.229 | 1.535 |
| 2.59 | 0.721 | 0.468 | 0.250 | 1.618 |
| 3.41 | 0.786 | 0.447 | 0.278 | 1.481 |
| 4.23 | 0.845 | 0.429 | 0.305 | 1.214 |
| 5.06 | 0.881 | 0.422 | 0.324 | 0.942 |
| 5.89 | 0.887 | 0.421 | 0.326 | 0.870 |

Hop 13 takes the ion from the site of atom 17 in cell [0 0 −1] to that of atom 2. At the highest image its neighbours are Sm at 2.84, Sm at 2.85, Br at 3.37, Br at 3.39, Br at 3.39, Br at 3.42 Å. The tries that converged had saddles at 1.006, 1.001 and 1.001 eV.

| Path (Å) | x | y | z | Energy (eV) |
| --- | --- | --- | --- | --- |
| 0.00 | 0.331 | 0.604 | -0.013 | 0.480 |
| 0.61 | 0.359 | 0.593 | -0.010 | 0.521 |
| 1.21 | 0.403 | 0.572 | -0.005 | 0.668 |
| 1.81 | 0.451 | 0.537 | -0.002 | 0.898 |
| 2.39 | 0.499 | 0.497 | -0.001 | 1.001 |
| 3.00 | 0.551 | 0.454 | 0.001 | 0.859 |
| 3.60 | 0.603 | 0.421 | 0.005 | 0.634 |
| 4.20 | 0.647 | 0.403 | 0.010 | 0.512 |
| 4.79 | 0.669 | 0.396 | 0.013 | 0.479 |

Hop 14 takes the ion from the site of atom 22 in cell [0 0 0] to that of atom 5. At the highest image its neighbours are Sm at 2.89, Sm at 2.97, Br at 3.42, Br at 3.48, Br at 3.49, Br at 3.52 Å. The tries that converged had saddles at 1.269, 1.268 and 1.269 eV.

| Path (Å) | x | y | z | Energy (eV) |
| --- | --- | --- | --- | --- |
| 0.00 | 0.425 | 0.394 | 0.811 | 0.954 |
| 0.56 | 0.440 | 0.409 | 0.801 | 0.986 |
| 1.13 | 0.462 | 0.437 | 0.782 | 1.153 |
| 1.70 | 0.481 | 0.477 | 0.760 | 1.268 |
| 2.22 | 0.509 | 0.512 | 0.742 | 1.194 |
| 2.73 | 0.545 | 0.542 | 0.724 | 1.062 |
| 3.24 | 0.574 | 0.569 | 0.709 | 0.944 |
| 3.74 | 0.596 | 0.592 | 0.696 | 0.866 |
| 4.23 | 0.603 | 0.601 | 0.689 | 0.869 |

Hop 15 takes the ion from the site of atom 6 in cell [0 0 0] to that of atom 4. At the highest image its neighbours are Au at 2.85, Sm at 2.89, Sm at 3.21, Br at 3.48, Br at 3.67, Br at 3.69 Å. The tries that converged had saddles at 1.239, 1.240 and 1.239 eV.

| Path (Å) | x | y | z | Energy (eV) |
| --- | --- | --- | --- | --- |
| 0.00 | 0.363 | 0.372 | 0.324 | 0.891 |
| 0.68 | 0.368 | 0.394 | 0.338 | 0.888 |
| 1.36 | 0.365 | 0.416 | 0.364 | 1.029 |
| 2.04 | 0.351 | 0.452 | 0.393 | 1.177 |
| 2.73 | 0.326 | 0.497 | 0.423 | 1.239 |
| 3.28 | 0.304 | 0.531 | 0.442 | 1.203 |
| 3.83 | 0.288 | 0.551 | 0.461 | 1.054 |
| 4.40 | 0.289 | 0.587 | 0.477 | 0.983 |
| 4.98 | 0.295 | 0.614 | 0.490 | 0.954 |

Hop 16 takes the ion from the site of atom 16 in cell [0 −1 0] to that of atom 8. At the highest image its neighbours are Sm at 2.87, Sm at 2.90, Br at 3.36, Br at 3.41, Br at 3.41, Br at 3.51 Å. The tries that converged had saddles at 1.486, 1.484 and 1.484 eV.

| Path (Å) | x | y | z | Energy (eV) |
| --- | --- | --- | --- | --- |
| 0.00 | 0.412 | -0.122 | 0.815 | 0.925 |
| 0.64 | 0.424 | -0.123 | 0.813 | 0.909 |
| 1.29 | 0.460 | -0.111 | 0.803 | 0.988 |
| 1.94 | 0.502 | -0.076 | 0.781 | 1.282 |
| 2.60 | 0.534 | -0.030 | 0.757 | 1.484 |
| 3.12 | 0.558 | 0.007 | 0.738 | 1.372 |
| 3.64 | 0.583 | 0.040 | 0.719 | 1.170 |
| 4.18 | 0.603 | 0.064 | 0.704 | 1.051 |
| 4.72 | 0.611 | 0.078 | 0.696 | 1.052 |

Hop 17 takes the ion from the site of atom 22 in cell [0 0 0] to that of atom 18. At the highest image its neighbours are Sm at 2.84, Sm at 3.02, Br at 3.45, Br at 3.46, Br at 3.54, Br at 3.62 Å. The tries that converged had saddles at 1.012, 1.012 and 1.012 eV.

| Path (Å) | x | y | z | Energy (eV) |
| --- | --- | --- | --- | --- |
| 0.00 | 0.404 | 0.369 | 0.826 | 0.558 |
| 0.71 | 0.397 | 0.360 | 0.831 | 0.580 |
| 1.40 | 0.390 | 0.343 | 0.843 | 0.676 |
| 2.09 | 0.377 | 0.319 | 0.868 | 0.840 |
| 2.76 | 0.354 | 0.283 | 0.894 | 0.964 |
| 3.41 | 0.328 | 0.238 | 0.912 | 1.012 |
| 4.22 | 0.309 | 0.187 | 0.935 | 0.984 |
| 5.04 | 0.310 | 0.134 | 0.963 | 0.897 |
| 5.86 | 0.310 | 0.121 | 0.977 | 0.869 |

Hop 18 takes the ion from the site of atom 16 in cell [0 0 0] to that of atom 5. At the highest image its neighbours are Sm at 2.82, Sm at 2.87, Br at 3.35, Br at 3.38, Br at 3.43, Br at 3.49 Å.

| Path (Å) | x | y | z | Energy (eV) |
| --- | --- | --- | --- | --- |
| 0.00 | 0.409 | 0.849 | 0.819 | 0.956 |
| 0.56 | 0.428 | 0.837 | 0.810 | 0.992 |
| 1.12 | 0.460 | 0.811 | 0.795 | 1.159 |
| 1.66 | 0.491 | 0.777 | 0.775 | 1.456 |
| 2.19 | 0.519 | 0.740 | 0.756 | 1.606 |
| 2.88 | 0.558 | 0.696 | 0.731 | 1.400 |
| 3.56 | 0.596 | 0.662 | 0.707 | 1.153 |
| 4.23 | 0.607 | 0.640 | 0.687 | 1.102 |
| 4.89 | 0.609 | 0.630 | 0.673 | 1.061 |

Hop 19 takes the ion from the site of atom 22 in cell [0 0 0] to that of atom 8. At the highest image its neighbours are Sm at 2.82, Sm at 3.01, Br at 3.41, Br at 3.41, Br at 3.43, Br at 3.53 Å.

| Path (Å) | x | y | z | Energy (eV) |
| --- | --- | --- | --- | --- |
| 0.00 | 0.427 | 0.360 | 0.817 | 0.925 |
| 0.61 | 0.451 | 0.345 | 0.809 | 0.948 |
| 1.20 | 0.485 | 0.323 | 0.795 | 1.106 |
| 1.78 | 0.523 | 0.289 | 0.775 | 1.382 |
| 2.35 | 0.551 | 0.247 | 0.755 | 1.540 |
| 2.94 | 0.573 | 0.206 | 0.734 | 1.379 |
| 3.52 | 0.592 | 0.168 | 0.715 | 1.088 |
| 4.09 | 0.611 | 0.138 | 0.699 | 0.895 |
| 4.66 | 0.621 | 0.124 | 0.689 | 0.866 |

Hop 20 takes the ion from the site of atom 12 in cell [0 0 0] to that of atom 9. At the highest image its neighbours are Au at 2.50, Sm at 2.85, Br at 3.49, Br at 3.54, Au at 3.68, Br at 3.83 Å. The tries that converged had saddles at 1.124, 1.125 and 1.125 eV.

| Path (Å) | x | y | z | Energy (eV) |
| --- | --- | --- | --- | --- |
| 0.00 | 0.894 | 0.432 | 0.330 | 0.003 |
| 0.96 | 0.893 | 0.449 | 0.335 | 0.106 |
| 1.91 | 0.897 | 0.467 | 0.342 | 0.401 |
| 2.87 | 0.915 | 0.534 | 0.351 | 1.000 |
| 3.82 | 0.913 | 0.625 | 0.339 | 1.124 |
| 4.85 | 0.910 | 0.664 | 0.330 | 1.100 |
| 5.88 | 0.877 | 0.750 | 0.314 | 1.088 |
| 6.90 | 0.860 | 0.837 | 0.302 | 1.019 |
| 7.92 | 0.868 | 0.880 | 0.295 | 0.974 |

Hop 21 takes the ion from the site of atom 22 in cell [0 0 0] to that of atom 13. At the highest image its neighbours are Sm at 2.81, Sm at 2.82, Br at 3.33, Br at 3.40, Br at 3.54, Br at 4.11 Å. The tries that converged had saddles at 0.893, 0.891 and 0.893 eV.

| Path (Å) | x | y | z | Energy (eV) |
| --- | --- | --- | --- | --- |
| 0.00 | 0.424 | 0.380 | 0.817 | 0.500 |
| 0.73 | 0.450 | 0.384 | 0.818 | 0.509 |
| 1.47 | 0.489 | 0.375 | 0.818 | 0.574 |
| 2.21 | 0.548 | 0.370 | 0.815 | 0.667 |
| 2.96 | 0.635 | 0.371 | 0.811 | 0.828 |
| 3.71 | 0.730 | 0.374 | 0.812 | 0.891 |
| 4.51 | 0.804 | 0.375 | 0.820 | 0.872 |
| 5.31 | 0.842 | 0.377 | 0.829 | 0.873 |
| 6.10 | 0.868 | 0.377 | 0.833 | 0.867 |

Hop 22 takes the ion from the site of atom 11 in cell [1 0 0] to that of atom 5. At the highest image its neighbours are Au at 2.43, Br at 3.42, Br at 3.61, Br at 3.79, Sm at 4.01, Br at 4.11 Å.

| Path (Å) | x | y | z | Energy (eV) |
| --- | --- | --- | --- | --- |
| 0.00 | 1.101 | 0.585 | 0.675 | 0.952 |
| 0.63 | 1.087 | 0.595 | 0.679 | 0.975 |
| 1.25 | 1.033 | 0.579 | 0.679 | 1.205 |
| 1.89 | 0.956 | 0.563 | 0.680 | 1.654 |
| 2.53 | 0.875 | 0.561 | 0.681 | 1.837 |
| 3.46 | 0.761 | 0.584 | 0.681 | 1.538 |
| 4.41 | 0.678 | 0.625 | 0.677 | 1.162 |
| 5.36 | 0.651 | 0.625 | 0.675 | 1.039 |
| 6.32 | 0.637 | 0.626 | 0.677 | 0.973 |

Hop 23 takes the ion from the site of atom 21 in cell [1 0 0] to that of atom 9. At the highest image its neighbours are Au at 2.46, Sm at 3.10, Br at 3.29, Br at 3.39, Br at 3.51, Br at 3.56 Å. The tries that converged had saddles at 1.133, 1.095 and 1.116 eV.

| Path (Å) | x | y | z | Energy (eV) |
| --- | --- | --- | --- | --- |
| 0.00 | 1.106 | 0.621 | 0.160 | 0.004 |
| 1.01 | 1.096 | 0.647 | 0.179 | 0.143 |
| 2.02 | 1.058 | 0.712 | 0.197 | 0.649 |
| 3.03 | 1.021 | 0.754 | 0.211 | 1.040 |
| 4.06 | 0.997 | 0.779 | 0.232 | 1.062 |
| 5.10 | 0.967 | 0.801 | 0.252 | 1.095 |
| 6.04 | 0.925 | 0.816 | 0.271 | 0.959 |
| 6.97 | 0.880 | 0.848 | 0.285 | 0.571 |
| 7.90 | 0.867 | 0.865 | 0.295 | 0.498 |

Hop 24 takes the ion from the site of atom 19 in cell [−1 −1 0] to that of atom 10. At the highest image its neighbours are Au at 2.46, Sm at 3.28, Br at 3.37, Br at 3.42, Br at 3.54, Br at 3.64 Å. The tries that converged had saddles at 1.227, 1.225 and 1.228 eV.

| Path (Å) | x | y | z | Energy (eV) |
| --- | --- | --- | --- | --- |
| 0.00 | -0.111 | -0.118 | 0.833 | 0.000 |
| 1.17 | -0.103 | -0.101 | 0.825 | 0.168 |
| 2.34 | -0.089 | -0.092 | 0.820 | 0.487 |
| 3.50 | -0.063 | -0.059 | 0.804 | 0.814 |
| 4.68 | -0.013 | 0.002 | 0.786 | 1.067 |
| 5.87 | 0.035 | 0.049 | 0.759 | 1.225 |
| 6.91 | 0.081 | 0.052 | 0.734 | 0.860 |
| 7.94 | 0.118 | 0.096 | 0.714 | 0.570 |
| 8.98 | 0.134 | 0.128 | 0.705 | 0.572 |

Hop 25 takes the ion from the site of atom 19 in cell [0 −1 0] to that of atom 8. At the highest image its neighbours are Sm at 2.84, Br at 3.37, Br at 3.39, Sm at 3.46, Sm at 3.47, Br at 3.48 Å. The tries that converged had saddles at 1.395, 1.390 and 1.393 eV.

| Path (Å) | x | y | z | Energy (eV) |
| --- | --- | --- | --- | --- |
| 0.00 | 0.891 | -0.115 | 0.838 | 0.925 |
| 0.62 | 0.873 | -0.109 | 0.822 | 0.957 |
| 1.25 | 0.847 | -0.096 | 0.804 | 1.084 |
| 1.90 | 0.807 | -0.075 | 0.783 | 1.260 |
| 2.56 | 0.762 | -0.045 | 0.760 | 1.390 |
| 3.23 | 0.722 | -0.003 | 0.737 | 1.212 |
| 3.90 | 0.682 | 0.046 | 0.717 | 0.847 |
| 4.58 | 0.650 | 0.088 | 0.701 | 0.600 |
| 5.26 | 0.639 | 0.102 | 0.695 | 0.571 |

Hop 26 takes the ion from the site of atom 21 in cell [1 0 0] to that of atom 12. At the highest image its neighbours are Sm at 2.76, Br at 3.39, Br at 3.42, Br at 3.62, Br at 3.69, Br at 3.91 Å.

| Path (Å) | x | y | z | Energy (eV) |
| --- | --- | --- | --- | --- |
| 0.00 | 1.100 | 0.617 | 0.161 | 0.975 |
| 0.80 | 1.093 | 0.608 | 0.175 | 1.029 |
| 1.60 | 1.070 | 0.578 | 0.195 | 1.338 |
| 2.40 | 1.028 | 0.522 | 0.211 | 1.633 |
| 3.20 | 0.988 | 0.471 | 0.230 | 1.709 |
| 4.25 | 0.928 | 0.415 | 0.268 | 1.557 |
| 5.31 | 0.891 | 0.413 | 0.301 | 0.991 |
| 6.38 | 0.895 | 0.415 | 0.318 | 0.580 |
| 7.45 | 0.890 | 0.417 | 0.321 | 0.499 |

Hop 27 takes the ion from the site of atom 19 in cell [0 0 0] to that of atom 16. At the highest image its neighbours are Sm at 2.82, Sm at 2.82, Br at 3.32, Br at 3.36, Br at 3.58, Sm at 4.10 Å. The tries that converged had saddles at 1.238, 1.241 and 1.250 eV.

| Path (Å) | x | y | z | Energy (eV) |
| --- | --- | --- | --- | --- |
| 0.00 | 0.873 | 0.864 | 0.836 | 1.059 |
| 0.82 | 0.837 | 0.865 | 0.828 | 1.103 |
| 1.65 | 0.786 | 0.872 | 0.820 | 1.169 |
| 2.47 | 0.699 | 0.874 | 0.815 | 1.238 |
| 3.31 | 0.595 | 0.872 | 0.816 | 1.099 |
| 4.16 | 0.509 | 0.868 | 0.818 | 0.875 |
| 5.00 | 0.454 | 0.857 | 0.819 | 0.717 |
| 5.84 | 0.416 | 0.848 | 0.820 | 0.597 |
| 6.67 | 0.390 | 0.857 | 0.820 | 0.573 |

Hop 28 takes the ion from the site of atom 20 in cell [0 0 0] to that of atom 12. At the highest image its neighbours are Sm at 2.73, Br at 3.32, Br at 3.47, Br at 3.50, Sm at 3.60, Sm at 3.66 Å.

| Path (Å) | x | y | z | Energy (eV) |
| --- | --- | --- | --- | --- |
| 0.00 | 0.607 | 0.138 | 0.178 | 0.972 |
| 0.69 | 0.631 | 0.164 | 0.185 | 1.043 |
| 1.36 | 0.677 | 0.220 | 0.201 | 1.399 |
| 2.03 | 0.723 | 0.273 | 0.220 | 1.694 |
| 2.69 | 0.771 | 0.314 | 0.244 | 1.830 |
| 3.66 | 0.837 | 0.358 | 0.282 | 1.573 |
| 4.62 | 0.882 | 0.382 | 0.312 | 1.320 |
| 5.56 | 0.885 | 0.407 | 0.320 | 1.144 |
| 6.51 | 0.882 | 0.414 | 0.322 | 1.060 |

Hop 29 takes the ion from the site of atom 9 in cell [0 0 0] to that of atom 7. At the highest image its neighbours are Sm at 2.78, Sm at 2.81, Au at 3.02, Br at 3.18, Br at 3.30, Au at 3.65 Å.

| Path (Å) | x | y | z | Energy (eV) |
| --- | --- | --- | --- | --- |
| 0.00 | 0.864 | 0.873 | 0.298 | 0.925 |
| 1.00 | 0.817 | 0.859 | 0.301 | 1.036 |
| 2.01 | 0.732 | 0.844 | 0.309 | 1.329 |
| 3.01 | 0.616 | 0.847 | 0.312 | 1.621 |
| 3.85 | 0.514 | 0.854 | 0.310 | 1.250 |
| 4.69 | 0.436 | 0.868 | 0.315 | 0.684 |
| 5.53 | 0.400 | 0.878 | 0.320 | 0.375 |
| 6.40 | 0.388 | 0.883 | 0.322 | 0.104 |
| 7.28 | 0.380 | 0.890 | 0.322 | 0.002 |

Hop 30 takes the ion from the site of atom 6 in cell [0 0 0] to that of atom 3. At the highest image its neighbours are Sm at 2.80, Sm at 2.92, Au at 3.02, Sm at 3.20, Br at 3.27, Au at 3.34 Å. The tries that converged had saddles at 1.360, 1.360 and 1.359 eV.

| Path (Å) | x | y | z | Energy (eV) |
| --- | --- | --- | --- | --- |
| 0.00 | 0.373 | 0.355 | 0.329 | 0.891 |
| 0.60 | 0.388 | 0.351 | 0.347 | 0.937 |
| 1.23 | 0.410 | 0.348 | 0.371 | 1.092 |
| 1.87 | 0.444 | 0.347 | 0.401 | 1.277 |
| 2.52 | 0.495 | 0.347 | 0.433 | 1.359 |
| 3.11 | 0.552 | 0.351 | 0.457 | 1.292 |
| 3.70 | 0.609 | 0.356 | 0.478 | 1.137 |
| 4.28 | 0.650 | 0.364 | 0.495 | 1.003 |
| 4.86 | 0.685 | 0.368 | 0.506 | 0.955 |

Hop 31 takes the ion from the site of atom 19 in cell [0 0 0] to that of atom 5. At the highest image its neighbours are Sm at 2.83, Sm at 3.39, Br at 3.40, Br at 3.41, Sm at 3.52, Br at 3.54 Å. The tries that converged had saddles at 1.306, 1.308 and 1.307 eV.

| Path (Å) | x | y | z | Energy (eV) |
| --- | --- | --- | --- | --- |
| 0.00 | 0.891 | 0.869 | 0.837 | 0.954 |
| 0.55 | 0.876 | 0.861 | 0.821 | 0.986 |
| 1.12 | 0.852 | 0.847 | 0.803 | 1.087 |
| 1.70 | 0.817 | 0.826 | 0.783 | 1.219 |
| 2.29 | 0.780 | 0.796 | 0.761 | 1.306 |
| 3.05 | 0.734 | 0.746 | 0.735 | 1.170 |
| 3.82 | 0.683 | 0.689 | 0.712 | 0.799 |
| 4.60 | 0.642 | 0.644 | 0.695 | 0.563 |
| 5.40 | 0.626 | 0.621 | 0.688 | 0.571 |

Hop 32 takes the ion from the site of atom 10 in cell [1 0 0] to that of atom 8. At the highest image its neighbours are Au at 2.42, Br at 3.37, Br at 3.67, Br at 3.69, Br at 3.82, Au at 3.84 Å.

| Path (Å) | x | y | z | Energy (eV) |
| --- | --- | --- | --- | --- |
| 0.00 | 1.135 | 0.136 | 0.702 | 0.925 |
| 0.83 | 1.095 | 0.139 | 0.703 | 1.007 |
| 1.67 | 1.009 | 0.182 | 0.699 | 1.329 |
| 2.51 | 0.906 | 0.186 | 0.690 | 1.510 |
| 3.45 | 0.799 | 0.163 | 0.678 | 1.347 |
| 4.37 | 0.706 | 0.138 | 0.678 | 0.933 |
| 5.29 | 0.655 | 0.118 | 0.681 | 0.369 |
| 6.20 | 0.643 | 0.117 | 0.684 | 0.117 |
| 7.10 | 0.631 | 0.119 | 0.685 | 0.004 |

Hop 33 takes the ion from the site of atom 13 in cell [0 0 0] to that of atom 8. At the highest image its neighbours are Sm at 2.82, Br at 3.34, Br at 3.37, Sm at 3.38, Br at 3.41, Sm at 3.49 Å. The tries that converged had saddles at 1.370, 1.370 and 1.369 eV.

| Path (Å) | x | y | z | Energy (eV) |
| --- | --- | --- | --- | --- |
| 0.00 | 0.902 | 0.375 | 0.844 | 0.925 |
| 0.62 | 0.886 | 0.366 | 0.831 | 0.933 |
| 1.25 | 0.855 | 0.350 | 0.808 | 1.077 |
| 1.89 | 0.816 | 0.327 | 0.786 | 1.259 |
| 2.54 | 0.777 | 0.292 | 0.762 | 1.369 |
| 3.29 | 0.739 | 0.233 | 0.736 | 1.225 |
| 4.06 | 0.690 | 0.175 | 0.714 | 0.887 |
| 4.83 | 0.646 | 0.116 | 0.699 | 0.529 |
| 5.61 | 0.633 | 0.109 | 0.690 | 0.499 |

Hop 34 takes the ion from the site of atom 7 in cell [0 0 0] to that of atom 4. At the highest image its neighbours are Sm at 2.82, Au at 3.02, Au at 3.07, Br at 3.48, Au at 3.55, Br at 3.94 Å.

| Path (Å) | x | y | z | Energy (eV) |
| --- | --- | --- | --- | --- |
| 0.00 | 0.364 | 0.890 | 0.311 | 0.889 |
| 0.57 | 0.364 | 0.874 | 0.321 | 0.886 |
| 1.16 | 0.355 | 0.854 | 0.342 | 1.024 |
| 1.76 | 0.334 | 0.814 | 0.364 | 1.299 |
| 2.35 | 0.313 | 0.771 | 0.388 | 1.543 |
| 2.95 | 0.297 | 0.732 | 0.414 | 1.635 |
| 3.69 | 0.287 | 0.702 | 0.449 | 1.425 |
| 4.43 | 0.297 | 0.659 | 0.479 | 1.041 |
| 5.18 | 0.299 | 0.617 | 0.494 | 0.924 |

Hop 35 takes the ion from the site of atom 20 in cell [−1 0 0] to that of atom 15. At the highest image its neighbours are Sm at 2.86, Br at 3.45, Br at 3.47, Sm at 3.56, Br at 3.64, Br at 3.88 Å.

| Path (Å) | x | y | z | Energy (eV) |
| --- | --- | --- | --- | --- |
| 0.00 | -0.388 | 0.143 | 0.180 | 0.571 |
| 0.84 | -0.365 | 0.156 | 0.180 | 0.630 |
| 1.68 | -0.301 | 0.178 | 0.183 | 1.126 |
| 2.50 | -0.213 | 0.195 | 0.192 | 1.849 |
| 3.32 | -0.126 | 0.207 | 0.196 | 2.131 |
| 4.30 | -0.021 | 0.195 | 0.193 | 1.968 |
| 5.28 | 0.049 | 0.152 | 0.182 | 1.707 |
| 6.26 | 0.090 | 0.131 | 0.170 | 1.243 |
| 7.24 | 0.112 | 0.128 | 0.158 | 1.061 |

Hop 36 takes the ion from the site of atom 22 in cell [0 0 −1] to that of atom 2. At the highest image its neighbours are Sm at 2.88, Sm at 2.89, Sm at 3.35, Br at 3.38, Br at 3.43, Br at 3.56 Å. The tries that converged had saddles at 1.237, 1.237 and 1.236 eV.

| Path (Å) | x | y | z | Energy (eV) |
| --- | --- | --- | --- | --- |
| 0.00 | 0.413 | 0.374 | -0.184 | 0.480 |
| 0.83 | 0.414 | 0.366 | -0.177 | 0.571 |
| 1.67 | 0.425 | 0.354 | -0.164 | 0.774 |
| 2.48 | 0.440 | 0.354 | -0.142 | 0.981 |
| 3.29 | 0.467 | 0.357 | -0.108 | 1.174 |
| 4.08 | 0.508 | 0.362 | -0.068 | 1.236 |
| 5.15 | 0.587 | 0.361 | -0.027 | 1.156 |
| 6.23 | 0.648 | 0.368 | -0.004 | 0.976 |
| 7.29 | 0.698 | 0.375 | 0.013 | 0.866 |

Hop 37 takes the ion from the site of atom 12 in cell [0 0 0] to that of atom 6. At the highest image its neighbours are Sm at 2.74, Sm at 2.79, Br at 3.15, Br at 3.36, Br at 3.51, Br at 3.52 Å.

| Path (Å) | x | y | z | Energy (eV) |
| --- | --- | --- | --- | --- |
| 0.00 | 0.898 | 0.420 | 0.324 | 0.955 |
| 0.92 | 0.888 | 0.424 | 0.332 | 1.052 |
| 1.84 | 0.846 | 0.438 | 0.328 | 1.379 |
| 2.76 | 0.761 | 0.447 | 0.313 | 1.687 |
| 3.67 | 0.650 | 0.450 | 0.308 | 1.927 |
| 4.63 | 0.528 | 0.446 | 0.310 | 1.576 |
| 5.57 | 0.426 | 0.428 | 0.316 | 1.140 |
| 6.50 | 0.373 | 0.392 | 0.315 | 1.019 |
| 7.42 | 0.358 | 0.370 | 0.313 | 0.974 |

Hop 38 takes the ion from the site of atom 21 in cell [1 0 0] to that of atom 14. At the highest image its neighbours are Br at 3.27, Br at 3.28, Br at 3.43, Br at 3.54, Br at 3.77, Sm at 3.93 Å.

| Path (Å) | x | y | z | Energy (eV) |
| --- | --- | --- | --- | --- |
| 0.00 | 1.105 | 0.618 | 0.158 | 0.866 |
| 0.69 | 1.080 | 0.616 | 0.156 | 0.936 |
| 1.40 | 1.034 | 0.609 | 0.152 | 1.245 |
| 2.12 | 0.954 | 0.598 | 0.149 | 2.122 |
| 2.84 | 0.868 | 0.598 | 0.150 | 2.708 |
| 3.61 | 0.773 | 0.596 | 0.153 | 2.022 |
| 4.40 | 0.684 | 0.616 | 0.160 | 0.991 |
| 5.19 | 0.629 | 0.623 | 0.171 | 0.593 |
| 6.01 | 0.597 | 0.621 | 0.180 | 0.499 |

Hop 39 takes the ion from the site of atom 20 in cell [0 0 0] to that of atom 14. At the highest image its neighbours are Sm at 2.72, Br at 3.28, Br at 3.33, Br at 3.37, Sm at 3.76, Br at 3.90 Å.

| Path (Å) | x | y | z | Energy (eV) |
| --- | --- | --- | --- | --- |
| 0.00 | 0.609 | 0.137 | 0.180 | 0.867 |
| 0.80 | 0.604 | 0.157 | 0.179 | 0.872 |
| 1.60 | 0.591 | 0.179 | 0.179 | 0.879 |
| 2.37 | 0.586 | 0.233 | 0.183 | 1.081 |
| 3.13 | 0.592 | 0.317 | 0.189 | 1.525 |
| 3.90 | 0.586 | 0.405 | 0.188 | 1.796 |
| 4.76 | 0.573 | 0.501 | 0.181 | 1.478 |
| 5.63 | 0.564 | 0.582 | 0.174 | 1.049 |
| 6.50 | 0.575 | 0.610 | 0.175 | 1.061 |

Hop 40 takes the ion from the site of atom 13 in cell [0 0 0] to that of atom 5. At the highest image its neighbours are Sm at 2.82, Br at 3.30, Br at 3.32, Sm at 3.42, Br at 3.42, Sm at 3.56 Å.

| Path (Å) | x | y | z | Energy (eV) |
| --- | --- | --- | --- | --- |
| 0.00 | 0.901 | 0.383 | 0.844 | 0.954 |
| 0.63 | 0.872 | 0.394 | 0.821 | 1.033 |
| 1.25 | 0.839 | 0.408 | 0.800 | 1.214 |
| 1.87 | 0.799 | 0.429 | 0.779 | 1.430 |
| 2.48 | 0.761 | 0.463 | 0.758 | 1.554 |
| 3.20 | 0.720 | 0.516 | 0.734 | 1.352 |
| 3.90 | 0.675 | 0.571 | 0.714 | 0.896 |
| 4.60 | 0.640 | 0.621 | 0.695 | 0.524 |
| 5.30 | 0.627 | 0.627 | 0.678 | 0.500 |

Hop 41 takes the ion from the site of atom 16 in cell [0 0 −1] to that of atom 1. At the highest image its neighbours are Sm at 2.86, Sm at 2.86, Br at 3.40, Br at 3.42, Br at 3.57, Sm at 3.61 Å.

| Path (Å) | x | y | z | Energy (eV) |
| --- | --- | --- | --- | --- |
| 0.00 | 0.390 | 0.867 | -0.181 | 0.559 |
| 1.06 | 0.403 | 0.871 | -0.175 | 0.709 |
| 2.12 | 0.427 | 0.875 | -0.161 | 1.045 |
| 3.16 | 0.465 | 0.879 | -0.120 | 1.380 |
| 4.20 | 0.521 | 0.880 | -0.068 | 1.537 |
| 5.25 | 0.595 | 0.883 | -0.026 | 1.442 |
| 6.30 | 0.652 | 0.888 | -0.003 | 1.274 |
| 7.34 | 0.700 | 0.883 | 0.013 | 1.110 |
| 8.37 | 0.717 | 0.892 | 0.021 | 1.062 |

Hop 42 takes the ion from the site of atom 7 in cell [0 −1 0] to that of atom 6. At the highest image its neighbours are Sm at 2.75, Au at 2.79, Au at 3.11, Br at 3.38, Br at 3.55, Au at 3.91 Å.

| Path (Å) | x | y | z | Energy (eV) |
| --- | --- | --- | --- | --- |
| 0.00 | 0.362 | -0.124 | 0.314 | 0.954 |
| 0.65 | 0.365 | -0.092 | 0.319 | 1.011 |
| 1.31 | 0.358 | -0.039 | 0.326 | 1.159 |
| 1.98 | 0.346 | 0.036 | 0.328 | 1.468 |
| 2.65 | 0.339 | 0.116 | 0.330 | 1.610 |
| 3.33 | 0.348 | 0.197 | 0.331 | 1.488 |
| 4.01 | 0.364 | 0.274 | 0.332 | 1.173 |
| 4.69 | 0.374 | 0.334 | 0.329 | 0.969 |
| 5.37 | 0.383 | 0.370 | 0.326 | 0.926 |

Hop 43 takes the ion from the site of atom 18 in cell [0 1 0] to that of atom 17. At the highest image its neighbours are Sm at 2.65, Br at 3.37, Br at 3.68, Br at 3.73, Br at 3.73, Br at 3.85 Å. The tries that converged had saddles at 1.484, 1.481 and 1.487 eV.

| Path (Å) | x | y | z | Energy (eV) |
| --- | --- | --- | --- | --- |
| 0.00 | 0.297 | 1.116 | 0.985 | 0.480 |
| 0.96 | 0.289 | 1.097 | 0.991 | 0.592 |
| 1.94 | 0.280 | 1.056 | 1.001 | 0.801 |
| 2.92 | 0.262 | 0.958 | 0.999 | 1.300 |
| 3.91 | 0.248 | 0.851 | 0.997 | 1.481 |
| 4.83 | 0.267 | 0.754 | 0.998 | 1.317 |
| 5.75 | 0.291 | 0.672 | 0.997 | 0.876 |
| 6.67 | 0.298 | 0.638 | 0.990 | 0.637 |
| 7.59 | 0.301 | 0.624 | 0.985 | 0.557 |

Hop 44 takes the ion from the site of atom 19 in cell [0 0 0] to that of atom 13. At the highest image its neighbours are Sm at 2.64, Br at 3.39, Br at 3.67, Br at 3.68, Br at 3.77, Br at 3.97 Å. The tries that converged had saddles at 1.174, 1.173 and 1.172 eV.

| Path (Å) | x | y | z | Energy (eV) |
| --- | --- | --- | --- | --- |
| 0.00 | 0.888 | 0.876 | 0.838 | 0.501 |
| 0.90 | 0.890 | 0.856 | 0.842 | 0.524 |
| 1.79 | 0.906 | 0.779 | 0.838 | 0.822 |
| 2.68 | 0.929 | 0.687 | 0.839 | 1.091 |
| 3.58 | 0.936 | 0.595 | 0.841 | 1.172 |
| 4.37 | 0.923 | 0.513 | 0.842 | 1.073 |
| 5.16 | 0.900 | 0.431 | 0.843 | 0.715 |
| 5.95 | 0.894 | 0.388 | 0.842 | 0.588 |
| 6.74 | 0.892 | 0.376 | 0.839 | 0.571 |

Hop 45 takes the ion from the site of atom 21 in cell [0 −1 0] to that of atom 15. At the highest image its neighbours are Sm at 2.63, Br at 3.28, Br at 3.47, Br at 3.68, Br at 3.71, Br at 3.75 Å.

| Path (Å) | x | y | z | Energy (eV) |
| --- | --- | --- | --- | --- |
| 0.00 | 0.112 | -0.386 | 0.161 | 0.571 |
| 0.77 | 0.105 | -0.364 | 0.154 | 0.646 |
| 1.54 | 0.080 | -0.297 | 0.145 | 1.042 |
| 2.32 | 0.057 | -0.217 | 0.141 | 1.395 |
| 3.08 | 0.052 | -0.137 | 0.140 | 1.514 |
| 3.88 | 0.064 | -0.053 | 0.144 | 1.363 |
| 4.68 | 0.090 | 0.033 | 0.149 | 0.948 |
| 5.48 | 0.109 | 0.104 | 0.157 | 0.572 |
| 6.27 | 0.112 | 0.131 | 0.163 | 0.500 |

Hop 46 takes the ion from the site of atom 19 in cell [−1 0 0] to that of atom 11. At the highest image its neighbours are Sm at 2.80, Sm at 3.32, Br at 3.36, Br at 3.39, Br at 3.54, Br at 3.73 Å.

| Path (Å) | x | y | z | Energy (eV) |
| --- | --- | --- | --- | --- |
| 0.00 | -0.105 | 0.881 | 0.839 | 0.975 |
| 0.95 | -0.094 | 0.869 | 0.818 | 1.097 |
| 1.89 | -0.059 | 0.828 | 0.795 | 1.508 |
| 2.83 | -0.010 | 0.770 | 0.772 | 1.651 |
| 3.76 | 0.033 | 0.716 | 0.744 | 1.535 |
| 4.70 | 0.071 | 0.671 | 0.714 | 1.373 |
| 5.64 | 0.095 | 0.631 | 0.692 | 0.942 |
| 6.57 | 0.106 | 0.606 | 0.684 | 0.619 |
| 7.50 | 0.111 | 0.581 | 0.676 | 0.571 |

Hop 47 takes the ion from the site of atom 2 in cell [0 0 0] to that of atom 1. At the highest image its neighbours are Sm at 2.65, Br at 3.42, Br at 3.63, Br at 3.67, Br at 3.72, Br at 3.83 Å. The tries that converged had saddles at 1.429, 1.433 and 1.426 eV.

| Path (Å) | x | y | z | Energy (eV) |
| --- | --- | --- | --- | --- |
| 0.00 | 0.695 | 0.377 | 0.009 | 0.558 |
| 0.84 | 0.700 | 0.393 | 0.008 | 0.634 |
| 1.69 | 0.703 | 0.435 | 0.004 | 0.901 |
| 2.55 | 0.726 | 0.519 | 0.006 | 1.302 |
| 3.42 | 0.747 | 0.610 | 0.006 | 1.426 |
| 4.38 | 0.738 | 0.712 | 0.005 | 1.306 |
| 5.34 | 0.716 | 0.809 | 0.001 | 0.868 |
| 6.29 | 0.708 | 0.860 | 0.009 | 0.583 |
| 7.22 | 0.701 | 0.882 | 0.013 | 0.480 |

Hop 48 takes the ion from the site of atom 8 in cell [0 0 0] to that of atom 5. At the highest image its neighbours are Sm at 2.70, Br at 3.30, Br at 3.39, Br at 3.58, Br at 3.86, Br at 3.92 Å.

| Path (Å) | x | y | z | Energy (eV) |
| --- | --- | --- | --- | --- |
| 0.00 | 0.635 | 0.101 | 0.687 | 0.955 |
| 0.79 | 0.630 | 0.124 | 0.680 | 1.014 |
| 1.57 | 0.626 | 0.187 | 0.674 | 1.294 |
| 2.34 | 0.641 | 0.273 | 0.677 | 1.762 |
| 3.10 | 0.643 | 0.363 | 0.678 | 1.964 |
| 3.90 | 0.626 | 0.457 | 0.678 | 1.697 |
| 4.71 | 0.611 | 0.547 | 0.674 | 1.222 |
| 5.50 | 0.627 | 0.608 | 0.675 | 0.988 |
| 6.29 | 0.635 | 0.634 | 0.681 | 0.925 |

A hop's forward barrier is its saddle less its start, and its backward one the saddle less its end. The last column is the furthest that any other atom ends from where it began, which is large when the hop rearranges its surroundings.

| Hop | Length (Å) | Start (eV) | Saddle (eV) | End (eV) | Forward (eV) | Back (eV) | Steps | Others move (Å) |
| --- | --- | --- | --- | --- | --- | --- | --- | --- |
| 1 | 3.30 | 0.002 | 1.200 | 0.865 | 1.199 | 0.335 | 104 | 1.80 |
| 2 | 3.41 | 0.480 | ends merged | 0.498 |  |  |  | 0.21 |
| 3 | 3.44 | 0.558 | ends merged | 0.571 |  |  |  | 0.16 |
| 4 | 3.48 | 0.479 | 1.370 | 1.061 | 0.890 | 0.309 | 128 | 1.54 |
| 5 | 3.48 | 0.000 | 1.550 | 1.057 | 1.550 | 0.493 | 93 | 1.91 |
| 6 | 3.53 | 0.890 | 1.040 | 0.975 | 0.150 | 0.065 | 52 | 0.62 |
| 7 | 3.54 | 0.480 | 0.986 | 0.866 | 0.506 | 0.120 | 94 | 1.51 |
| 8 | 3.55 | 0.558 | 1.102 | 0.558 | 0.543 | 0.544 | 63 | 1.66 |
| 9 | 3.55 | 1.061 | 1.447 | 0.558 | 0.386 | 0.889 | 78 | 1.48 |
| 10 | 3.56 | 0.557 | 0.947 | 0.479 | 0.390 | 0.468 | 62 | 1.65 |
| 11 | 3.57 | 0.890 | 1.236 | 0.892 | 0.346 | 0.345 | 42 | 0.41 |
| 12 | 3.57 | 0.975 | 1.618 | 0.870 | 0.644 | 0.748 | 53 | 0.90 |
| 13 | 3.59 | 0.480 | 1.001 | 0.479 | 0.521 | 0.521 | 57 | 1.62 |
| 14 | 3.60 | 0.954 | 1.268 | 0.869 | 0.315 | 0.400 | 53 | 0.32 |
| 15 | 3.60 | 0.891 | 1.239 | 0.954 | 0.348 | 0.285 | 51 | 0.36 |
| 16 | 3.61 | 0.925 | 1.484 | 1.052 | 0.559 | 0.431 | 63 | 0.45 |
| 17 | 3.62 | 0.558 | 1.012 | 0.869 | 0.454 | 0.143 | 86 | 1.53 |
| 18 | 3.62 | 0.956 | 1.606 | 1.061 | 0.651 | 0.546 | 63 | 0.45 |
| 19 | 3.63 | 0.925 | 1.540 | 0.866 | 0.615 | 0.673 | 78 | 0.39 |
| 20 | 3.66 | 0.003 | 1.124 | 0.974 | 1.121 | 0.149 | 75 | 1.96 |
| 21 | 3.66 | 0.500 | 0.891 | 0.867 | 0.391 | 0.025 | 67 | 1.49 |
| 22 | 3.68 | 0.952 | 1.837 | 0.973 | 0.885 | 0.864 | 77 | 0.82 |
| 23 | 3.68 | 0.004 | 1.095 | 0.498 | 1.091 | 0.597 | 116 | 1.94 |
| 24 | 3.68 | 0.000 | 1.225 | 0.572 | 1.225 | 0.653 | 111 | 1.94 |
| 25 | 3.69 | 0.925 | 1.390 | 0.571 | 0.465 | 0.820 | 81 | 1.71 |
| 26 | 3.71 | 0.975 | 1.709 | 0.499 | 0.734 | 1.210 | 101 | 1.54 |
| 27 | 3.73 | 1.059 | 1.238 | 0.573 | 0.179 | 0.666 | 64 | 1.64 |
| 28 | 3.74 | 0.972 | 1.830 | 1.060 | 0.858 | 0.770 | 84 | 0.88 |
| 29 | 3.75 | 0.925 | 1.621 | 0.002 | 0.696 | 1.619 | 71 | 1.99 |
| 30 | 3.78 | 0.891 | 1.359 | 0.955 | 0.468 | 0.404 | 46 | 0.35 |
| 31 | 3.78 | 0.954 | 1.306 | 0.571 | 0.353 | 0.735 | 65 | 1.66 |
| 32 | 3.79 | 0.925 | 1.510 | 0.004 | 0.585 | 1.506 | 84 | 1.96 |
| 33 | 3.79 | 0.925 | 1.369 | 0.499 | 0.445 | 0.870 | 67 | 1.60 |
| 34 | 3.80 | 0.889 | 1.635 | 0.924 | 0.746 | 0.711 | 66 | 0.35 |
| 35 | 3.81 | 0.571 | 2.131 | 1.061 | 1.560 | 1.070 | 83 | 1.70 |
| 36 | 3.83 | 0.480 | 1.236 | 0.866 | 0.756 | 0.370 | 66 | 1.72 |
| 37 | 3.86 | 0.955 | 1.927 | 0.974 | 0.971 | 0.952 | 87 | 0.92 |
| 38 | 3.88 | 0.866 | 2.708 | 0.499 | 1.842 | 2.209 | 56 | 1.58 |
| 39 | 3.88 | 0.867 | 1.796 | 1.061 | 0.929 | 0.735 | 67 | 0.41 |
| 40 | 3.89 | 0.954 | 1.554 | 0.500 | 0.600 | 1.053 | 47 | 1.55 |
| 41 | 3.89 | 0.559 | 1.537 | 1.062 | 0.978 | 0.475 | 77 | 1.66 |
| 42 | 3.93 | 0.954 | 1.610 | 0.926 | 0.656 | 0.685 | 50 | 0.29 |
| 43 | 3.96 | 0.480 | 1.481 | 0.557 | 1.002 | 0.924 | 74 | 1.70 |
| 44 | 4.00 | 0.501 | 1.172 | 0.571 | 0.671 | 0.601 | 59 | 1.68 |
| 45 | 4.05 | 0.571 | 1.514 | 0.500 | 0.942 | 1.013 | 47 | 1.64 |
| 46 | 4.08 | 0.975 | 1.651 | 0.571 | 0.676 | 1.080 | 94 | 1.64 |
| 47 | 4.09 | 0.558 | 1.426 | 0.480 | 0.867 | 0.946 | 67 | 1.73 |
| 48 | 4.12 | 0.955 | 1.964 | 0.925 | 1.009 | 1.039 | 48 | 0.36 |

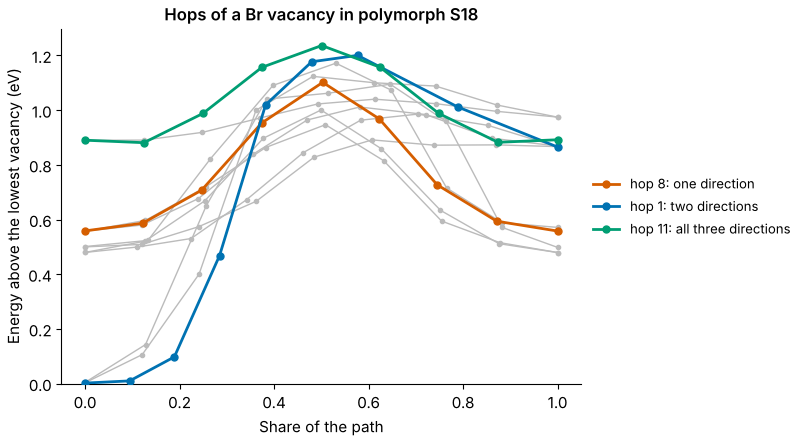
The energy along the ten lowest hops of a Br vacancy in polymorph S18, and 2 more that open a way across, with a point for each image of the band. Those whose ends merged are left out. The coloured ones are those that first open a way across the crystal.

The ends also give a vacancy's energy on each kind of site. Where the lowest and highest differ, the vacancy can relax in more than one way.

| Atoms | Lowest end (eV) | Highest end (eV) |
| --- | --- | --- |
| 9 and 10 | 0.000 | 0.004 |
| 2 and 17 | 0.479 | 0.480 |
| 13 and 21 | 0.498 | 0.501 |
| 1 and 18 | 0.557 | 0.559 |
| 15 and 19 | 0.571 | 0.573 |
| 14 and 22 | 0.865 | 0.870 |
| 3 and 4 | 0.889 | 0.892 |
| 7 and 8 | 0.924 | 0.926 |
| 5 and 6 | 0.952 | 0.956 |
| 11 and 12 | 0.972 | 0.975 |
| 16 and 20 | 1.052 | 1.062 |

An easy hop may only rattle a vacancy between two sites. So the hops and their copies under the symmetry were added in order of their saddles, until they joined a site to its own image in another cell. That saddle, measured from the lowest vacancy, is the barrier to crossing the crystal.

| Crosses | Barrier (eV) | Set by hop |
| --- | --- | --- |
| along [0 1 0] | 1.102 | 8 |
| within the (0 0 1) planes | 1.200 | 1 |
| in all three directions | 1.236 | 11 |

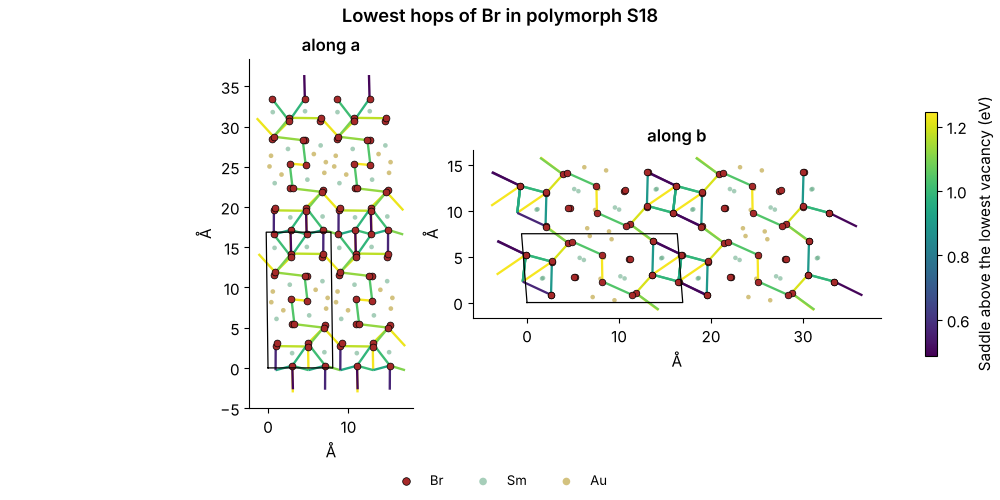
The Br sites of polymorph S18 (outlined) and the hops between them whose saddles lie at most 1.24 eV above the lowest vacancy, drawn as straight lines and coloured by that height. They cross the crystal in all three directions. The black outline is the smallest cell (a, b, c = 7.51, 8.05, 16.93 Å; α, β, γ = 91°, 95°, 91°), whose axes needn't be the conventional cell's. Hops that overlap in projection may lie at different depths. Some lines join two sites that share one split vacancy.

A vacancy's strain and charge reach its images, so the limiting hops were found again in 3×3×1 cells (324 sites, 16.9 Å wide). The largest of the changes in a hop's forward barrier, its backward barrier and its saddle's height above the band's lowest point is taken as the error, or 0.01 eV if it's less.

| Hop | The band's energies in the larger box (eV) | Forward and back there (eV) | In the first box (eV) |
| --- | --- | --- | --- |
| 1 | 0.000, 0.025, 0.363, 1.076, 1.203, 1.165, 1.007, 0.891, 0.884 | 1.203, 0.319 | 1.199, 0.335 |
| 8 | 0.000, 0.033, 0.149, 0.378, 0.534, 0.381, 0.154, 0.037, 0.000 | 0.534, 0.534 | 0.543, 0.544 |
| 11 | 0.000, -0.012, 0.091, 0.258, 0.321, 0.257, 0.095, -0.011, -0.004 | 0.321, 0.325 | 0.346, 0.345 |

A Br vacancy crosses the crystal along [0 1 0] over 1.10 ± 0.01 eV, within the (0 0 1) planes over 1.20 ± 0.02 eV and in all three directions over 1.24 ± 0.03 eV. The error is the change in the limiting hop's own barrier in a larger box,
  though a way in more directions may need an earlier row's hop too, and share its error. It leaves out any change in that hop's height above the lowest vacancy, and the potential's own error.

With no vacancies put in, no diffusion of Br through the framework was resolved in 40 ps at up to 950 K.

### Hops of an Sm vacancy

Taking out one Sm ion leaves a cell of charge -2, by the nominal charges, and that was given to the potential. The box was 2×2×1 cells, with 144 sites and a width of 15.0 Å. All energies are differences at one charge. In P-1 the cell's 8 Sm sites are of 4 kinds, with 14 distinct hops of up to 6.5 Å. All were calculated. A longer hop, or a way through another element's sites, can be easier, so the barriers below are upper bounds in that respect.

For each hop both ends were relaxed, and a band of seven images between them was relaxed with its highest image climbing to the saddle, until no nudged force was over 0.03 eV/Å. Each band follows, with the moving ion's fractional coordinates. Energies are measured from the lowest point of all the bands, which is the vacancy's lowest form and can lie between two sites. A band can settle on a ridge or fail to converge, so those that failed, and those within 0.25 eV of the highest crossing, were tried twice more from other starts. The lowest is kept.

Hop 1 takes the ion from the site of atom 29 in cell [0 −1 0] to that of atom 27. At the highest image its neighbours are Br at 2.72, Br at 2.78, Au at 3.00, Au at 3.11, Br at 3.21, Br at 3.32 Å. The tries that converged had saddles at 1.467, 1.461 and 1.460 eV.

| Path (Å) | x | y | z | Energy (eV) |
| --- | --- | --- | --- | --- |
| 0.00 | 0.620 | -0.332 | 0.382 | 0.062 |
| 0.75 | 0.617 | -0.324 | 0.377 | 0.107 |
| 1.51 | 0.602 | -0.281 | 0.371 | 0.475 |
| 2.29 | 0.595 | -0.206 | 0.364 | 1.106 |
| 3.09 | 0.599 | -0.120 | 0.350 | 1.460 |
| 4.12 | 0.609 | -0.010 | 0.347 | 0.984 |
| 5.17 | 0.636 | 0.077 | 0.351 | 0.252 |
| 6.23 | 0.653 | 0.110 | 0.361 | 0.076 |
| 7.31 | 0.666 | 0.121 | 0.367 | 0.000 |

Hop 2 takes the ion from the site of atom 26 in cell [0 0 0] to that of atom 23. At the highest image its neighbours are Br at 2.64, Br at 2.69, Br at 2.70, Br at 3.00, Br at 3.02, Sm at 4.11 Å.

| Path (Å) | x | y | z | Energy (eV) |
| --- | --- | --- | --- | --- |
| 0.00 | 0.659 | 0.608 | 0.891 | 1.227 |
| 0.77 | 0.661 | 0.592 | 0.896 | 1.291 |
| 1.55 | 0.661 | 0.557 | 0.905 | 1.612 |
| 2.34 | 0.642 | 0.481 | 0.914 | 2.506 |
| 3.14 | 0.621 | 0.392 | 0.918 | 2.790 |
| 4.00 | 0.626 | 0.301 | 0.912 | 2.664 |
| 4.86 | 0.642 | 0.218 | 0.903 | 1.946 |
| 5.73 | 0.656 | 0.165 | 0.891 | 1.395 |
| 6.61 | 0.653 | 0.146 | 0.885 | 1.301 |

Hop 3 takes the ion from the site of atom 26 in cell [0 −1 0] to that of atom 23. At the highest image its neighbours are Br at 2.64, Br at 2.72, Br at 2.74, Br at 2.98, Br at 3.01, Sm at 4.14 Å. The tries that converged had saddles at 2.641, 2.641 and 2.641 eV.

| Path (Å) | x | y | z | Energy (eV) |
| --- | --- | --- | --- | --- |
| 0.00 | 0.654 | -0.354 | 0.891 | 1.229 |
| 0.78 | 0.649 | -0.340 | 0.897 | 1.292 |
| 1.58 | 0.623 | -0.294 | 0.904 | 1.751 |
| 2.38 | 0.604 | -0.212 | 0.909 | 2.481 |
| 3.20 | 0.596 | -0.124 | 0.912 | 2.641 |
| 4.03 | 0.610 | -0.036 | 0.906 | 2.484 |
| 4.85 | 0.630 | 0.042 | 0.897 | 1.778 |
| 5.68 | 0.646 | 0.087 | 0.889 | 1.361 |
| 6.50 | 0.647 | 0.104 | 0.885 | 1.300 |

Hop 4 takes the ion from the site of atom 30 in cell [0 0 0] to that of atom 28. At the highest image its neighbours are Br at 2.78, Br at 2.82, Br at 2.84, Br at 2.94, Au at 3.35, Au at 3.46 Å. The tries that converged had saddles at 1.074, 1.074 and 1.079 eV.

| Path (Å) | x | y | z | Energy (eV) |
| --- | --- | --- | --- | --- |
| 0.00 | 0.381 | 0.383 | 0.620 | 0.070 |
| 0.95 | 0.394 | 0.397 | 0.620 | 0.124 |
| 1.92 | 0.414 | 0.421 | 0.610 | 0.217 |
| 2.90 | 0.407 | 0.488 | 0.596 | 0.745 |
| 3.89 | 0.402 | 0.587 | 0.584 | 1.074 |
| 4.87 | 0.398 | 0.687 | 0.589 | 0.910 |
| 5.83 | 0.376 | 0.769 | 0.612 | 0.423 |
| 6.78 | 0.354 | 0.821 | 0.628 | 0.022 |
| 7.74 | 0.351 | 0.837 | 0.635 | 0.000 |

Hop 5 takes the ion from the site of atom 26 in cell [0 0 −1] to that of atom 25. At the highest image its neighbours are Br at 2.76, Br at 2.80, Br at 2.83, Br at 2.85, Br at 2.90, Br at 3.61 Å. The tries that converged had saddles at 2.414, 2.414 and 2.415 eV.

| Path (Å) | x | y | z | Energy (eV) |
| --- | --- | --- | --- | --- |
| 0.00 | 0.652 | 0.619 | -0.097 | 1.303 |
| 1.10 | 0.635 | 0.610 | -0.074 | 1.758 |
| 2.20 | 0.597 | 0.595 | -0.041 | 2.352 |
| 3.28 | 0.540 | 0.542 | -0.018 | 2.378 |
| 4.35 | 0.492 | 0.491 | 0.004 | 2.302 |
| 5.40 | 0.449 | 0.430 | 0.026 | 2.414 |
| 6.41 | 0.395 | 0.392 | 0.049 | 2.277 |
| 7.41 | 0.363 | 0.386 | 0.077 | 1.672 |
| 8.42 | 0.348 | 0.381 | 0.097 | 1.302 |

Hop 6 takes the ion from the site of atom 30 in cell [0 0 0] to that of atom 29. At the highest image its neighbours are Br at 2.76, Br at 2.76, Br at 2.89, Br at 2.89, Au at 3.31, Au at 3.31 Å. The tries that converged had saddles at 1.445, 1.437 and 1.440 eV.

| Path (Å) | x | y | z | Energy (eV) |
| --- | --- | --- | --- | --- |
| 0.00 | 0.386 | 0.356 | 0.606 | 0.004 |
| 1.18 | 0.407 | 0.370 | 0.586 | 0.220 |
| 2.36 | 0.437 | 0.384 | 0.554 | 0.565 |
| 3.52 | 0.458 | 0.423 | 0.527 | 1.029 |
| 4.68 | 0.501 | 0.502 | 0.499 | 1.437 |
| 5.89 | 0.544 | 0.585 | 0.469 | 0.977 |
| 7.08 | 0.565 | 0.622 | 0.445 | 0.531 |
| 8.24 | 0.595 | 0.631 | 0.412 | 0.209 |
| 9.39 | 0.614 | 0.644 | 0.394 | 0.003 |

Hop 7 takes the ion from the site of atom 26 in cell [0 0 −1] to that of atom 24. At the highest image its neighbours are Br at 2.74, Br at 2.77, Br at 2.81, Br at 2.81, Br at 3.11, Br at 3.72 Å. The tries that converged had saddles at 2.638, 2.641 and 2.650 eV.

| Path (Å) | x | y | z | Energy (eV) |
| --- | --- | --- | --- | --- |
| 0.00 | 0.648 | 0.629 | -0.100 | 1.227 |
| 1.17 | 0.634 | 0.639 | -0.082 | 1.730 |
| 2.35 | 0.591 | 0.666 | -0.052 | 2.274 |
| 3.54 | 0.534 | 0.696 | -0.033 | 2.478 |
| 4.73 | 0.487 | 0.757 | -0.006 | 2.471 |
| 5.91 | 0.435 | 0.822 | 0.019 | 2.638 |
| 6.91 | 0.393 | 0.851 | 0.054 | 2.226 |
| 7.91 | 0.354 | 0.864 | 0.085 | 1.397 |
| 8.91 | 0.353 | 0.870 | 0.104 | 1.303 |

Hop 8 takes the ion from the site of atom 28 in cell [0 −1 0] to that of atom 23. At the highest image its neighbours are Br at 2.70, Br at 2.74, Br at 2.82, Br at 2.84, Br at 2.98, Br at 3.51 Å. The tries that converged had saddles at 1.996, 1.995 and 1.996 eV.

| Path (Å) | x | y | z | Energy (eV) |
| --- | --- | --- | --- | --- |
| 0.00 | 0.352 | -0.143 | 0.644 | 1.229 |
| 1.01 | 0.382 | -0.137 | 0.653 | 1.348 |
| 2.03 | 0.446 | -0.122 | 0.678 | 1.703 |
| 3.07 | 0.506 | -0.089 | 0.704 | 1.812 |
| 4.12 | 0.529 | -0.039 | 0.729 | 1.995 |
| 5.34 | 0.547 | 0.022 | 0.769 | 1.774 |
| 6.57 | 0.592 | 0.089 | 0.806 | 1.173 |
| 7.80 | 0.624 | 0.115 | 0.854 | 0.367 |
| 9.03 | 0.641 | 0.124 | 0.874 | 0.062 |

Hop 9 takes the ion from the site of atom 24 in cell [0 −1 1] to that of atom 23. At the highest image its neighbours are Br at 2.75, Br at 2.81, Br at 2.86, Br at 2.91, Br at 3.08, Br at 3.31 Å.

| Path (Å) | x | y | z | Energy (eV) |
| --- | --- | --- | --- | --- |
| 0.00 | 0.361 | -0.124 | 1.109 | 1.228 |
| 1.06 | 0.374 | -0.114 | 1.088 | 1.473 |
| 2.12 | 0.436 | -0.091 | 1.061 | 2.342 |
| 3.19 | 0.478 | -0.045 | 1.027 | 2.691 |
| 4.29 | 0.501 | 0.001 | 0.999 | 2.581 |
| 5.39 | 0.544 | 0.043 | 0.982 | 2.678 |
| 6.50 | 0.573 | 0.088 | 0.944 | 2.446 |
| 7.61 | 0.632 | 0.115 | 0.914 | 1.496 |
| 8.73 | 0.639 | 0.124 | 0.891 | 1.228 |

Hop 10 takes the ion from the site of atom 28 in cell [0 0 0] to that of atom 26. At the highest image its neighbours are Br at 2.68, Br at 2.76, Br at 2.86, Br at 2.86, Br at 2.99, Br at 3.36 Å. The tries that converged had saddles at 2.154, 2.156 and 2.151 eV.

| Path (Å) | x | y | z | Energy (eV) |
| --- | --- | --- | --- | --- |
| 0.00 | 0.352 | 0.865 | 0.647 | 1.301 |
| 1.20 | 0.402 | 0.867 | 0.663 | 1.611 |
| 2.41 | 0.475 | 0.867 | 0.697 | 1.908 |
| 3.62 | 0.498 | 0.801 | 0.723 | 2.151 |
| 4.69 | 0.518 | 0.749 | 0.751 | 2.035 |
| 5.77 | 0.555 | 0.699 | 0.782 | 1.950 |
| 6.85 | 0.613 | 0.655 | 0.816 | 1.170 |
| 7.93 | 0.632 | 0.640 | 0.860 | 0.366 |
| 9.01 | 0.646 | 0.633 | 0.881 | 0.064 |

Hop 11 takes the ion from the site of atom 29 in cell [0 0 0] to that of atom 28. At the highest image its neighbours are Br at 2.87, Au at 2.94, Br at 3.04, Br at 3.08, Au at 3.15, Au at 3.35 Å. The tries that converged had saddles at 1.598, 1.603 and 1.596 eV.

| Path (Å) | x | y | z | Energy (eV) |
| --- | --- | --- | --- | --- |
| 0.00 | 0.609 | 0.646 | 0.393 | 0.065 |
| 1.26 | 0.591 | 0.651 | 0.420 | 0.348 |
| 2.52 | 0.554 | 0.681 | 0.462 | 0.728 |
| 3.77 | 0.512 | 0.726 | 0.492 | 1.181 |
| 5.03 | 0.436 | 0.769 | 0.527 | 1.596 |
| 6.15 | 0.369 | 0.815 | 0.564 | 1.349 |
| 7.27 | 0.352 | 0.843 | 0.605 | 0.745 |
| 8.39 | 0.352 | 0.852 | 0.631 | 0.156 |
| 9.51 | 0.349 | 0.855 | 0.641 | 0.000 |

Hop 12 takes the ion from the site of atom 30 in cell [0 0 0] to that of atom 23. At the highest image its neighbours are Br at 2.69, Br at 2.72, Br at 2.80, Br at 2.86, Br at 2.96, Br at 3.50 Å. The tries that converged had saddles at 2.036, 2.034 and 2.033 eV.

| Path (Å) | x | y | z | Energy (eV) |
| --- | --- | --- | --- | --- |
| 0.00 | 0.397 | 0.357 | 0.627 | 1.229 |
| 1.12 | 0.412 | 0.362 | 0.639 | 1.340 |
| 2.25 | 0.451 | 0.357 | 0.665 | 1.734 |
| 3.39 | 0.496 | 0.336 | 0.703 | 1.803 |
| 4.55 | 0.523 | 0.285 | 0.736 | 2.033 |
| 5.60 | 0.542 | 0.212 | 0.776 | 1.830 |
| 6.67 | 0.579 | 0.156 | 0.809 | 1.021 |
| 7.73 | 0.609 | 0.136 | 0.849 | 0.314 |
| 8.81 | 0.630 | 0.123 | 0.870 | 0.003 |

Hop 13 takes the ion from the site of atom 30 in cell [0 0 0] to that of atom 26. At the highest image its neighbours are Br at 2.74, Br at 2.77, Br at 2.77, Br at 2.79, Br at 2.98, Br at 3.89 Å. The tries that converged had saddles at 2.078, 2.207 and 2.209 eV.

| Path (Å) | x | y | z | Energy (eV) |
| --- | --- | --- | --- | --- |
| 0.00 | 0.400 | 0.362 | 0.630 | 1.303 |
| 1.41 | 0.420 | 0.374 | 0.644 | 1.431 |
| 2.82 | 0.495 | 0.384 | 0.670 | 1.792 |
| 4.22 | 0.634 | 0.391 | 0.693 | 2.078 |
| 5.77 | 0.774 | 0.376 | 0.703 | 1.806 |
| 7.34 | 0.784 | 0.387 | 0.724 | 1.942 |
| 8.91 | 0.779 | 0.526 | 0.776 | 1.601 |
| 10.49 | 0.702 | 0.591 | 0.829 | 0.717 |
| 12.06 | 0.643 | 0.620 | 0.880 | 0.002 |

Hop 14 takes the ion from the site of atom 28 in cell [0 −1 0] to that of atom 27. At the highest image its neighbours are Au at 2.94, Br at 2.98, Br at 3.01, Au at 3.08, Au at 3.15, Br at 3.19 Å.

| Path (Å) | x | y | z | Energy (eV) |
| --- | --- | --- | --- | --- |
| 0.00 | 0.364 | -0.135 | 0.635 | 0.063 |
| 2.50 | 0.360 | -0.141 | 0.642 | 2.054 |
| 5.00 | 0.384 | -0.141 | 0.628 | 2.217 |
| 7.51 | 0.537 | -0.094 | 0.563 | 2.806 |
| 10.03 | 0.547 | 0.006 | 0.513 | 3.413 |
| 11.69 | 0.613 | 0.083 | 0.468 | 3.113 |
| 13.36 | 0.652 | 0.126 | 0.396 | 2.473 |
| 15.02 | 0.648 | 0.128 | 0.375 | 0.960 |
| 16.68 | 0.638 | 0.137 | 0.365 | 0.073 |

A hop's forward barrier is its saddle less its start, and its backward one the saddle less its end. The last column is the furthest that any other atom ends from where it began, which is large when the hop rearranges its surroundings.

| Hop | Length (Å) | Start (eV) | Saddle (eV) | End (eV) | Forward (eV) | Back (eV) | Steps | Others move (Å) |
| --- | --- | --- | --- | --- | --- | --- | --- | --- |
| 1 | 4.01 | 0.062 | 1.460 | 0.000 | 1.398 | 1.460 | 100 | 1.16 |
| 2 | 4.01 | 1.227 | 2.790 | 1.301 | 1.563 | 1.489 | 84 | 0.77 |
| 3 | 4.04 | 1.229 | 2.641 | 1.300 | 1.412 | 1.341 | 76 | 0.60 |
| 4 | 4.10 | 0.070 | 1.074 | 0.000 | 1.004 | 1.074 | 84 | 1.08 |
| 5 | 4.90 | 1.303 | 2.414 | 1.302 | 1.111 | 1.111 | 93 | 0.59 |
| 6 | 4.95 | 0.004 | 1.437 | 0.003 | 1.433 | 1.434 | 114 | 0.97 |
| 7 | 4.97 | 1.227 | 2.638 | 1.303 | 1.411 | 1.335 | 105 | 0.54 |
| 8 | 4.98 | 1.229 | 1.995 | 0.062 | 0.767 | 1.933 | 100 | 0.37 |
| 9 | 5.03 | 1.228 | 2.691 | 1.228 | 1.464 | 1.463 | 98 | 0.48 |
| 10 | 5.07 | 1.301 | 2.151 | 0.064 | 0.850 | 2.086 | 70 | 0.54 |
| 11 | 5.15 | 0.065 | 1.596 | 0.000 | 1.530 | 1.596 | 129 | 1.01 |
| 12 | 5.22 | 1.229 | 2.033 | 0.003 | 0.804 | 2.030 | 114 | 1.07 |
| 13 | 5.39 | 1.303 | 2.078 | 0.002 | 0.776 | 2.076 | 91 | 1.05 |
| 14 | 5.83 | 0.063 | 3.413 | 0.073 | 3.350 | 3.340 | 271 | 0.29 |

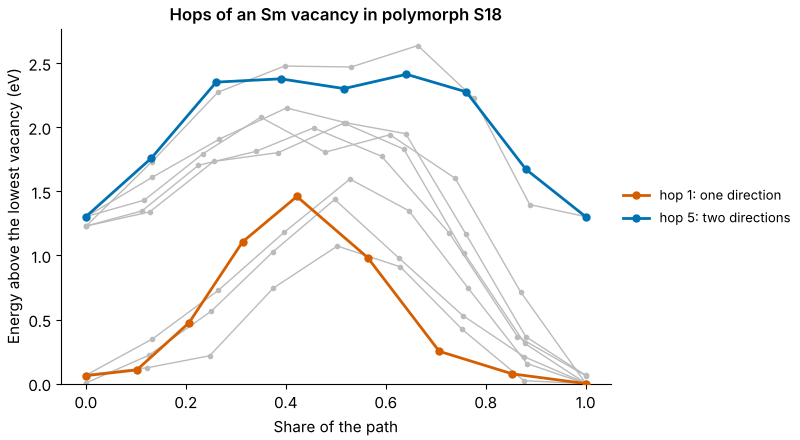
The energy along the ten lowest hops of an Sm vacancy in polymorph S18, with a point for each image of the band. The coloured ones are those that first open a way across the crystal.

The ends also give a vacancy's energy on each kind of site. Where the lowest and highest differ, the vacancy can relax in more than one way.

| Atoms | Lowest end (eV) | Highest end (eV) |
| --- | --- | --- |
| 29 and 30 | 0.000 | 0.004 |
| 27 and 28 | 0.062 | 0.073 |
| 23 and 24 | 1.227 | 1.229 |
| 25 and 26 | 1.300 | 1.303 |

An easy hop may only rattle a vacancy between two sites. So the hops and their copies under the symmetry were added in order of their saddles, until they joined a site to its own image in another cell. That saddle, measured from the lowest vacancy, is the barrier to crossing the crystal.

| Crosses | Barrier (eV) | Set by hop |
| --- | --- | --- |
| along [0 1 0] | 1.460 | 1 |
| within the (1 0 0) planes | 2.414 | 5 |

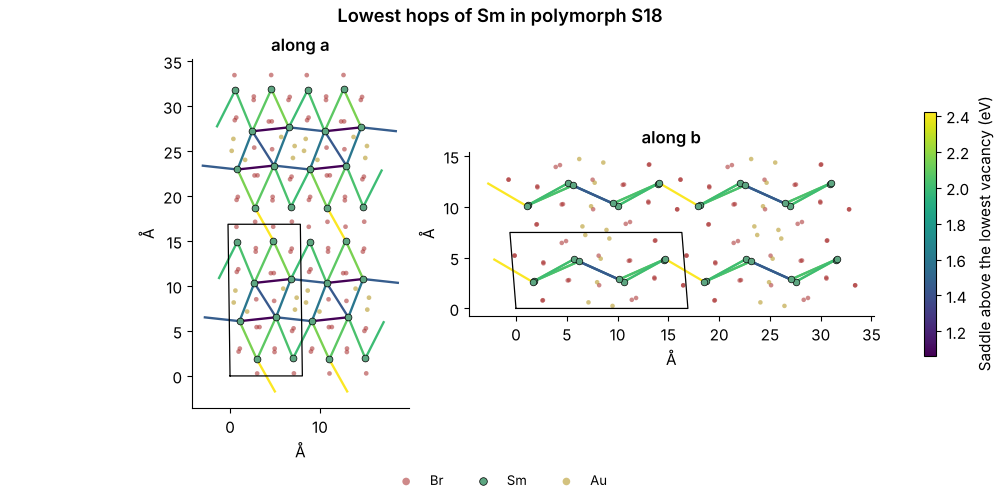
The Sm sites of polymorph S18 (outlined) and the hops between them whose saddles lie at most 2.41 eV above the lowest vacancy, drawn as straight lines and coloured by that height. They cross the crystal within the (1 0 0) planes. The black outline is the smallest cell (a, b, c = 7.51, 8.05, 16.93 Å; α, β, γ = 91°, 95°, 91°), whose axes needn't be the conventional cell's. Hops that overlap in projection may lie at different depths.

A vacancy's strain and charge reach its images, so the limiting hops were found again in 3×3×1 cells (324 sites, 16.9 Å wide). The largest of the changes in a hop's forward barrier, its backward barrier and its saddle's height above the band's lowest point is taken as the error, or 0.01 eV if it's less.

| Hop | The band's energies in the larger box (eV) | Forward and back there (eV) | In the first box (eV) |
| --- | --- | --- | --- |
| 1 | 0.000, 0.040, 0.413, 1.023, 1.300, 0.974, 0.222, 0.018, -0.064 | 1.300, 1.364 | 1.398, 1.460 |
| 5 | 0.000, 0.350, 1.018, 1.113, 1.002, 1.096, 1.037, 0.421, 0.001 | 1.113, 1.112 | 1.111, 1.111 |

An Sm vacancy crosses the crystal along [0 1 0] over 1.46 ± 0.10 eV and within the (1 0 0) planes over 2.41 ± 0.01 eV. The error is the change in the limiting hop's own barrier in a larger box,
  though a way in more directions may need an earlier row's hop too, and share its error. It leaves out any change in that hop's height above the lowest vacancy, and the potential's own error. No chain of the hops tried crosses it in the third direction.

With no vacancies put in, no diffusion of Sm through the framework was resolved in 40 ps at up to 950 K.

### Hops of an Au vacancy

Taking out one Au ion leaves a cell of charge -1, by the nominal charges, and that was given to the potential. The box was 2×2×1 cells, with 144 sites and a width of 15.0 Å. All energies are differences at one charge. In P-1 the cell's 6 Au sites are of 3 kinds, with 16 distinct hops of up to 6.5 Å. All were calculated. A longer hop, or a way through another element's sites, can be easier, so the barriers below are upper bounds in that respect.

For each hop both ends were relaxed, and a band of seven images between them was relaxed with its highest image climbing to the saddle, until no nudged force was over 0.03 eV/Å. Each band follows, with the moving ion's fractional coordinates. Energies are measured from the lowest point of all the bands, which is the vacancy's lowest form and can lie between two sites. A band can settle on a ridge or fail to converge, so those that failed, and those within 0.25 eV of the highest crossing, were tried twice more from other starts. The lowest is kept.

In hop 1 the ends merged: once they were relaxed, no atom differed by 0.5 Å between them. There is then no real hop, since the two sites share one split vacancy, and such a pair counts as joined.

Hop 2 takes the ion from the site of atom 36 in cell [0 −1 0] to that of atom 35. At the highest image its neighbours are Au at 2.82, Au at 2.89, Sm at 3.02, Sm at 3.05, Sm at 3.09, Br at 3.22 Å. The tries that converged had saddles at 1.754 and 1.753 eV.

| Path (Å) | x | y | z | Energy (eV) |
| --- | --- | --- | --- | --- |
| 0.00 | 0.641 | -0.074 | 0.514 | 1.734 |
| 0.55 | 0.631 | -0.063 | 0.512 | 1.753 |
| 1.79 | 0.644 | -0.056 | 0.512 | 0.904 |
| 3.02 | 0.601 | -0.008 | 0.508 | 1.172 |
| 4.24 | 0.520 | 0.017 | 0.507 | 1.710 |
| 5.44 | 0.428 | 0.018 | 0.499 | 1.410 |
| 6.62 | 0.366 | 0.037 | 0.489 | 0.880 |
| 7.81 | 0.371 | 0.055 | 0.490 | 1.368 |
| 9.01 | 0.359 | 0.075 | 0.486 | 1.734 |

Hop 3 takes the ion from the site of atom 36 in cell [0 0 0] to that of atom 34. At the highest image its neighbours are Br at 2.61, Au at 2.63, Au at 2.82, Sm at 3.33, Sm at 3.41, Br at 3.51 Å. The tries that converged had saddles at 1.753, 1.753 and 1.753 eV.

| Path (Å) | x | y | z | Energy (eV) |
| --- | --- | --- | --- | --- |
| 0.00 | 0.665 | 0.940 | 0.516 | 0.802 |
| 0.32 | 0.667 | 0.934 | 0.517 | 0.808 |
| 0.64 | 0.674 | 0.919 | 0.521 | 0.874 |
| 0.96 | 0.684 | 0.895 | 0.529 | 1.081 |
| 1.30 | 0.702 | 0.867 | 0.538 | 1.433 |
| 1.65 | 0.728 | 0.840 | 0.546 | 1.696 |
| 2.00 | 0.756 | 0.817 | 0.554 | 1.753 |
| 2.28 | 0.777 | 0.801 | 0.560 | 1.739 |
| 2.56 | 0.792 | 0.792 | 0.567 | 1.733 |

Hop 4 takes the ion from the site of atom 33 in cell [0 0 0] to that of atom 32. At the highest image its neighbours are Br at 2.58, Au at 2.58, Au at 2.69, Br at 3.05, Sm at 3.18, Au at 3.26 Å. The tries that converged had saddles at 0.945, 0.945 and 0.945 eV.

| Path (Å) | x | y | z | Energy (eV) |
| --- | --- | --- | --- | --- |
| 0.00 | 0.040 | 0.085 | 0.566 | 0.801 |
| 0.50 | 0.036 | 0.110 | 0.561 | 0.860 |
| 0.99 | 0.032 | 0.147 | 0.550 | 0.945 |
| 1.58 | 0.022 | 0.188 | 0.529 | 0.782 |
| 2.15 | 0.026 | 0.221 | 0.506 | 0.550 |
| 2.72 | 0.044 | 0.251 | 0.490 | 0.418 |
| 3.30 | 0.068 | 0.270 | 0.469 | 0.254 |
| 3.87 | 0.088 | 0.274 | 0.446 | 0.058 |
| 4.45 | 0.099 | 0.263 | 0.424 | 0.002 |

Hop 5 takes the ion from the site of atom 35 in cell [0 0 0] to that of atom 33. At the highest image its neighbours are Au at 2.56, Br at 2.56, Au at 2.66, Sm at 2.98, Sm at 3.08, Au at 3.68 Å. The tries that converged had saddles at 2.069 and 2.067 eV.

| Path (Å) | x | y | z | Energy (eV) |
| --- | --- | --- | --- | --- |
| 0.00 | 0.349 | 0.065 | 0.480 | 0.003 |
| 0.64 | 0.344 | 0.071 | 0.482 | 0.037 |
| 1.28 | 0.332 | 0.077 | 0.487 | 0.170 |
| 1.92 | 0.306 | 0.086 | 0.499 | 0.548 |
| 2.55 | 0.256 | 0.106 | 0.517 | 1.529 |
| 3.19 | 0.192 | 0.127 | 0.532 | 2.067 |
| 3.97 | 0.122 | 0.133 | 0.547 | 1.951 |
| 4.76 | 0.100 | 0.124 | 0.554 | 1.827 |
| 5.54 | 0.082 | 0.096 | 0.561 | 1.735 |

Hop 6 takes the ion from the site of atom 34 in cell [−1 −1 0] to that of atom 33. At the highest image its neighbours are Au at 2.59, Br at 2.59, Au at 2.65, Sm at 3.15, Br at 3.18, Br at 3.21 Å. The tries that converged had saddles at 0.975, 0.974 and 0.974 eV.

| Path (Å) | x | y | z | Energy (eV) |
| --- | --- | --- | --- | --- |
| 0.00 | -0.100 | -0.265 | 0.574 | 0.002 |
| 0.45 | -0.098 | -0.251 | 0.583 | 0.028 |
| 0.91 | -0.088 | -0.226 | 0.592 | 0.205 |
| 1.36 | -0.075 | -0.187 | 0.601 | 0.506 |
| 1.83 | -0.067 | -0.138 | 0.608 | 0.849 |
| 2.30 | -0.063 | -0.084 | 0.610 | 0.974 |
| 2.86 | -0.043 | -0.033 | 0.599 | 0.916 |
| 3.42 | -0.012 | 0.007 | 0.584 | 0.832 |
| 3.99 | 0.010 | 0.034 | 0.571 | 0.801 |

Hop 7 takes the ion from the site of atom 35 in cell [1 1 0] to that of atom 31. At the highest image its neighbours are Br at 2.55, Au at 2.59, Au at 2.64, Au at 2.78, Au at 2.81, Sm at 2.94 Å. The tries that converged had saddles at 1.768 and 1.767 eV.

| Path (Å) | x | y | z | Energy (eV) |
| --- | --- | --- | --- | --- |
| 0.00 | 1.350 | 1.067 | 0.481 | 0.003 |
| 0.74 | 1.347 | 1.059 | 0.483 | 0.056 |
| 1.48 | 1.327 | 1.021 | 0.485 | 0.345 |
| 2.24 | 1.290 | 0.968 | 0.485 | 0.899 |
| 3.02 | 1.247 | 0.924 | 0.484 | 1.531 |
| 3.82 | 1.209 | 0.896 | 0.483 | 1.767 |
| 7.57 | 1.011 | 1.011 | 0.504 | 0.001 |
| 11.30 | 1.014 | 0.991 | 0.434 | 0.803 |
| 15.03 | 0.973 | 0.931 | 0.436 | 1.735 |

Hop 8 takes the ion from the site of atom 35 in cell [1 1 0] to that of atom 34. At the highest image its neighbours are Br at 2.60, Au at 2.65, Au at 2.74, Au at 2.75, Sm at 2.90, Au at 3.45 Å.

| Path (Å) | x | y | z | Energy (eV) |
| --- | --- | --- | --- | --- |
| 0.00 | 1.343 | 1.061 | 0.487 | 0.800 |
| 1.24 | 1.341 | 1.055 | 0.490 | 0.923 |
| 2.47 | 1.321 | 1.007 | 0.490 | 1.537 |
| 3.71 | 1.270 | 0.904 | 0.492 | 2.527 |
| 4.96 | 1.183 | 0.833 | 0.499 | 3.025 |
| 6.21 | 1.048 | 0.787 | 0.507 | 2.550 |
| 7.46 | 0.989 | 0.762 | 0.512 | 2.140 |
| 8.71 | 0.955 | 0.754 | 0.546 | 1.908 |
| 9.96 | 0.926 | 0.762 | 0.573 | 1.734 |

Hop 9 takes the ion from the site of atom 34 in cell [−1 −1 0] to that of atom 32. At the highest image its neighbours are Au at 2.49, Br at 2.50, Au at 2.56, Au at 2.64, Au at 3.03, Sm at 3.17 Å.

| Path (Å) | x | y | z | Energy (eV) |
| --- | --- | --- | --- | --- |
| 0.00 | -0.091 | -0.260 | 0.558 | 0.802 |
| 3.21 | -0.119 | -0.315 | 0.545 | 0.029 |
| 6.42 | -0.034 | -0.022 | 0.595 | 0.904 |
| 9.63 | 0.017 | 0.072 | 0.571 | 2.248 |
| 12.82 | 0.077 | 0.072 | 0.560 | 2.801 |
| 16.43 | 0.054 | 0.104 | 0.564 | 0.976 |
| 20.03 | 0.032 | 0.095 | 0.535 | 1.192 |
| 23.62 | 0.085 | 0.247 | 0.435 | 0.102 |
| 27.23 | 0.091 | 0.260 | 0.440 | 0.802 |

Hop 11 takes the ion from the site of atom 34 in cell [−1 0 0] to that of atom 32. At the highest image its neighbours are Br at 2.46, Br at 2.46, Br at 3.21, Br at 3.22, Au at 3.29, Au at 3.36 Å. The tries that converged had saddles at 2.237 and 2.241 eV.

| Path (Å) | x | y | z | Energy (eV) |
| --- | --- | --- | --- | --- |
| 0.00 | -0.079 | 0.749 | 0.575 | 0.802 |
| 0.83 | -0.091 | 0.702 | 0.551 | 0.873 |
| 1.65 | -0.091 | 0.646 | 0.521 | 1.176 |
| 2.45 | -0.043 | 0.578 | 0.503 | 1.949 |
| 3.25 | 0.002 | 0.496 | 0.500 | 2.237 |
| 4.05 | 0.048 | 0.415 | 0.495 | 1.886 |
| 4.84 | 0.092 | 0.349 | 0.476 | 1.132 |
| 5.63 | 0.090 | 0.296 | 0.448 | 0.866 |
| 6.43 | 0.079 | 0.250 | 0.425 | 0.801 |

Hop 12 takes the ion from the site of atom 35 in cell [0 1 0] to that of atom 34. At the highest image its neighbours are Br at 2.48, Au at 2.57, Au at 2.72, Sm at 3.01, Br at 3.12, Sm at 3.13 Å. The tries that converged had saddles at 2.348 and 2.354 eV.

| Path (Å) | x | y | z | Energy (eV) |
| --- | --- | --- | --- | --- |
| 0.00 | 0.344 | 1.055 | 0.486 | 0.801 |
| 1.47 | 0.356 | 0.979 | 0.484 | 1.090 |
| 2.94 | 0.361 | 0.876 | 0.475 | 1.909 |
| 4.41 | 0.432 | 0.827 | 0.481 | 2.348 |
| 5.98 | 0.542 | 0.832 | 0.490 | 1.973 |
| 7.55 | 0.689 | 0.765 | 0.531 | 1.677 |
| 9.12 | 0.832 | 0.758 | 0.565 | 1.066 |
| 10.68 | 0.915 | 0.756 | 0.574 | 0.954 |
| 12.25 | 0.943 | 0.753 | 0.574 | 1.734 |

Hop 13 takes the ion from the site of atom 36 in cell [1 0 0] to that of atom 31. At the highest image its neighbours are Br at 2.51, Au at 2.62, Au at 2.69, Au at 2.77, Sm at 2.98, Br at 3.22 Å. The tries that converged had saddles at 2.267 and 2.279 eV.

| Path (Å) | x | y | z | Energy (eV) |
| --- | --- | --- | --- | --- |
| 0.00 | 1.656 | 0.934 | 0.515 | 0.001 |
| 1.87 | 1.615 | 0.936 | 0.505 | 0.311 |
| 3.75 | 1.496 | 0.930 | 0.483 | 1.351 |
| 5.64 | 1.347 | 0.898 | 0.475 | 1.259 |
| 7.53 | 1.281 | 0.838 | 0.481 | 1.395 |
| 9.42 | 1.188 | 0.846 | 0.473 | 2.267 |
| 11.01 | 1.076 | 0.814 | 0.456 | 2.041 |
| 12.61 | 0.966 | 0.832 | 0.444 | 1.935 |
| 14.21 | 0.964 | 0.916 | 0.437 | 1.734 |

Hop 15 takes the ion from the site of atom 32 in cell [1 0 0] to that of atom 31. At the highest image its neighbours are Br at 2.42, Br at 2.43, Au at 2.87, Br at 3.19, Br at 3.43, Sm at 3.55 Å. The tries that converged had saddles at 1.458 and 1.458 eV.

| Path (Å) | x | y | z | Energy (eV) |
| --- | --- | --- | --- | --- |
| 0.00 | 1.082 | 0.252 | 0.427 | 0.001 |
| 0.90 | 1.090 | 0.272 | 0.433 | 0.046 |
| 1.81 | 1.105 | 0.333 | 0.452 | 0.241 |
| 2.71 | 1.085 | 0.432 | 0.446 | 1.264 |
| 3.62 | 1.073 | 0.522 | 0.422 | 1.458 |
| 4.98 | 1.003 | 0.622 | 0.438 | 1.140 |
| 6.34 | 0.954 | 0.681 | 0.453 | 1.058 |
| 7.71 | 0.960 | 0.790 | 0.446 | 0.947 |
| 9.08 | 0.967 | 0.911 | 0.437 | 0.799 |

A hop's forward barrier is its saddle less its start, and its backward one the saddle less its end. The last column is the furthest that any other atom ends from where it began, which is large when the hop rearranges its surroundings.

| Hop | Length (Å) | Start (eV) | Saddle (eV) | End (eV) | Forward (eV) | Back (eV) | Steps | Others move (Å) |
| --- | --- | --- | --- | --- | --- | --- | --- | --- |
| 1 | 2.57 | 0.000 | ends merged | 0.003 |  |  |  | 0.04 |
| 2 | 2.59 | 1.734 | 1.753 | 1.734 | 0.019 | 0.019 | 108 | 1.20 |
| 3 | 2.65 | 0.802 | 1.753 | 1.733 | 0.951 | 0.020 | 50 | 0.33 |
| 4 | 2.72 | 0.801 | 0.945 | 0.002 | 0.143 | 0.943 | 69 | 1.20 |
| 5 | 2.79 | 0.003 | 2.067 | 1.735 | 2.064 | 0.333 | 95 | 1.20 |
| 6 | 2.85 | 0.002 | 0.974 | 0.801 | 0.972 | 0.172 | 75 | 1.31 |
| 7 | 3.11 | 0.003 | 1.767 | 1.735 | 1.765 | 0.033 | 325 | 1.36 |
| 8 | 4.40 | 0.800 | 3.025 | 1.734 | 2.224 | 1.291 | 138 | 1.01 |
| 9 | 4.94 | 0.802 | 2.801 | 0.802 | 1.999 | 2.000 | 270 | 0.48 |
| 10 | 4.98 | did not converge |  |  |  |  |  |  |
| 11 | 4.99 | 0.802 | 2.237 | 0.801 | 1.435 | 1.436 | 66 | 0.49 |
| 12 | 5.19 | 0.801 | 2.348 | 1.734 | 1.547 | 0.614 | 158 | 1.03 |
| 13 | 5.23 | 0.001 | 2.267 | 1.734 | 2.266 | 0.533 | 227 | 1.31 |
| 14 | 5.33 | did not converge |  |  |  |  |  |  |
| 15 | 5.42 | 0.001 | 1.458 | 0.799 | 1.457 | 0.659 | 133 | 1.27 |
| 16 | 5.84 | did not converge |  |  |  |  |  |  |

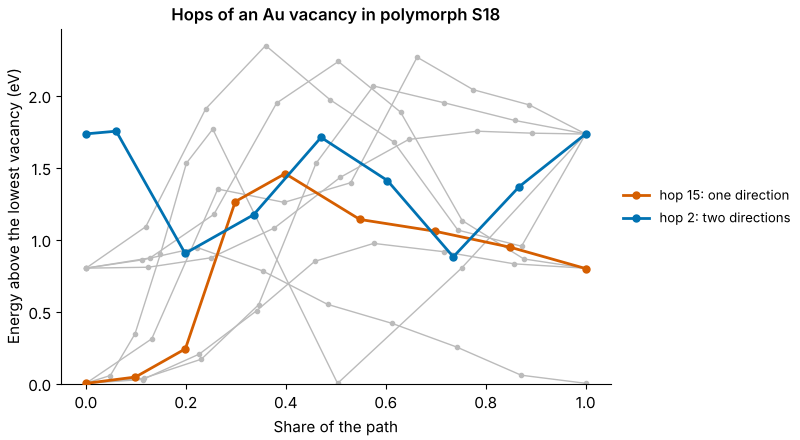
The energy along the ten lowest hops of an Au vacancy in polymorph S18, with a point for each image of the band. Those whose ends merged are left out. The coloured ones are those that first open a way across the crystal.

The ends also give a vacancy's energy on each kind of site. Where the lowest and highest differ, the vacancy can relax in more than one way.

| Atoms | Lowest end (eV) | Highest end (eV) |
| --- | --- | --- |
| 31 and 33 | 0.000 | 0.003 |
| 32 and 34 | 0.799 | 0.802 |
| 35 and 36 | 1.733 | 1.735 |

An easy hop may only rattle a vacancy between two sites. So the hops and their copies under the symmetry were added in order of their saddles, until they joined a site to its own image in another cell. That saddle, measured from the lowest vacancy, is the barrier to crossing the crystal.

| Crosses | Barrier (eV) | Set by hop |
| --- | --- | --- |
| along [0 1 0] | 1.458 | 15 |
| within the (0 0 1) planes | 1.753 | 2 |

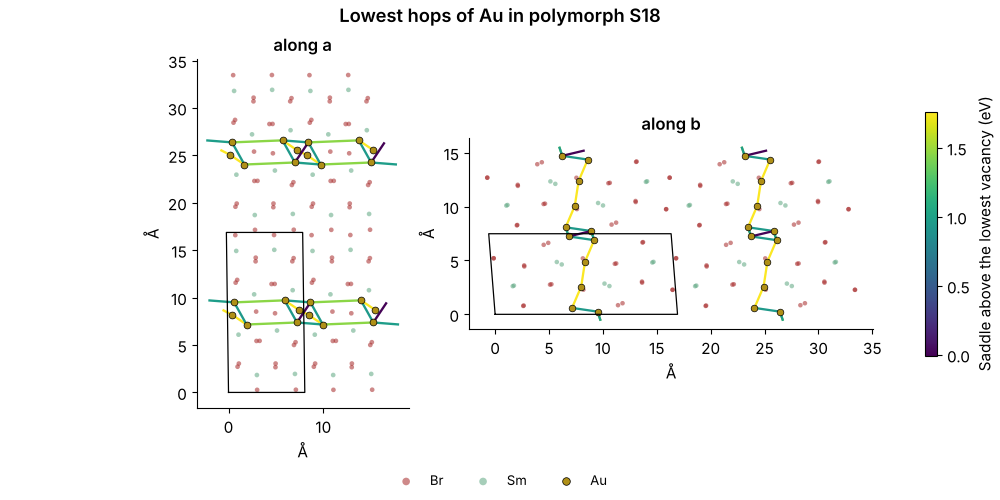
The Au sites of polymorph S18 (outlined) and the hops between them whose saddles lie at most 1.75 eV above the lowest vacancy, drawn as straight lines and coloured by that height. They cross the crystal within the (0 0 1) planes. The black outline is the smallest cell (a, b, c = 7.51, 8.05, 16.93 Å; α, β, γ = 91°, 95°, 91°), whose axes needn't be the conventional cell's. Hops that overlap in projection may lie at different depths. Some lines join two sites that share one split vacancy.

A vacancy's strain and charge reach its images, so the limiting hops were found again in 3×3×1 cells (324 sites, 16.9 Å wide). The largest of the changes in a hop's forward barrier, its backward barrier and its saddle's height above the band's lowest point is taken as the error, or 0.01 eV if it's less.

| Hop | The band's energies in the larger box (eV) | Forward and back there (eV) | In the first box (eV) |
| --- | --- | --- | --- |
| 2 | 0.000, -0.450, -0.901, -0.407, 0.003, -0.537, -0.812, 0.021, 0.002 | 0.021, 0.019 | 0.019, 0.019 |
| 15 | 0.000, 0.055, 0.297, 1.351, 1.478, 1.070, 1.078, 0.972, 0.800 | 1.478, 0.678 | 1.457, 0.659 |

An Au vacancy crosses the crystal along [0 1 0] over 1.46 ± 0.02 eV and within the (0 0 1) planes over 1.75 ± 0.05 eV. The error is the change in the limiting hop's own barrier in a larger box,
  though a way in more directions may need an earlier row's hop too, and share its error. It leaves out any change in that hop's height above the lowest vacancy, and the potential's own error. No chain of the hops tried crosses it in the third direction. Of the 16 bands, 3 did not converge and are left out, so an easier way may exist.

With no vacancies put in, no diffusion of Au through the framework was resolved in 40 ps at up to 950 K.

No run with vacancies was made.

In the bands of Br the potential warned, for 100% of the configurations, that its answers are less reliable.

In the bands of Sm and Au taken together the potential warned, for 100% of the configurations, that its answers are less reliable.

